# Simulated properties of Rb3Er2Cl3O12, polymorph S25

The nominal charges in Rb3Er2Cl3O12 are Rb +1, Er +3, Cl +5 and O -2. A structure search gave the polymorphs and their orderings their names. “The learned potential” is the interatomic potential of that search. PET-MAD and PET-OMat are open learned potentials, and are named wherever they're used. Our DFT code, like VASP, is a plane-wave DFT code. These logs supplement a report on the compound, whose other calculations supply the inputs that aren't derived here.

S25, an ordered state, as relaxed in r²SCAN+rVV10 with no U, in fractional coordinates:
P1; a 6.350, b 6.604, c 20.278, α 85.8, β 83.3, γ 81.0
Rb 0.404 0.826 0.364
Rb 0.977 0.866 0.188
Rb 0.044 0.438 0.860
Rb 0.925 0.349 0.349
Rb 0.591 0.868 0.879
Rb 0.525 0.288 0.203
Er 0.992 0.447 0.049
Er 0.577 0.291 0.014
Er 0.026 0.944 0.999
Er 0.542 0.793 0.065
Cl 0.420 0.325 0.367
Cl 0.095 0.932 0.859
Cl 0.907 0.850 0.350
Cl 0.539 0.382 0.878
Cl 0.475 0.798 0.205
Cl 0.028 0.355 0.187
O 0.300 0.607 0.006
O 0.659 0.473 0.087
O 0.197 0.697 0.071
O 0.014 0.226 0.638
O 0.915 0.303 0.687
O 0.829 0.713 0.991
O 0.045 0.112 0.489
O 0.593 0.650 0.496
O 0.548 0.621 0.650
O 0.626 0.037 0.565
O 0.683 0.476 0.492
O 0.363 0.253 0.735
O 0.371 0.041 0.993
O 0.738 0.024 0.073
O 0.269 0.131 0.058
O 0.847 0.725 0.743
O 0.910 0.825 0.694
O 0.911 0.264 0.977
O 0.516 0.177 0.593
O 0.016 0.642 0.554
O 0.488 0.096 0.740
O 0.216 0.025 0.504
O 0.135 0.562 0.509
O 0.362 0.667 0.640
Rb has 1 to 4 O at 2.67–3.69 Å (uncounted ones from 3.25); Er has 6 O at 2.12–2.57 Å (uncounted ones from 2.60); O–O contacts of 1.21–1.51 Å.
By those neighbours, the Rb polyhedra share corners with one another and form isolated groups; the Er polyhedra share edges with one another and form sheets; no two Cl share an anion. All the bonds between cations and anions together form isolated groups and sheets.

A calculation below may use another cell or other axes, or relax the structure again.

## Magnetism of Rb3Er2Cl3O12, polymorph S25

These runs look for the magnetic ground state. They fix a Hubbard U, try several fillings of the open shells, and go on to compare spin orders where there are any to compare.

Starting structure, polymorph S25, as r²SCAN+rVV10 relaxed it
atoms  volume (Å³ an atom)
40     20.818

Our DFT code, linear response in r²SCAN+U, polymorph S25, in a first state, with U in = Er 4.0 eV, cell repeated 2×1×1
Crystal: 80 atoms, lattice volume = 1665.423 Å³
Er (atom 36 and its equivalents): n₀ = 11.0008, χ₀ = -0.0150 eV⁻¹, χ = -0.0149 eV⁻¹, U = 0.599 eV
Er (atom 37 and its equivalents): n₀ = 11.0005, χ₀ = -0.0149 eV⁻¹, χ = -0.0147 eV⁻¹, U = 0.604 eV
Er (atom 38 and its equivalents): n₀ = 10.9991, χ₀ = -0.0138 eV⁻¹, χ = -0.0136 eV⁻¹, U = 0.719 eV
Er (atom 39 and its equivalents): n₀ = 10.9995, χ₀ = -0.0139 eV⁻¹, χ = -0.0137 eV⁻¹, U = 0.714 eV

Our DFT code, linear response in r²SCAN+U, polymorph S25, in the lowest state of the search below, with U in = Er 4.0 eV, cell repeated 2×1×1
Crystal: 80 atoms, lattice volume = 1665.423 Å³
The response gave no U.

U by element, polymorph S25. The U used comes from the state before the last search, as the mean over that element's sites, and the last column is how far it moves when recalculated in that search's lowest state
element  U used (eV)  from                           change (eV)
Er       4.0          not calculated: a trial value  no usable value

Occupation-matrix control in r²SCAN+U, polymorph S25, Er with 11 electrons: 63 of 63 starts converged (its two orbital bases give 63 distinct high-spin fillings), and the lowest 10 are listed.

start                                                                              above lowest (eV an ion)  gap (eV)  moments (μB)
↑ z3 xz2 yz2 z(x2-y2) xyz x(x2-3y2) y(3x2-y2), ↓ xz2 z(x2-y2) x(x2-3y2) y(3x2-y2)  0.0000                    0.20      O |m| 0.00 to 0.58 Er |m| 2.96 to 2.96
↑ x3 y3 z3 x(y2-z2) y(z2-x2) z(x2-y2) xyz, ↓ x3 y3 x(y2-z2) xyz                    0.0019                    0.22      O |m| 0.00 to 0.58 Er |m| 2.96 to 2.96
↑ z3 xz2 yz2 z(x2-y2) xyz x(x2-3y2) y(3x2-y2), ↓ xz2 yz2 z(x2-y2) y(3x2-y2)        0.0020                    0.23      O |m| 0.00 to 0.58 Er |m| 2.96 to 2.96
↑ x3 y3 z3 x(y2-z2) y(z2-x2) z(x2-y2) xyz, ↓ z3 y(z2-x2) z(x2-y2) xyz              0.0046                    0.21      O |m| 0.00 to 0.58 Er |m| 2.96 to 2.96
↑ z3 xz2 yz2 z(x2-y2) xyz x(x2-3y2) y(3x2-y2), ↓ z3 xz2 xyz y(3x2-y2)              0.0048                    0.20      O |m| 0.00 to 0.58 Er |m| 2.96 to 2.96
↑ x3 y3 z3 x(y2-z2) y(z2-x2) z(x2-y2) xyz, ↓ x3 y3 z3 x(y2-z2)                     0.0075                    0.23      O |m| 0.00 to 0.58 Er |m| 2.96 to 2.96
↑ x3 y3 z3 x(y2-z2) y(z2-x2) z(x2-y2) xyz, ↓ x3 y3 z3 y(z2-x2)                     0.1212                    0.13      O |m| 0.00 to 0.58 Er |m| 2.96 to 2.96
↑ x3 y3 z3 x(y2-z2) y(z2-x2) z(x2-y2) xyz, ↓ y3 y(z2-x2) z(x2-y2) xyz              0.1235                    0.14      O |m| 0.00 to 0.58 Er |m| 2.96 to 2.96
↑ z3 xz2 yz2 z(x2-y2) xyz x(x2-3y2) y(3x2-y2), ↓ z3 z(x2-y2) xyz y(3x2-y2)         0.1235                    0.11      O |m| 0.00 to 0.58 Er |m| 2.96 to 2.96
↑ z3 xz2 yz2 z(x2-y2) xyz x(x2-3y2) y(3x2-y2), ↓ yz2 xyz x(x2-3y2) y(3x2-y2)       0.1245                    0.11      O |m| 0.00 to 0.58 Er |m| 2.96 to 2.96

The routes to the ground state at that U, polymorph S25. Each is named for its start, which the run is free to leave. The fillings tried have the nominal charge's count of electrons, or one within an electron of it. Where none of them beat the state that the search began with, an element's lowest filling is that state's
route                          E (eV)         gap (eV)  moments (μB)
lowest of all                  -88211.46354   0.203     O |m| 0.00 to 0.58 Er +2.96,+2.96,+2.96,+2.96
each element's lowest filling  -88211.44025   0.187     O |m| 0.00 to 0.58 Er +2.96,+2.96,+2.96,+2.96
Our code's search              -88208.07055   0.119     O |m| 0.00 to 0.58 Er +2.96,+2.96,-2.96,-1.00
U-ramping                      not converged            none

Unlike fillings after relaxation of the cell and atoms in r²SCAN+U+D4, polymorph S25. The spin orders are calculated on filling 1
state                      atoms  volume (Å³ an atom)  space group  E (eV)        gap (eV)  moments (μB)
filling 1 (stopped short)  40     21.255               P1           -88212.35975  0.046     O |m| 0.00 to 0.58 Er +2.96,+2.96,+2.97,+2.97
filling 2                  40     21.229               P1           -88209.53597  0.272     O |m| 0.00 to 0.58 Er +0.99,+2.96,+2.97,-0.99

The same in HSE06+D4, polymorph S25
state      E (eV)        gap (eV)  moments (μB)
filling 1  -88058.9562   1.338     O |m| 0.00 to 0.58 Er +2.96,+2.96,+2.96,-0.99
filling 2  -88058.56313  1.322     O |m| 0.00 to 0.58 Er -2.95,+0.98,-2.96,+2.96

The primitive cell to which the supercells and wavevectors below refer, and its spins, polymorph S25
a =   6.3840   0.0022  -0.0270  (Å; length 6.384)
b =   1.0214   6.5745   0.0288  (Å; length 6.653)
c =   2.4299   1.0907  20.2534  (Å; length 20.428)
element  fractional position   moment (μB)
O        0.0141 0.2211 0.6366  +0.57
O        0.5939 0.6430 0.4962  +0.57
O        0.5427 0.6101 0.6460  +0.58
O        0.6345 0.0376 0.5624  +0.57
O        0.8408 0.7242 0.7419  +0.56
O        0.0247 0.6479 0.5561  -0.57
Er       0.9932 0.4468 0.0497  +2.96
Er       0.5767 0.2913 0.0141  +2.96
Er       0.0254 0.9455 0.9985  +2.96
Er       0.5432 0.7916 0.0655  +2.96

The lowest order after its own relaxation in r²SCAN+U+D4, polymorph S25
state         atoms  volume (Å³ an atom)  space group  E (eV)        gap (eV)  moments (μB)
lowest order  40     21.253               P1           -88213.40178  0.283     O |m| 0.00 to 0.58 Er +2.96,-2.96,+2.97,-2.96
runs in which some moments turned over or changed size, to under a third, and which so ended in another state than they started in: this one

Our DFT code, the run with spin–orbit coupling, polymorph S25. Fully relativistic potentials give this energy a zero of its own.
r²SCAN+U gives a shell that isn't half full too little orbital moment, in an f shell by several times, so its orbital and total moments here are unreliable
Magnetization: |M| = 5.9974 μB,  M = (-5.9974, +0.0000, -0.0002) μB
E sigma→0 (E₀):  -88096.117385 eV
--- Hubbard shell moments (per corrected site; Tr N in electrons; μ in μ_B) ---
  shell 0 (Er): Tr N=11.0012  μ_S=(+2.8999, +0.0001, -0.0001)  μ_L=(+0.9753, +0.0025, -0.0021)  μ=(+3.8752, +0.0026, -0.0022)
  shell 1 (Er): Tr N=11.0010  μ_S=(-2.9003, -0.0001, +0.0001)  μ_L=(-0.9755, -0.0024, +0.0023)  μ=(-3.8759, -0.0025, +0.0025)
  shell 2 (Er): Tr N=10.9993  μ_S=(+2.9025, -0.0002, +0.0003)  μ_L=(+0.9739, -0.0047, +0.0060)  μ=(+3.8764, -0.0049, +0.0063)
  shell 3 (Er): Tr N=10.9998  μ_S=(-2.9022, +0.0002, -0.0003)  μ_L=(-0.9736, +0.0047, -0.0060)  μ=(-3.8758, +0.0049, -0.0063)

Our DFT code, high-frequency dielectric response in HSE06, polymorph S25
The run gave no tensor, so it sets no share of exact exchange, and the final method is HSE06+D4.

Our DFT code, HSE06+D4, polymorph S25: the lowest order once more, with slower mixing and whole bands filled, since none of the final hybrid runs ended in it. It is on the structure that r²SCAN+U+D4 relaxed, at 500 eV and on a 2×2×1 k-mesh
Crystal: 40 atoms, lattice volume = 850.107 Å³
Magnetization: 8.0000 μB (168.0000 up, 160.0000 down)
Absolute magnetization: 28.4930 μB (∫|ρ↑−ρ↓|, with the PAW one-centre terms)
E sigma→0 (E₀):  -88061.410494 eV
gap on that mesh (eV): 1.690
element  moment in r²SCAN+U (μB)  in HSE06 (μB)
O        +0.57                    +0.57
O        +0.57                    +0.57
O        -0.57                    -0.57
O        +0.57                    +0.57
O        -0.56                    -0.56
O        +0.57                    +0.57
O        +0.57                    +0.56
O        +0.57                    +0.56
O        +0.56                    +0.55
O        +0.58                    +0.58
O        +0.57                    +0.56
O        +0.57                    +0.56
O        +0.57                    +0.57
O        -0.56                    -0.56
O        +0.57                    +0.57
O        -0.56                    -0.56
Er       +2.96                    +2.95
Er       -2.96                    -2.96
Er       +2.96                    +2.96
Er       -2.96                    -2.96
this energy is below that of the earlier row "HSE06+D4, lowest order", so that run had converged to an excited state, and isn't the hybrid's ground state
the r²SCAN+U+D4 relaxation, whose moments this run starts from, had already left that order, so this isn't a run of the lowest order itself

### Limits

An order is the lowest only among the collinear ones that were tried, and on the one state of the open shells that they started from. Any temperature is for classical spins with fitted couplings. For an open f shell that isn't half filled, those leave out the shell's large anisotropy, and the temperature is no prediction.

## Charges and bonding of Rb3Er2Cl3O12 in polymorph S25

It is one ordered structure, in space group P1.

Bader's analysis divides space at the surfaces across which the electron density has no gradient, so that each nucleus has a basin. The basins were found in the density of all electrons, rebuilt from the projector-augmented waves, with the weights of Yu and Trinkle in critic2. The smooth valence density was then added up in them, since a grid can't resolve the cusps at the nuclei.

The cell has 40 atoms, and these vectors in Å, which fix the axes x, y and z and all fractional coordinates: a₁ = (6.3499, 0.0117, -0.0235); a₂ = (1.0257, 6.5234, 0.0217); a₃ = (2.4290, 1.0627, 20.1036). The 4f electrons of Er are kept in the core, so their levels, moments and transitions are left out. The density is that of r²SCAN+rVV10 in VASP at 600 eV, on a 4×4×1 mesh of k-points, and is tabulated on a grid of 96×96×300 points. No Hubbard U is added. The spins are parallel, as in the relaxation, which need not be the lowest order.

```
       N       E                     dE             d eps       ncg     rms          rms(c)
DAV:   1     0.508021917049E+04    0.50802E+04   -0.10977E+05  7760   0.168E+03
DAV:   2     0.859226468832E+03   -0.42210E+04   -0.40268E+04 10598   0.796E+02
DAV:   3    -0.277150204271E+03   -0.11364E+04   -0.10627E+04 13058   0.356E+02
DAV:   4    -0.516862232058E+03   -0.23971E+03   -0.22675E+03 14464   0.221E+02
DAV:   5    -0.557859710336E+03   -0.40997E+02   -0.37366E+02 14368   0.676E+01
DAV:   6    -0.569294592861E+03   -0.11435E+02   -0.10383E+02 14488   0.382E+01    0.497E+02
DAV:   7    -0.468316698229E+03    0.10098E+03   -0.10564E+02 14008   0.356E+01    0.777E+01
DAV:   8    -0.468556211695E+03   -0.23951E+00   -0.36487E+01 14096   0.246E+01    0.579E+01
DAV:   9    -0.468593359730E+03   -0.37148E-01   -0.99704E+00 14368   0.102E+01    0.816E+01
DAV:  10    -0.467682775829E+03    0.91058E+00   -0.39537E+00 13104   0.874E+00    0.428E+01
DAV:  11    -0.467222391350E+03    0.46038E+00   -0.40136E+00 13808   0.806E+00    0.151E+01
DAV:  12    -0.467182250925E+03    0.40140E-01   -0.77040E-01 13984   0.367E+00    0.826E+00
DAV:  13    -0.467161619177E+03    0.20632E-01   -0.14255E-01 14560   0.163E+00    0.477E+00
DAV:  14    -0.467082365130E+03    0.79254E-01   -0.80051E-02 13968   0.150E+00    0.454E+00
DAV:  15    -0.466980862753E+03    0.10150E+00   -0.13556E-01 13984   0.188E+00    0.618E+00
DAV:  16    -0.466955725694E+03    0.25137E-01   -0.35212E-02 13784   0.965E-01    0.293E+00
DAV:  17    -0.466895952682E+03    0.59773E-01   -0.15812E-02 13376   0.757E-01    0.864E-01
DAV:  18    -0.466833037633E+03    0.62915E-01   -0.24784E-02 13728   0.934E-01    0.191E+00
DAV:  19    -0.466820543340E+03    0.12494E-01   -0.16137E-02 14256   0.424E-01    0.214E+00
DAV:  20    -0.466789039860E+03    0.31503E-01   -0.63247E-03 12752   0.595E-01    0.116E+00
DAV:  21    -0.466737463395E+03    0.51576E-01   -0.42051E-02 12904   0.131E+00    0.150E+00
DAV:  22    -0.466725226949E+03    0.12236E-01   -0.41008E-02 13488   0.953E-01    0.406E-01
DAV:  23    -0.466725779927E+03   -0.55298E-03   -0.13022E-02 13760   0.369E-01    0.300E-01
DAV:  24    -0.466725252904E+03    0.52702E-03   -0.15923E-03 13632   0.180E-01    0.333E-01
DAV:  25    -0.466725107608E+03    0.14530E-03   -0.74153E-04 14240   0.113E-01    0.428E-01
DAV:  26    -0.466724923053E+03    0.18456E-03   -0.45218E-04 12872   0.133E-01    0.360E-01
DAV:  27    -0.466724887412E+03    0.35640E-04   -0.46217E-04 13208   0.986E-02    0.356E-01
DAV:  28    -0.466724896672E+03   -0.92595E-05   -0.16571E-04 11536   0.563E-02    0.282E-01
DAV:  29    -0.466724890614E+03    0.60576E-05   -0.15688E-05  6680   0.352E-02
   1 F= -.46672489E+03 E0= -.46672489E+03  d E =-.167886E-11  mag=    16.0006
```

This is critic2's table, with the atoms in order of atomic number. Volumes are in bohr³, each of 0.14818 Å³. The last column has the valence electrons in each basin, and the columns cp, ncp and mult, which label the sites, aren't used. Nor are Pop and Lap, the sums of the whole density and its Laplacian, which the cusps spoil.

```
* Integrated atomic properties
# Integrable properties 1 to 4
# Id   cp   ncp   Name  Z   mult     Volume            Pop             Lap          electrons
  1    1    1      O    8   --   9.31377563E+01  8.78264144E+00  1.63654675E-01  6.75256684E+00
  2    2    2      O    8   --   9.53433502E+01  9.35607178E+00 -1.08545795E+00  7.31780251E+00
  3    3    3      O    8   --   8.44463791E+01  8.84376033E+00 -8.67481244E-01  6.76419764E+00
  4    4    4      O    8   --   1.23794482E+02  7.96603523E+00  4.73306443E-02  6.00034627E+00
  5    5    5      O    8   --   1.26263922E+02  8.13452729E+00 -1.19335285E+00  6.00155251E+00
  6    6    6      O    8   --   1.02375601E+02  9.34930933E+00  1.45211952E-01  7.34777340E+00
  7    7    7      O    8   --   1.14281351E+02  7.99966374E+00  3.24401473E-02  6.00640639E+00
  8    8    8      O    8   --   1.09107010E+02  7.98655479E+00  4.75994031E-02  6.01009317E+00
  9    9    9      O    8   --   1.21637264E+02  7.97314668E+00 -3.73238603E-02  6.00068506E+00
  10   10   10     O    8   --   1.22705868E+02  7.95028534E+00 -1.65973437E-02  5.99425843E+00
  11   11   11     O    8   --   1.12021475E+02  7.95417386E+00 -5.75230566E-02  6.00624258E+00
  12   12   12     O    8   --   1.18628249E+02  7.99095838E+00  2.11169390E-02  6.00487658E+00
  13   13   13     O    8   --   8.36152390E+01  8.80700918E+00  1.10013258E-02  6.76573987E+00
  14   14   14     O    8   --   1.02913982E+02  9.39002799E+00  5.18027306E-01  7.34784156E+00
  15   15   15     O    8   --   9.39474922E+01  8.73591772E+00 -6.51485174E-02  6.75079400E+00
  16   16   16     O    8   --   1.16829356E+02  8.00163527E+00  4.97743021E-01  6.03477769E+00
  17   17   17     O    8   --   1.20448195E+02  7.94973036E+00 -6.29768857E-03  5.97627073E+00
  18   18   18     O    8   --   9.51641479E+01  9.34647423E+00 -4.95133205E-01  7.31806572E+00
  19   19   19     O    8   --   1.18966471E+02  8.02714009E+00  7.26003541E-02  6.00716906E+00
  20   20   20     O    8   --   1.15135860E+02  7.96536849E+00  4.51926215E-02  6.00435008E+00
  21   21   21     O    8   --   1.21445122E+02  8.07873436E+00 -3.46957420E-03  6.01106143E+00
  22   22   22     O    8   --   1.15469943E+02  7.97150578E+00  1.39270212E-01  6.00730912E+00
  23   23   23     O    8   --   1.19205071E+02  8.10158327E+00  2.24866743E-01  6.00324678E+00
  24   24   24     O    8   --   1.33624550E+02  8.06482674E+00 -1.90128780E-02  6.00144617E+00
  25   25   25     Cl   17  --   2.66805038E+02  1.79170338E+01  2.01320451E-01  7.84058149E+00
  26   26   26     Cl   17  --   2.52382496E+02  1.73475523E+01  7.42159876E-01  7.80874945E+00
  27   27   27     Cl   17  --   2.74069859E+02  1.77903932E+01  5.86359226E-02  7.84415028E+00
  28   28   28     Cl   17  --   2.44174977E+02  1.73691274E+01  2.24691512E+00  7.79870707E+00
  29   29   29     Cl   17  --   2.32864016E+02  1.72187273E+01 -5.88371878E-01  7.81374790E+00
  30   30   30     Cl   17  --   2.28792425E+02  1.87791281E+01  1.48925386E+00  7.80421856E+00
  31   31   31     Rb   37  --   1.89291854E+02  3.60945215E+01  2.08001318E-01  8.13891209E+00
  32   32   32     Rb   37  --   1.74555768E+02  3.52212606E+01 -8.59358317E-02  8.14927068E+00
  33   33   33     Rb   37  --   1.85167757E+02  4.10324727E+01 -5.79571246E-01  8.13654478E+00
  34   34   34     Rb   37  --   1.94809904E+02  3.45781501E+01 -8.05549243E-01  8.13923293E+00
  35   35   35     Rb   37  --   1.74497620E+02  3.46828782E+01 -9.77061519E-01  8.13745869E+00
  36   36   36     Rb   37  --   1.81302984E+02  3.47873862E+01  4.20021401E-01  8.15213568E+00
  37   37   37     Er   68  --   9.19991804E+01  6.88102261E+01 -1.71052510E+00  6.95537048E+00
  38   38   38     Er   68  --   9.16650690E+01  6.43089484E+01 -6.63052821E-01  6.95582615E+00
  39   39   39     Er   68  --   8.83256644E+01  6.05936419E+01 -5.02544650E-02  6.94445980E+00
  40   40   40     Er   68  --   8.82019282E+01  6.48061270E+01  1.97475698E+00  6.94576150E+00
------------------------------------------------------------------------------------------------
  Sum                            5.61941468E+03  7.82064657E+02 -8.72923955E-12  2.76000001E+02
```

critic2 took 9.7 s, reading the grids included, with 16 threads (AMD EPYC).

The basins hold 276.000 of the cell's 276 valence electrons, and fill 832.71 of its 832.71 Å³. An atom's charge is the valence count that the calculation gives it, less the electrons N in its basin. Its radius is that of a sphere of the basin's volume.

The moments are sums of VASP's spin density in soft-edged spheres round the atoms, as large as can be without overlapping (radii O 0.55 Å). They miss the spin between the spheres, so they can lie below VASP's projected moments.

| Site | Atoms | Fractional position | Valence | N | Charge (e) | Volume (Å³) | Radius (Å) | Moment in a sphere (μB) |
| --- | --- | --- | --- | --- | --- | --- | --- | --- |
| Rb1 | 1 | 0.404 0.826 0.364 | 9 | 8.139 | +0.861 | 28.05 | 1.88 | 0.00 |
| Rb2 | 1 | 0.977 0.866 0.188 | 9 | 8.149 | +0.851 | 25.87 | 1.83 | 0.00 |
| Rb3 | 1 | 0.044 0.438 0.860 | 9 | 8.136 | +0.864 | 27.44 | 1.87 | 0.00 |
| Rb4 | 1 | 0.925 0.349 0.349 | 9 | 8.139 | +0.861 | 28.87 | 1.90 | 0.00 |
| Rb5 | 1 | 0.591 0.868 0.879 | 9 | 8.137 | +0.863 | 25.86 | 1.83 | 0.00 |
| Rb6 | 1 | 0.525 0.288 0.203 | 9 | 8.152 | +0.848 | 26.87 | 1.86 | 0.00 |
| Er1 | 1 | 0.992 0.447 0.049 | 9 | 6.955 | +2.045 | 13.63 | 1.48 | 0.00 |
| Er2 | 1 | 0.577 0.291 0.014 | 9 | 6.956 | +2.044 | 13.58 | 1.48 | 0.00 |
| Er3 | 1 | 0.026 0.944 0.999 | 9 | 6.944 | +2.056 | 13.09 | 1.46 | 0.00 |
| Er4 | 1 | 0.542 0.793 0.065 | 9 | 6.946 | +2.054 | 13.07 | 1.46 | 0.00 |
| Cl1 | 1 | 0.420 0.325 0.367 | 7 | 7.841 | -0.841 | 39.54 | 2.11 | +0.01 |
| Cl2 | 1 | 0.095 0.932 0.859 | 7 | 7.809 | -0.809 | 37.40 | 2.07 | +0.01 |
| Cl3 | 1 | 0.907 0.850 0.350 | 7 | 7.844 | -0.844 | 40.61 | 2.13 | +0.01 |
| Cl4 | 1 | 0.539 0.382 0.878 | 7 | 7.799 | -0.799 | 36.18 | 2.05 | 0.00 |
| Cl5 | 1 | 0.475 0.798 0.205 | 7 | 7.814 | -0.814 | 34.51 | 2.02 | 0.00 |
| Cl6 | 1 | 0.028 0.355 0.187 | 7 | 7.804 | -0.804 | 33.90 | 2.01 | 0.00 |
| O1 | 1 | 0.300 0.607 0.006 | 6 | 6.753 | -0.753 | 13.80 | 1.49 | 0.00 |
| O2 | 1 | 0.659 0.473 0.087 | 6 | 7.318 | -1.318 | 14.13 | 1.50 | 0.00 |
| O3 | 1 | 0.197 0.697 0.071 | 6 | 6.764 | -0.764 | 12.51 | 1.44 | 0.00 |
| O4 | 1 | 0.014 0.226 0.638 | 6 | 6.000 | 0.000 | 18.34 | 1.64 | +0.58 |
| O5 | 1 | 0.915 0.303 0.687 | 6 | 6.002 | -0.002 | 18.71 | 1.65 | +0.58 |
| O6 | 1 | 0.829 0.713 0.991 | 6 | 7.348 | -1.348 | 15.17 | 1.54 | 0.00 |
| O7 | 1 | 0.045 0.112 0.489 | 6 | 6.006 | -0.006 | 16.93 | 1.59 | +0.58 |
| O8 | 1 | 0.593 0.650 0.496 | 6 | 6.010 | -0.010 | 16.17 | 1.57 | +0.58 |
| O9 | 1 | 0.548 0.621 0.650 | 6 | 6.001 | -0.001 | 18.02 | 1.63 | +0.58 |
| O10 | 1 | 0.626 0.037 0.565 | 6 | 5.994 | +0.006 | 18.18 | 1.63 | +0.58 |
| O11 | 1 | 0.683 0.476 0.492 | 6 | 6.006 | -0.006 | 16.60 | 1.58 | +0.58 |
| O12 | 1 | 0.363 0.253 0.735 | 6 | 6.005 | -0.005 | 17.58 | 1.61 | +0.58 |
| O13 | 1 | 0.371 0.041 0.993 | 6 | 6.766 | -0.766 | 12.39 | 1.44 | 0.00 |
| O14 | 1 | 0.738 0.024 0.072 | 6 | 7.348 | -1.348 | 15.25 | 1.54 | 0.00 |
| O15 | 1 | 0.269 0.131 0.058 | 6 | 6.751 | -0.751 | 13.92 | 1.49 | 0.00 |
| O16 | 1 | 0.847 0.725 0.743 | 6 | 6.035 | -0.035 | 17.31 | 1.60 | +0.57 |
| O17 | 1 | 0.910 0.825 0.694 | 6 | 5.976 | +0.024 | 17.85 | 1.62 | +0.59 |
| O18 | 1 | 0.911 0.264 0.977 | 6 | 7.318 | -1.318 | 14.10 | 1.50 | 0.00 |
| O19 | 1 | 0.516 0.177 0.593 | 6 | 6.007 | -0.007 | 17.63 | 1.61 | +0.58 |
| O20 | 1 | 0.016 0.642 0.554 | 6 | 6.004 | -0.004 | 17.06 | 1.60 | +0.58 |
| O21 | 1 | 0.488 0.096 0.740 | 6 | 6.011 | -0.011 | 18.00 | 1.63 | +0.58 |
| O22 | 1 | 0.216 0.025 0.504 | 6 | 6.007 | -0.007 | 17.11 | 1.60 | +0.58 |
| O23 | 1 | 0.135 0.562 0.509 | 6 | 6.003 | -0.003 | 17.66 | 1.62 | +0.58 |
| O24 | 1 | 0.362 0.667 0.640 | 6 | 6.001 | -0.001 | 19.80 | 1.68 | +0.58 |

For an error bar the charges were found again in r²SCAN with lighter settings: 500 eV, a 2×2×1 mesh, a grid of 80×80×240 points and no rVV10.

```
* Integrated atomic properties
# Integrable properties 1 to 4
# Id   cp   ncp   Name  Z   mult     Volume            Pop             Lap          electrons
  1    1    1      O    8   --   9.30761529E+01  8.69348915E+00 -2.80545530E-02  6.75174535E+00
  2    2    2      O    8   --   9.51796675E+01  9.38183117E+00  7.70531878E-01  7.31711092E+00
  3    3    3      O    8   --   8.44149583E+01  8.83922600E+00  4.18146564E-01  6.76458003E+00
  4    4    4      O    8   --   1.23614488E+02  8.33636870E+00  2.52614226E-01  5.99956343E+00
  5    5    5      O    8   --   1.26257928E+02  8.02186418E+00  2.04551307E-01  6.00139119E+00
  6    6    6      O    8   --   1.02234425E+02  9.45250768E+00 -8.28827545E-02  7.34682955E+00
  7    7    7      O    8   --   1.14586981E+02  7.96026660E+00 -1.70411187E-01  6.00705175E+00
  8    8    8      O    8   --   1.09113840E+02  8.05094415E+00  1.82584414E-02  6.00989209E+00
  9    9    9      O    8   --   1.21713209E+02  8.03159141E+00 -5.72926410E-02  5.99948063E+00
  10   10   10     O    8   --   1.22739445E+02  8.00795793E+00 -3.38723012E-03  5.99508993E+00
  11   11   11     O    8   --   1.11840469E+02  8.10801136E+00 -3.55099048E-01  6.00682282E+00
  12   12   12     O    8   --   1.18248994E+02  8.01048180E+00 -2.48092987E-01  6.00553196E+00
  13   13   13     O    8   --   8.35802171E+01  8.71184831E+00  8.41649110E-01  6.76596582E+00
  14   14   14     O    8   --   1.02812084E+02  9.40646800E+00  1.47301969E-02  7.34721864E+00
  15   15   15     O    8   --   9.39015720E+01  8.70590644E+00  4.48026043E-01  6.75019938E+00
  16   16   16     O    8   --   1.17186422E+02  8.14640952E+00  7.16719913E-02  6.03543006E+00
  17   17   17     O    8   --   1.20822993E+02  7.97402064E+00 -8.45786462E-02  5.97693768E+00
  18   18   18     O    8   --   9.49794015E+01  9.35590799E+00 -2.71565122E-01  7.31667778E+00
  19   19   19     O    8   --   1.18795147E+02  7.94141697E+00 -1.15684718E-01  6.00577098E+00
  20   20   20     O    8   --   1.15135335E+02  7.98604888E+00  1.87669349E-01  6.00341988E+00
  21   21   21     O    8   --   1.20934944E+02  7.94414904E+00  1.93824463E-02  6.01042077E+00
  22   22   22     O    8   --   1.15631642E+02  8.16627534E+00  2.45585296E-01  6.00776732E+00
  23   23   23     O    8   --   1.18975259E+02  8.10722265E+00 -1.20938367E-01  6.00372245E+00
  24   24   24     O    8   --   1.34144461E+02  7.95592352E+00  2.52336643E-02  6.00201588E+00
  25   25   25     Cl   17  --   2.66493383E+02  1.80939909E+01 -7.61325402E-01  7.84160845E+00
  26   26   26     Cl   17  --   2.52416063E+02  1.72533855E+01  5.09509398E-01  7.80967921E+00
  27   27   27     Cl   17  --   2.73704350E+02  1.79731316E+01 -2.02124478E+00  7.84569312E+00
  28   28   28     Cl   17  --   2.43368924E+02  1.75414957E+01 -7.85374666E-02  7.80024420E+00
  29   29   29     Cl   17  --   2.32603614E+02  2.01158693E+01  1.17529048E+00  7.81481741E+00
  30   30   30     Cl   17  --   2.28581156E+02  1.74275315E+01  1.43832570E+00  7.80629837E+00
  31   31   31     Rb   37  --   1.89365128E+02  3.45561391E+01  7.35298516E-01  8.13561614E+00
  32   32   32     Rb   37  --   1.74577521E+02  3.55101872E+01 -8.84829773E-01  8.14768004E+00
  33   33   33     Rb   37  --   1.85154010E+02  3.45334367E+01 -1.08861257E-01  8.13480326E+00
  34   34   34     Rb   37  --   1.94992517E+02  3.77079790E+01  1.91709605E+00  8.13606521E+00
  35   35   35     Rb   37  --   1.74606791E+02  3.45672714E+01  3.48220744E-01  8.13622115E+00
  36   36   36     Rb   37  --   1.81345729E+02  3.72751095E+01 -1.35130514E-03  8.15021580E+00
  37   37   37     Er   68  --   9.23246922E+01  6.52357027E+01 -2.40053596E+00  6.95751895E+00
  38   38   38     Er   68  --   9.19977244E+01  6.10434851E+01  4.58617838E-01  6.95811701E+00
  39   39   39     Er   68  --   8.86085183E+01  6.11802788E+01 -1.57633567E+00  6.94669827E+00
  40   40   40     Er   68  --   8.84723804E+01  5.89332951E+01 -7.13055701E-01  6.94771763E+00
  41    --   --    ??   --  --   6.71293458E-01  3.09581279E-04 -7.63503730E-03  3.09488461E-04
  42    --   --    ??   --  --   2.10847749E-01  5.97260719E-05 -8.70963147E-03  5.96546471E-05
------------------------------------------------------------------------------------------------
  Sum                            5.61941468E+03  7.70244796E+02 -1.16427597E-11  2.76000000E+02
```

critic2 took 5.5 s, reading the grids included, with 16 threads (AMD EPYC).

Then they were found with those settings in the hybrid HSE06.

```
       N       E                     dE             d eps       ncg     rms          rms(c)
DAV:   1    -0.282240937256E+03   -0.28224E+03   -0.38903E+00  3632   0.917E+00    0.884E+00
DAV:   2    -0.282293903928E+03   -0.52967E-01   -0.42015E-01  4904   0.382E+00    0.797E+00
DAV:   3    -0.282294893605E+03   -0.98968E-03   -0.59917E-02  4744   0.110E+00    0.738E+00
DAV:   4    -0.282293253936E+03    0.16397E-02   -0.20447E-02  3072   0.559E-01    0.578E+00
DAV:   5    -0.282292366953E+03    0.88698E-03   -0.11263E-02  2432   0.479E-01    0.488E+00
DAV:   6    -0.282291933674E+03    0.43328E-03   -0.61992E-03  2312   0.397E-01    0.374E+00
DAV:   7    -0.282291747444E+03    0.18623E-03   -0.37582E-03  2120   0.397E-01    0.294E+00
DAV:   8    -0.282291593715E+03    0.15373E-03   -0.15795E-03  1832   0.330E-01    0.228E+00
DAV:   9    -0.282291506688E+03    0.87027E-04   -0.12095E-03  1864   0.323E-01    0.176E+00
DAV:  10    -0.282291444055E+03    0.62633E-04   -0.70677E-04  1696   0.296E-01    0.131E+00
DAV:  11    -0.282291413592E+03    0.30462E-04   -0.55464E-04  1664   0.286E-01    0.975E-01
DAV:  12    -0.282291407431E+03    0.61607E-05   -0.53128E-04  1656   0.270E-01    0.722E-01
DAV:  13    -0.282291408987E+03   -0.15559E-05   -0.43789E-04  1616   0.250E-01    0.534E-01
DAV:  14    -0.282291413573E+03   -0.45858E-05   -0.37327E-04  1616   0.239E-01
   1 F= -.28229141E+03 E0= -.28229141E+03  d E =-.185514E-25  mag=    16.0000
```

```
* Integrated atomic properties
# Integrable properties 1 to 4
# Id   cp   ncp   Name  Z   mult     Volume            Pop             Lap          electrons
  1    1    1      O    8   --   9.31018398E+01  8.69890765E+00 -3.11780807E-02  6.75658057E+00
  2    2    2      O    8   --   9.52650684E+01  9.39547119E+00  7.48277379E-01  7.33010167E+00
  3    3    3      O    8   --   8.44668412E+01  8.84749489E+00  4.33917101E-01  6.77227287E+00
  4    4    4      O    8   --   1.23668819E+02  8.33618410E+00  2.78083569E-01  6.00005725E+00
  5    5    5      O    8   --   1.26477231E+02  8.02170209E+00  2.19944754E-01  6.00199387E+00
  6    6    6      O    8   --   1.02354276E+02  9.46682879E+00 -7.70358174E-02  7.36051314E+00
  7    7    7      O    8   --   1.14637654E+02  7.95865858E+00 -1.78852122E-01  6.00603868E+00
  8    8    8      O    8   --   1.09122838E+02  8.04893570E+00  1.37029803E-02  6.00848141E+00
  9    9    9      O    8   --   1.21831571E+02  8.03147718E+00 -5.60920949E-02  6.00006736E+00
  10   10   10     O    8   --   1.22915481E+02  8.00805792E+00 -2.16811662E-03  5.99582390E+00
  11   11   11     O    8   --   1.11855383E+02  8.10578320E+00 -3.49243009E-01  6.00525667E+00
  12   12   12     O    8   --   1.18283368E+02  8.00897104E+00 -2.51867500E-01  6.00455311E+00
  13   13   13     O    8   --   8.36300436E+01  8.72032934E+00  8.09088246E-01  6.77382627E+00
  14   14   14     O    8   --   1.02936410E+02  9.42070376E+00  8.75229299E-03  7.36079628E+00
  15   15   15     O    8   --   9.39338734E+01  8.71146475E+00  4.45169809E-01  6.75512947E+00
  16   16   16     O    8   --   1.17210603E+02  8.14471776E+00  7.32100131E-02  6.03450494E+00
  17   17   17     O    8   --   1.20831215E+02  7.97169782E+00 -7.99380066E-02  5.97514424E+00
  18   18   18     O    8   --   9.50774915E+01  9.37027874E+00 -3.05338762E-01  7.33042833E+00
  19   19   19     O    8   --   1.18810506E+02  7.94104100E+00 -1.21445683E-01  6.00602751E+00
  20   20   20     O    8   --   1.15130738E+02  7.98605191E+00  1.76561784E-01  6.00399100E+00
  21   21   21     O    8   --   1.21035891E+02  7.94282111E+00  1.24130354E-02  6.00963881E+00
  22   22   22     O    8   --   1.15661379E+02  8.16492266E+00  2.47899282E-01  6.00701482E+00
  23   23   23     O    8   --   1.19141941E+02  8.10642865E+00 -1.37770399E-01  6.00363850E+00
  24   24   24     O    8   --   1.34527384E+02  7.95615860E+00  1.17545228E-02  6.00288275E+00
  25   25   25     Cl   17  --   2.66013418E+02  1.80977868E+01 -7.27428225E-01  7.84491777E+00
  26   26   26     Cl   17  --   2.52049759E+02  1.72555860E+01  5.28820327E-01  7.81191743E+00
  27   27   27     Cl   17  --   2.73280856E+02  1.79770463E+01 -2.01329337E+00  7.84899392E+00
  28   28   28     Cl   17  --   2.43102133E+02  1.75440059E+01 -5.53500136E-02  7.80257083E+00
  29   29   29     Cl   17  --   2.32437004E+02  2.01157897E+01  1.22439665E+00  7.81434667E+00
  30   30   30     Cl   17  --   2.28429427E+02  1.74289222E+01  1.46786094E+00  7.80716851E+00
  31   31   31     Rb   37  --   1.89548209E+02  3.45558596E+01  7.20829388E-01  8.13501677E+00
  32   32   32     Rb   37  --   1.74757270E+02  3.55089920E+01 -8.86858456E-01  8.14592365E+00
  33   33   33     Rb   37  --   1.85242604E+02  3.45319555E+01 -1.26280257E-01  8.13307895E+00
  34   34   34     Rb   37  --   1.95277610E+02  3.77076242E+01  1.86677994E+00  8.13541202E+00
  35   35   35     Rb   37  --   1.74675599E+02  3.45657443E+01  3.48094449E-01  8.13436417E+00
  36   36   36     Rb   37  --   1.81588565E+02  3.72736967E+01 -7.57139459E-03  8.14828129E+00
  37   37   37     Er   68  --   9.20490508E+01  6.52162592E+01 -2.45584505E+00  6.93801608E+00
  38   38   38     Er   68  --   9.17269922E+01  6.10242693E+01  4.51636558E-01  6.93877642E+00
  39   39   39     Er   68  --   8.83930798E+01  6.11612197E+01 -1.51350301E+00  6.92756345E+00
  40   40   40     Er   68  --   8.82613285E+01  5.89142135E+01 -7.03691301E-01  6.92860170E+00
  41    --   --    ??   --  --   6.73925958E-01  2.83017785E-04 -6.44235270E-03  2.86650963E-04
------------------------------------------------------------------------------------------------
  Sum                            5.61941468E+03  7.70244342E+02 -9.64155752E-12  2.76000000E+02
```

The error bar is the root of the sum of the squares of the two changes in each element's mean. It covers the settings and the choice between these two functionals, and not the choice of how to divide space.

| Element | First run (e) | Lighter settings (e) | HSE06 (e) | ± |
| --- | --- | --- | --- | --- |
| Rb | +0.858 | +0.860 | +0.861 | 0.003 |
| Er | +2.050 | +2.048 | +2.067 | 0.019 |
| Cl | -0.818 | -0.820 | -0.822 | 0.002 |
| O | -0.351 | -0.351 | -0.354 | 0.003 |

Hirshfeld's rule divides space otherwise. It shares the density at each point among the atoms in proportion to their free, neutral densities, and usually gives smaller charges. Here it was applied to the smooth valence density of the first run.

```
* Integrated atomic properties
# Integrable properties 1 to 4
# Id   cp   ncp   Name  Z   mult     Volume            Pop             Lap          electrons
  1    1    1      O    8   --   6.05018321E+01  8.21841418E+00 -1.77721293E+00  6.18098995E+00
  2    2    2      O    8   --   5.79402370E+01  8.50841758E+00 -2.20620436E+00  6.45069587E+00
  3    3    3      O    8   --   5.76001660E+01  8.29814960E+00 -1.72881096E+00  6.20727330E+00
  4    4    4      O    8   --   1.20816650E+02  7.95822978E+00 -1.26588156E-02  5.99253444E+00
  5    5    5      O    8   --   1.16261353E+02  8.10690054E+00 -1.54875517E-01  5.97395509E+00
  6    6    6      O    8   --   6.01714865E+01  8.46463951E+00 -2.28149808E+00  6.44857058E+00
  7    7    7      O    8   --   1.05196169E+02  7.94810301E+00 -2.54494119E-01  5.95502283E+00
  8    8    8      O    8   --   1.02132016E+02  7.93962226E+00 -2.35542555E-01  5.96331562E+00
  9    9    9      O    8   --   1.16337049E+02  7.96187408E+00 -3.60560505E-02  5.98940033E+00
  10   10   10     O    8   --   1.17340876E+02  7.93888246E+00 -4.71508227E-02  5.98285864E+00
  11   11   11     O    8   --   1.03515879E+02  7.90639452E+00 -2.31870066E-01  5.95863301E+00
  12   12   12     O    8   --   1.08763058E+02  7.94604892E+00 -2.23539442E-01  5.96011429E+00
  13   13   13     O    8   --   5.73169958E+01  8.26162734E+00 -1.72630473E+00  6.20898506E+00
  14   14   14     O    8   --   6.02998563E+01  8.50387341E+00 -2.28900926E+00  6.44714501E+00
  15   15   15     O    8   --   6.07191103E+01  8.17243078E+00 -1.77312552E+00  6.18011761E+00
  16   16   16     O    8   --   1.02141723E+02  7.92449621E+00 -3.51104865E-01  5.95778920E+00
  17   17   17     O    8   --   1.16184627E+02  7.93669948E+00 -8.41154982E-02  5.96335188E+00
  18   18   18     O    8   --   5.79157380E+01  8.49962735E+00 -2.20440832E+00  6.45173563E+00
  19   19   19     O    8   --   1.16874676E+02  8.01860989E+00 -4.68654528E-02  5.99862065E+00
  20   20   20     O    8   --   1.12949699E+02  7.95181698E+00 -3.92526420E-02  5.99083892E+00
  21   21   21     O    8   --   1.09884843E+02  8.03097614E+00 -2.42978865E-01  5.96344069E+00
  22   22   22     O    8   --   1.08088141E+02  7.93057657E+00 -1.98739292E-01  5.96652367E+00
  23   23   23     O    8   --   1.09534443E+02  8.06404482E+00 -2.10973206E-01  5.96583626E+00
  24   24   24     O    8   --   1.24781282E+02  8.05376241E+00 -6.80025229E-02  5.99034942E+00
  25   25   25     Cl   17  --   1.87654094E+02  1.74348952E+01 -1.12479752E+00  7.36138526E+00
  26   26   26     Cl   17  --   1.77519388E+02  1.68063372E+01 -1.20805083E+00  7.26916940E+00
  27   27   27     Cl   17  --   1.87552225E+02  1.72887287E+01 -1.17515112E+00  7.34562817E+00
  28   28   28     Cl   17  --   1.70749443E+02  1.68149349E+01 -1.24236668E+00  7.24608436E+00
  29   29   29     Cl   17  --   1.59831300E+02  1.66073935E+01 -1.39396859E+00  7.20479533E+00
  30   30   30     Cl   17  --   1.57983750E+02  1.81723821E+01 -1.41233774E+00  7.20017637E+00
  31   31   31     Rb   37  --   2.99687616E+02  3.67226849E+01  1.83843995E+00  8.76314913E+00
  32   32   32     Rb   37  --   2.37731785E+02  3.57769773E+01  1.52939496E+00  8.68692091E+00
  33   33   33     Rb   37  --   2.88575722E+02  4.16446039E+01  1.94704348E+00  8.73402936E+00
  34   34   34     Rb   37  --   2.99656268E+02  3.51845961E+01  1.72649736E+00  8.74169250E+00
  35   35   35     Rb   37  --   2.63883218E+02  3.52756401E+01  1.87505347E+00  8.71169810E+00
  36   36   36     Rb   37  --   2.46230841E+02  3.53503821E+01  1.53128970E+00  8.70005784E+00
  37   37   37     Er   68  --   1.70739531E+02  7.02649846E+01  3.79841676E+00  8.44937737E+00
  38   38   38     Er   68  --   1.70472794E+02  6.57692200E+01  3.82328242E+00  8.45540091E+00
  39   39   39     Er   68  --   1.69473379E+02  6.20991879E+01  3.96879585E+00  8.49238414E+00
  40   40   40     Er   68  --   1.68405417E+02  6.63074904E+01  3.94325244E+00  8.48995403E+00
------------------------------------------------------------------------------------------------
  Sum                            5.61941468E+03  7.82064657E+02 -2.48512322E-12  2.76000001E+02
```

critic2 took 16.3 s, reading the grids included, with 16 threads (AMD EPYC).

| Element | Valence | Mean N | Hirshfeld charge (e) | Bader charge (e) |
| --- | --- | --- | --- | --- |
| Rb | 9 | 8.723 | +0.277 | +0.858 |
| Er | 9 | 8.472 | +0.528 | +2.050 |
| Cl | 7 | 7.271 | -0.271 | -0.818 |
| O | 6 | 6.089 | -0.089 | -0.351 |

The nominal charges are oxidation states that were assumed with the composition, and not calculated, so they need not be this structure's. Against them the mean Bader charges are Rb +0.86 for +1 (86%), Er +2.05 for +3 (68%), Cl -0.82 for +5 (the opposite sign) and O -0.35 for -2 (18%).

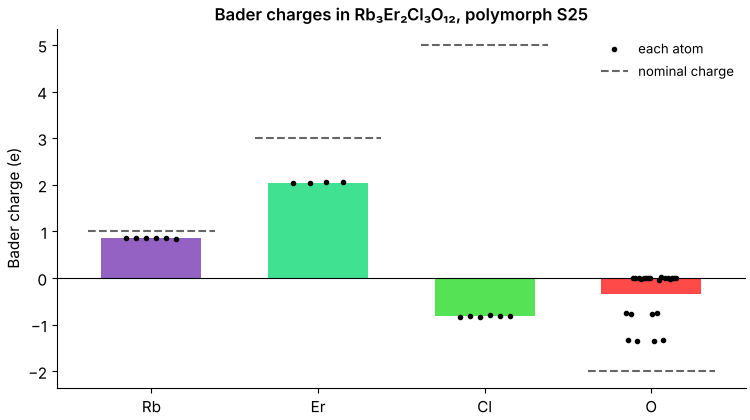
The Bader charge of each atom (dots) and each element's mean (bars), with the assumed nominal charges (dashed).

Neighbours are pairs with no third atom in the sphere that they span, and within 1.2 times either atom's nearest distance, with each distance scaled by the two covalent radii. A contact with under a fifth of the density of the densest one between the same elements is left out, as is one whose line dips twice. Along each pair's straight line the density of all electrons was interpolated, and its least value found. That lies close to the bond critical point of an unbent bond. It is low where closed shells touch, and higher where electrons are shared. Its place divides the distance into two radii.

| Pair | Distance (Å) | In the cell | Least density (e/Å³) | First radius (Å) | Second radius (Å) |
| --- | --- | --- | --- | --- | --- |
| O12–O21 | 1.206 | 1 | 3.750 | 0.60 | 0.60 |
| O16–O17 | 1.207 | 1 | 3.741 | 0.60 | 0.60 |
| O11–O8 | 1.208 | 1 | 3.732 | 0.60 | 0.60 |
| O22–O7 | 1.208 | 1 | 3.733 | 0.60 | 0.60 |
| O24–O9 | 1.208 | 1 | 3.734 | 0.60 | 0.60 |
| O4–O5 | 1.209 | 1 | 3.731 | 0.60 | 0.60 |
| O10–O19 | 1.209 | 1 | 3.730 | 0.60 | 0.60 |
| O20–O23 | 1.210 | 1 | 3.724 | 0.60 | 0.60 |
| Er1–O18 | 2.122 | 1 | 0.654 | 1.12 | 1.00 |
| Er2–O2 | 2.126 | 1 | 0.647 | 1.13 | 1.00 |
| Er4–O14 | 2.142 | 1 | 0.629 | 1.14 | 1.01 |
| Er1–O2 | 2.145 | 1 | 0.623 | 1.14 | 1.01 |
| Er3–O6 | 2.145 | 1 | 0.625 | 1.14 | 1.01 |
| Er2–O18 | 2.151 | 1 | 0.614 | 1.14 | 1.01 |
| Er3–O18 | 2.155 | 1 | 0.601 | 1.14 | 1.01 |
| Er4–O2 | 2.155 | 1 | 0.602 | 1.14 | 1.01 |
| Er1–O6 | 2.224 | 1 | 0.520 | 1.18 | 1.05 |
| Er2–O14 | 2.225 | 1 | 0.519 | 1.18 | 1.05 |
| Er4–O6 | 2.243 | 1 | 0.500 | 1.19 | 1.05 |
| Er3–O14 | 2.244 | 1 | 0.498 | 1.17 | 1.08 |
| Er3–O3 | 2.332 | 1 | 0.396 | 1.21 | 1.12 |
| Er4–O13 | 2.332 | 1 | 0.396 | 1.21 | 1.12 |
| Er2–O13 | 2.352 | 1 | 0.360 | 1.22 | 1.13 |
| Er1–O3 | 2.353 | 1 | 0.360 | 1.22 | 1.13 |
| Er3–O13 | 2.363 | 1 | 0.353 | 1.23 | 1.13 |
| Er4–O3 | 2.364 | 1 | 0.351 | 1.23 | 1.13 |
| Er1–O1 | 2.415 | 1 | 0.309 | 1.26 | 1.16 |
| Er2–O15 | 2.417 | 1 | 0.308 | 1.26 | 1.16 |
| Er1–O15 | 2.517 | 1 | 0.249 | 1.31 | 1.21 |
| Er2–O1 | 2.523 | 1 | 0.245 | 1.31 | 1.21 |
| Er4–O1 | 2.555 | 1 | 0.219 | 1.33 | 1.23 |
| Er3–O15 | 2.569 | 1 | 0.211 | 1.34 | 1.23 |
| Er3–O1 | 2.602 | 1 | 0.197 | 1.35 | 1.25 |
| Er4–O15 | 2.613 | 1 | 0.193 | 1.36 | 1.25 |
| Er2–Cl4 | 2.804 | 1 | 0.222 | 1.35 | 1.46 |
| Er4–Cl5 | 2.820 | 1 | 0.211 | 1.35 | 1.47 |
| Er3–Cl2 | 2.828 | 1 | 0.210 | 1.36 | 1.47 |
| Er1–Cl6 | 2.840 | 1 | 0.202 | 1.36 | 1.48 |
| Rb3–O18 | 2.667 | 1 | 0.173 | 1.41 | 1.25 |
| Rb6–O2 | 2.684 | 1 | 0.167 | 1.42 | 1.26 |
| Rb5–O13 | 2.797 | 1 | 0.103 | 1.51 | 1.29 |
| Rb2–O3 | 2.821 | 1 | 0.098 | 1.52 | 1.30 |
| Rb1–O8 | 3.122 | 1 | 0.053 | 1.69 | 1.44 |
| Rb4–O11 | 3.217 | 1 | 0.042 | 1.71 | 1.51 |
| Rb1–O22 | 3.244 | 1 | 0.041 | 1.72 | 1.52 |
| Rb4–O7 | 3.252 | 1 | 0.038 | 1.76 | 1.50 |
| Rb6–Cl6 | 3.168 | 1 | 0.100 | 1.55 | 1.62 |
| Rb3–Cl4 | 3.171 | 1 | 0.100 | 1.55 | 1.62 |
| Rb2–Cl5 | 3.175 | 1 | 0.099 | 1.56 | 1.62 |
| Rb1–Cl3 | 3.178 | 1 | 0.100 | 1.56 | 1.62 |
| Rb5–Cl2 | 3.179 | 1 | 0.099 | 1.56 | 1.62 |
| Rb4–Cl1 | 3.183 | 1 | 0.100 | 1.56 | 1.62 |
| Rb1–Cl3 | 3.202 | 1 | 0.095 | 1.57 | 1.63 |
| Rb4–Cl1 | 3.214 | 1 | 0.094 | 1.57 | 1.64 |
| Rb1–Cl5 | 3.222 | 1 | 0.087 | 1.58 | 1.64 |
| Rb3–Cl4 | 3.259 | 1 | 0.084 | 1.60 | 1.66 |
| Rb2–Cl5 | 3.267 | 1 | 0.083 | 1.60 | 1.67 |
| Rb2–Cl3 | 3.269 | 1 | 0.084 | 1.60 | 1.67 |
| Rb6–Cl6 | 3.269 | 1 | 0.082 | 1.60 | 1.67 |
| Rb5–Cl2 | 3.271 | 1 | 0.084 | 1.60 | 1.67 |
| Rb5–Cl4 | 3.272 | 1 | 0.083 | 1.60 | 1.67 |
| Rb4–Cl6 | 3.273 | 1 | 0.080 | 1.60 | 1.67 |
| Rb1–Cl1 | 3.286 | 1 | 0.081 | 1.61 | 1.68 |
| Rb2–Cl6 | 3.292 | 1 | 0.079 | 1.61 | 1.68 |
| Rb4–Cl3 | 3.292 | 1 | 0.081 | 1.61 | 1.68 |
| Rb6–Cl5 | 3.298 | 1 | 0.079 | 1.62 | 1.68 |
| Rb3–Cl2 | 3.308 | 1 | 0.075 | 1.62 | 1.69 |
| Rb4–Cl3 | 3.315 | 1 | 0.076 | 1.62 | 1.69 |
| Rb1–Cl1 | 3.321 | 1 | 0.076 | 1.63 | 1.69 |
| Rb3–Cl2 | 3.327 | 1 | 0.074 | 1.63 | 1.70 |
| Rb6–Cl1 | 3.333 | 1 | 0.076 | 1.63 | 1.70 |
| Rb6–Cl5 | 3.336 | 1 | 0.070 | 1.63 | 1.70 |
| Rb2–Cl6 | 3.342 | 1 | 0.071 | 1.64 | 1.70 |
| Rb5–Cl4 | 3.363 | 1 | 0.069 | 1.65 | 1.72 |
| Rb2–Rb6 | 3.675 | 1 | 0.028 | 1.84 | 1.84 |
| Rb3–Rb5 | 3.716 | 1 | 0.026 | 1.86 | 1.86 |
| Rb1–Rb4 | 4.191 | 1 | 0.014 | 2.10 | 2.10 |
| Rb4–Rb6 | 4.195 | 1 | 0.013 | 2.10 | 2.10 |
| Rb1–Rb4 | 4.250 | 1 | 0.013 | 2.12 | 2.12 |
| Rb1–Rb6 | 4.391 | 1 | 0.012 | 2.20 | 2.20 |
| Rb4–Rb6 | 4.530 | 1 | 0.014 | 2.27 | 2.27 |
| Rb2–Rb4 | 4.568 | 1 | 0.012 | 2.28 | 2.28 |

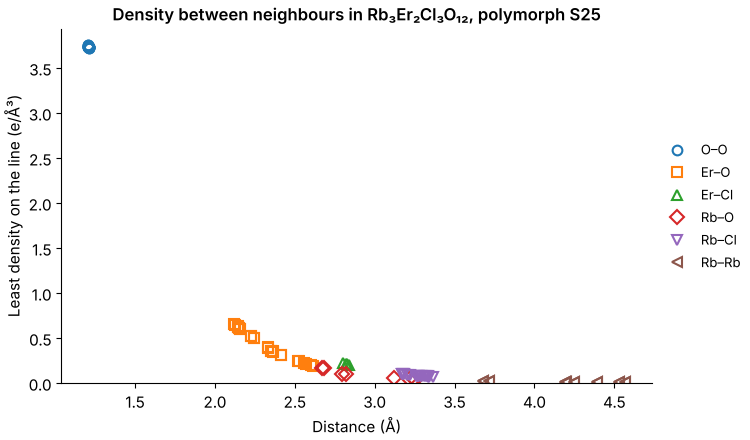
The least electron density on the straight line between each pair of neighbours, against their distance.

This is the density in e/Å³ along the densest contact of each pair of elements, against the share of the way from the first atom to the second.

| Share | O–O, 1.21 Å | Er–O, 2.12 Å | Er–Cl, 2.80 Å | Rb–O, 2.67 Å | Rb–Cl, 3.18 Å | Rb–Rb, 3.67 Å |
| --- | --- | --- | --- | --- | --- | --- |
| 0.15 | 15.2 | 72.5 | 22.2 | 13.2 | 5.86 | 3.58 |
| 0.20 | 7.25 | 21.4 | 7.26 | 3.92 | 2.53 | 1.81 |
| 0.25 | 5.6 | 8.79 | 3.33 | 2.25 | 1.44 | 0.887 |
| 0.30 | 4.93 | 4.69 | 1.54 | 1.38 | 0.751 | 0.395 |
| 0.35 | 4.42 | 2.64 | 0.709 | 0.794 | 0.372 | 0.169 |
| 0.40 | 4.05 | 1.5 | 0.359 | 0.444 | 0.189 | 0.0739 |
| 0.45 | 3.83 | 0.924 | 0.237 | 0.259 | 0.114 | 0.037 |
| 0.50 | 3.75 | 0.687 | 0.229 | 0.182 | 0.102 | 0.0279 |
| 0.55 | 3.83 | 0.667 | 0.293 | 0.181 | 0.135 | 0.0374 |
| 0.60 | 4.05 | 0.817 | 0.429 | 0.249 | 0.218 | 0.0748 |
| 0.65 | 4.42 | 1.16 | 0.663 | 0.409 | 0.379 | 0.171 |
| 0.70 | 4.93 | 1.76 | 1.02 | 0.735 | 0.666 | 0.397 |
| 0.75 | 5.61 | 2.73 | 1.51 | 1.38 | 1.12 | 0.887 |
| 0.80 | 7.23 | 4.19 | 2 | 2.58 | 1.71 | 1.8 |
| 0.85 | 15.3 | 6.11 | 3.37 | 4.6 | 2.43 | 3.57 |

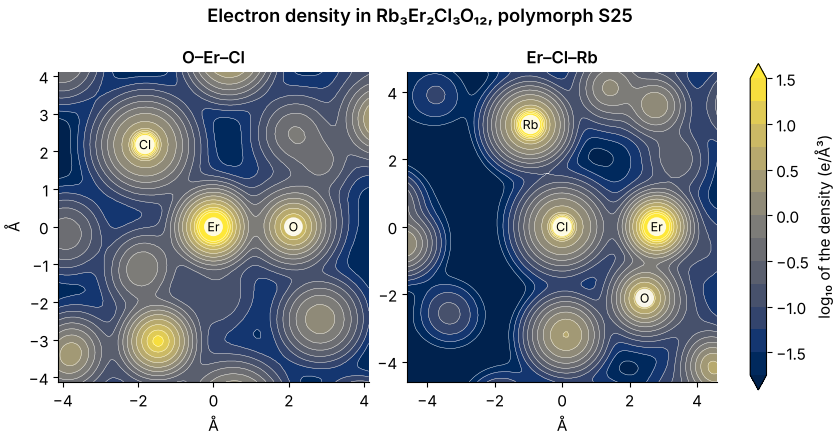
The density of all electrons in planes through O–Er–Cl and Er–Cl–Rb, with contours a quarter of a decade apart. Atoms within 0.35 Å of a plane are labelled.

The electron localisation function, ELF, is near 1 where electrons pair, 0.5 in a uniform gas, and near 0 between closed shells. It was found from the smooth valence orbitals, as the mean of the two spins', on a grid of 40×40×126 points, so it is only qualitative near a nucleus, and means nothing inside the cores. These are its values along the same lines.

| Share | O–O | Er–O | Er–Cl | Rb–O | Rb–Cl | Rb–Rb |
| --- | --- | --- | --- | --- | --- | --- |
| 0.25 | 0.48 | 0.14 | 0.35 | 0.89 | 0.89 | 0.88 |
| 0.30 | 0.59 | 0.21 | 0.38 | 0.88 | 0.85 | 0.80 |
| 0.35 | 0.69 | 0.23 | 0.29 | 0.82 | 0.67 | 0.60 |
| 0.40 | 0.76 | 0.21 | 0.16 | 0.60 | 0.27 | 0.21 |
| 0.45 | 0.80 | 0.19 | 0.11 | 0.23 | 0.06 | 0.02 |
| 0.50 | 0.82 | 0.23 | 0.21 | 0.07 | 0.05 | 0.01 |
| 0.55 | 0.80 | 0.36 | 0.52 | 0.08 | 0.23 | 0.03 |
| 0.60 | 0.76 | 0.57 | 0.77 | 0.27 | 0.59 | 0.22 |
| 0.65 | 0.69 | 0.74 | 0.85 | 0.61 | 0.80 | 0.60 |
| 0.70 | 0.59 | 0.82 | 0.88 | 0.79 | 0.86 | 0.80 |
| 0.75 | 0.47 | 0.82 | 0.87 | 0.85 | 0.88 | 0.88 |

| Pair | Mean ELF where the density is least |
| --- | --- |
| O–O | 0.82 |
| Er–O | 0.19 |
| Er–Cl | 0.13 |
| Rb–O | 0.03 |
| Rb–Cl | 0.04 |
| Rb–Rb | 0.01 |

Its maxima above 0.6 that lie over 0.45 Å from every nucleus mark bonding pairs, lone pairs, or the closed outer shell of an anion or a cation. One this close to a heavy atom can lie inside its core. In a void with almost no density the function is unreliable. Those over 0.5 Å beyond the nearest atom's covalent radius aren't listed. This is the highest beside each site.

| Nearest site | ELF | Fractional position | Distance (Å) | Next nearest | Its distance (Å) |
| --- | --- | --- | --- | --- | --- |
| O1 | 0.91 | 0.275 0.675 0.984 | 0.62 | O3 | 1.78 |
| O15 | 0.91 | 0.300 0.075 0.079 | 0.58 | O13 | 1.77 |
| O13 | 0.91 | 0.300 0.050 0.976 | 0.59 | O15 | 1.76 |
| O3 | 0.91 | 0.175 0.625 0.087 | 0.58 | O1 | 1.74 |
| O17 | 0.90 | 0.925 0.800 0.667 | 0.59 | O16 | 1.63 |
| O23 | 0.90 | 0.200 0.600 0.492 | 0.58 | O20 | 1.62 |
| O8 | 0.90 | 0.500 0.675 0.492 | 0.60 | O11 | 1.61 |
| O11 | 0.90 | 0.775 0.450 0.484 | 0.58 | O8 | 1.62 |
| O7 | 0.90 | 0.025 0.200 0.484 | 0.58 | O22 | 1.60 |
| O4 | 0.90 | 0.000 0.150 0.627 | 0.58 | O5 | 1.62 |
| O21 | 0.90 | 0.500 0.025 0.722 | 0.60 | O12 | 1.63 |
| O5 | 0.90 | 0.925 0.275 0.714 | 0.59 | O4 | 1.63 |
| O19 | 0.90 | 0.475 0.250 0.579 | 0.58 | O10 | 1.60 |
| O10 | 0.90 | 0.625 0.950 0.571 | 0.58 | O19 | 1.62 |
| O9 | 0.90 | 0.600 0.675 0.659 | 0.57 | O24 | 1.61 |
| O24 | 0.90 | 0.325 0.725 0.619 | 0.60 | O9 | 1.64 |
| Rb3 | 0.90 | 0.100 0.450 0.889 | 0.74 | O18 | 2.40 |
| O20 | 0.90 | 0.950 0.600 0.571 | 0.60 | O23 | 1.63 |
| O12 | 0.90 | 0.375 0.325 0.714 | 0.62 | O21 | 1.64 |
| O22 | 0.90 | 0.250 0.025 0.532 | 0.62 | O7 | 1.65 |
| Rb6 | 0.90 | 0.475 0.250 0.175 | 0.76 | O2 | 2.53 |
| O16 | 0.90 | 0.900 0.650 0.754 | 0.60 | O17 | 1.62 |
| Rb4 | 0.90 | 0.000 0.425 0.333 | 0.77 | Cl1 | 2.79 |
| Rb5 | 0.90 | 0.500 0.850 0.905 | 0.76 | O13 | 2.27 |
| Rb1 | 0.90 | 0.350 0.750 0.349 | 0.75 | Cl1 | 2.77 |
| Rb2 | 0.90 | 0.050 0.900 0.159 | 0.75 | O3 | 2.33 |
| Cl4 | 0.89 | 0.425 0.400 0.865 | 0.79 | Rb3 | 2.41 |
| Cl6 | 0.89 | 0.150 0.325 0.190 | 0.78 | Rb6 | 2.40 |
| Cl2 | 0.89 | 0.150 0.025 0.841 | 0.79 | Rb3 | 2.75 |
| Cl5 | 0.89 | 0.425 0.700 0.222 | 0.81 | Rb6 | 2.74 |
| Cl3 | 0.88 | 0.800 0.875 0.373 | 0.78 | Rb1 | 2.61 |
| Cl1 | 0.88 | 0.450 0.250 0.397 | 0.78 | O22 | 2.94 |
| O2 | 0.85 | 0.625 0.425 0.111 | 0.60 | Rb6 | 2.08 |
| O18 | 0.85 | 0.950 0.300 0.952 | 0.58 | Rb3 | 2.09 |
| O14 | 0.85 | 0.750 0.100 0.087 | 0.62 | Er2 | 2.16 |
| O6 | 0.85 | 0.800 0.650 0.976 | 0.59 | Er1 | 2.26 |

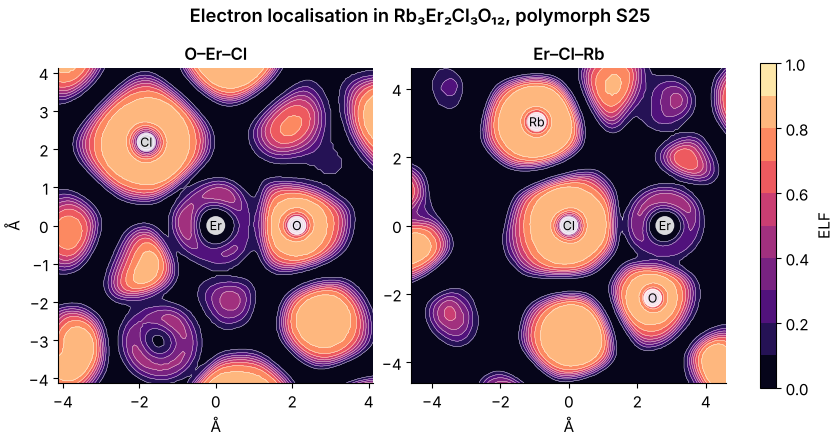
The electron localisation function of the valence electrons in planes through O–Er–Cl and Er–Cl–Rb. Atoms within 0.35 Å of a plane are labelled, and values inside their cores mean nothing. Any specks or ragged edges where the density is low are numerical noise.

VASP averages an electron's electrostatic energy in the smooth density over a small sphere round each nucleus. Between atoms of one element, a lower energy tends to bind the core electrons more tightly. It isn't a core level, which also feels exchange and correlation, and the true shape of the atom's own shells inside its sphere. So calculated core levels can split by more or less. These are VASP's values in eV, with the atoms in order of atomic number.

```
 average (electrostatic) potential at core
       1-123.4289       2-120.8160       3-123.4627       4-127.3474       5-127.3475
       6-120.6135       7-127.4092       8-127.4476       9-127.3494      10-127.2562
      11-127.4612      12-127.3892      13-123.4724      14-120.5892      15-123.4204
      16-127.5354      17-127.5187      18-120.8387      19-127.2563      20-127.2695
      21-127.3834      22-127.4052      23-127.2634      24-127.3506      25-151.0712
      26-151.3389      27-151.1368      28-151.3772      29-151.4787      30-151.5442
      31 -59.2773      32 -58.9247      33 -58.8776      34 -59.3464      35 -59.1457
      36 -58.6706      37 -39.0662      38 -39.0498      39 -38.8394      40 -38.8383
```

| Site | Energy at the core (eV) | Below the element's mean (eV) | Madelung potential of the Bader charges (V) | Of the nominal charges (V) |
| --- | --- | --- | --- | --- |
| Rb1 | -59.277 | +0.24 | -6.61 | +42.79 |
| Rb2 | -58.925 | -0.12 | -6.69 | +125.52 |
| Rb3 | -58.878 | -0.16 | -7.14 | -11.00 |
| Rb4 | -59.346 | +0.31 | -6.47 | +56.53 |
| Rb5 | -59.146 | +0.11 | -6.67 | +1.65 |
| Rb6 | -58.671 | -0.37 | -7.05 | +125.30 |
| Er1 | -39.066 | +0.12 | -18.77 | +63.45 |
| Er2 | -39.050 | +0.10 | -18.76 | +49.69 |
| Er3 | -38.839 | -0.11 | -19.19 | +41.22 |
| Er4 | -38.838 | -0.11 | -19.18 | +67.48 |
| Cl1 | -151.071 | -0.25 | +5.96 | +10.89 |
| Cl2 | -151.339 | +0.01 | +6.07 | -37.83 |
| Cl3 | -151.137 | -0.19 | +6.06 | +26.50 |
| Cl4 | -151.377 | +0.05 | +6.10 | -23.66 |
| Cl5 | -151.479 | +0.15 | +6.52 | +98.17 |
| Cl6 | -151.544 | +0.22 | +6.51 | +97.80 |
| O1 | -123.429 | -2.18 | +7.66 | +87.81 |
| O2 | -120.816 | -4.79 | +15.95 | +130.63 |
| O3 | -123.463 | -2.15 | +8.34 | +113.36 |
| O4 | -127.347 | +1.74 | – | -158.67 |
| O5 | -127.347 | +1.74 | -0.51 | -143.18 |
| O6 | -120.614 | -5.00 | +15.71 | +89.76 |
| O7 | -127.409 | +1.80 | -0.34 | -87.41 |
| O8 | -127.448 | +1.84 | -0.24 | -95.13 |
| O9 | -127.349 | +1.74 | – | -157.01 |
| O10 | -127.256 | +1.65 | -0.73 | -145.35 |
| O11 | -127.461 | +1.85 | -0.36 | -91.25 |
| O12 | -127.389 | +1.78 | -0.55 | -110.81 |
| O13 | -123.472 | -2.14 | +8.37 | +82.49 |
| O14 | -120.589 | -5.02 | +15.70 | +122.00 |
| O15 | -123.420 | -2.19 | +7.59 | +108.01 |
| O16 | -127.535 | +1.93 | +0.42 | -104.67 |
| O17 | -127.519 | +1.91 | -0.80 | -139.28 |
| O18 | -120.839 | -4.77 | +15.96 | +87.09 |
| O19 | -127.256 | +1.65 | -0.58 | -156.32 |
| O20 | -127.269 | +1.66 | -0.56 | -141.22 |
| O21 | -127.383 | +1.77 | -0.44 | -107.56 |
| O22 | -127.405 | +1.80 | -0.36 | -102.03 |
| O23 | -127.263 | +1.65 | -0.61 | -107.17 |
| O24 | -127.351 | +1.74 | -0.55 | -157.59 |

The Madelung potentials are Ewald sums over point charges at the other nuclei. A higher one binds electrons more tightly, but it leaves out the atom's own charge and the shapes of its neighbours, so it need not follow small shifts. Their energy, E = ½ Σ qV, is -4.12 eV per atom with the Bader charges and 52.91 with the nominal ones.

## Elastic constants of Rb3Er2Cl3O12, polymorph S25

The elastic tensor says how hard the crystal is to deform in each way, and so whether it is mechanically stable, how stiff a polycrystal or a film of it would be, and how fast sound travels in it. It is found here by straining the cell a little, relaxing the atoms and reading the stress.

The runs' final points are from VASP's builds patched-r8 and patched-r9.

### The set-up

The calculations are in VASP, with the projector augmented-wave method, plane waves up to 600 eV and r²SCAN+rVV10. The cell has 40 atoms, and its k-mesh is 3×3×1, centred on Γ. There is no spin–orbit coupling. The 4f electrons of Er are frozen in the core, as in the trivalent ion, so any moment of theirs, its coupling to strain and any change of valence are left out. Every distorted cell keeps that mesh and the same Fourier grids, of which the finer is 96×96×300, so that the errors of the grids cancel between cells. VASP calculates one fixed geometry at a time, which is called a point, and a quasi-Newton optimiser outside it moves the atoms between points, with a first guess at the curvatures that it corrects as it goes. The spins are collinear and partly opposed, in an order that isn't the lowest found. The cell's moment is 8.00 μB, and the moments within the atoms' spheres are 0.00, 0.00, 0.00, 0.58, 0.58, 0.00, 0.58, -0.57, -0.58, 0.58, -0.58, 0.58, 0.00, 0.00, 0.00, 0.57, 0.59, 0.00, 0.58, 0.58, 0.57, 0.58, 0.58, -0.58 μB on O.

These settings move the minimum a little, so the cell was relaxed again, from where an earlier relaxation had ended, and then the atoms alone. The points' volumes were 832.71, 818.01, 826.22, 821.42, 809.66, 818.05, 820.72, 822.29, 821.54, 818.96, 819.48, 819.22, 818.94, 819.15, 818.61, 815.85, 817.34, 815.17, 816.04, 815.69, 816.69, 817.95, 816.69, 817.28, 817.28, 817.28, 817.28, 817.28, 817.28, 817.28, 817.28, 817.28, 817.28, 817.28, 817.28, 817.28, 817.28, 817.28, 817.28, 817.28, 817.28, 817.28, 817.28, 817.28, 817.28, 817.28, 817.28, 817.28, 817.28, 817.28, 817.28, 817.28, 817.28, 817.28, 817.28, 817.28, 817.28, 817.28, 817.28, 817.28, 817.28, 817.28, 817.28, 817.28, 817.28 and 817.28 Å³. A soft crystal's stress depends strongly on where its atoms sit, so the limit on forces is 3 meV/Å, or 6 after eight points. A relaxation that never meets its limits ends by calculating its best geometry again. VASP's input for the last of these points was:

```
ENCUT = 600
PREC = Normal
LASPH = True
GGA_COMPAT = False
LMAXMIX = 6
LREAL = False
ISIF = 2
ALGO = Normal
EDIFF = 2e-06
NELM = 55
NELMIN = 14
NBANDS = 178
ISMEAR = 0
SIGMA = 0.03
NGXF = 96
NGYF = 96
NGZF = 300
NGX = 40
NGY = 48
NGZ = 128
AMIX = 0.2
AMIX_MAG = 0.6
BMIX_MAG = 0.3
AMIN = 0.03
ISPIN = 2
MAGMOM = 0.0 0.0 0.0 0.873 0.873 0.0 0.874 -0.865 -0.875 0.877 -0.871 0.87 0.0 0.0 0.0 0.85 0.887 0.0 0.869 0.871 0.865 0.865 0.871 -0.87 0.0 0.0 0.0 0.0 0.0 0.0 0.0 0.0 0.0 0.0 0.0 0.0 0.0 0.0 0.0 0.0
METAGGA = R2SCAN
LUSE_VDW = True
IVDW_NL = 2
BPARAM = 11.95
CPARAM = 0.0093
```

The run was last resumed at point 55, which starts the electrons afresh. There they settled in these cycles, whose columns are the step, the energy in eV, its change, the change of the band energy, the number of evaluations, and the residuals of the orbitals and of the density:

```
DAV:   1     0.475983472293E+04    0.47598E+04   -0.11419E+05  3870   0.170E+03
DAV:   2     0.459561215676E+03   -0.43003E+04   -0.41198E+04  5985   0.807E+02
DAV:   3    -0.437319721695E+03   -0.89688E+03   -0.85022E+03  6690   0.333E+02
DAV:   4    -0.555450245278E+03   -0.11813E+03   -0.11131E+03  7200   0.144E+02
DAV:   5    -0.570157096850E+03   -0.14707E+02   -0.13220E+02  6825   0.411E+01
DAV:   6    -0.574817613153E+03   -0.46605E+01   -0.43887E+01  7200   0.171E+01    0.120E+02
DAV:   7    -0.472053480578E+03    0.10276E+03   -0.18233E+02  6555   0.359E+01    0.712E+01
DAV:   8    -0.474378721938E+03   -0.23252E+01   -0.11499E+02  6375   0.292E+01    0.517E+01
DAV:   9    -0.465213771738E+03    0.91650E+01   -0.11810E+01  6615   0.165E+01    0.371E+01
DAV:  10    -0.466986246016E+03   -0.17725E+01   -0.67988E+00  6480   0.704E+00    0.286E+01
DAV:  11    -0.467171001445E+03   -0.18476E+00   -0.39151E+00  6375   0.817E+00    0.133E+01
DAV:  12    -0.466730440967E+03    0.44056E+00   -0.91021E-01  6750   0.382E+00    0.754E+00
DAV:  13    -0.467191360580E+03   -0.46092E+00   -0.61134E-01  5880   0.385E+00    0.397E+00
DAV:  14    -0.467086700573E+03    0.10466E+00   -0.23172E-01  6810   0.198E+00    0.379E+00
DAV:  15    -0.467007448346E+03    0.79252E-01   -0.10560E-01  6465   0.170E+00    0.191E+00
DAV:  16    -0.466984348015E+03    0.23100E-01   -0.29643E-02  6900   0.806E-01    0.205E+00
DAV:  17    -0.466915761223E+03    0.68587E-01   -0.26306E-02  6120   0.112E+00    0.227E+00
DAV:  18    -0.466887178352E+03    0.28583E-01   -0.26288E-02  6855   0.735E-01    0.203E+00
DAV:  19    -0.466873532517E+03    0.13646E-01   -0.81922E-03  6420   0.392E-01    0.791E-01
DAV:  20    -0.466843995842E+03    0.29537E-01   -0.10521E-02  6285   0.694E-01    0.162E+00
DAV:  21    -0.466823848704E+03    0.20147E-01   -0.15155E-02  6210   0.657E-01    0.342E-01
DAV:  22    -0.466805513130E+03    0.18336E-01   -0.20036E-02  6375   0.911E-01    0.186E+00
DAV:  23    -0.466806067187E+03   -0.55406E-03   -0.13659E-02  6450   0.429E-01    0.231E-01
DAV:  24    -0.466803950197E+03    0.21170E-02   -0.24057E-03  6540   0.307E-01    0.135E+00
DAV:  25    -0.466801741101E+03    0.22091E-02   -0.24804E-03  6420   0.315E-01    0.917E-01
DAV:  26    -0.466800867472E+03    0.87363E-03   -0.25512E-03  6765   0.269E-01    0.185E-01
DAV:  27    -0.466800900000E+03   -0.32528E-04   -0.53980E-04  5790   0.970E-02    0.118E-01
DAV:  28    -0.466800661194E+03    0.23881E-03   -0.55174E-04  6555   0.129E-01    0.812E-01
DAV:  29    -0.466800592557E+03    0.68637E-04   -0.31582E-04  5985   0.837E-02    0.262E-01
DAV:  30    -0.466800585602E+03    0.69541E-05   -0.21166E-04  6615   0.446E-02    0.349E-01
DAV:  31    -0.466800586017E+03   -0.41480E-06   -0.30082E-05  4500   0.182E-02    0.330E-01
DAV:  32    -0.466800612947E+03   -0.26930E-04   -0.61705E-05  5145   0.257E-02    0.692E-01
DAV:  33    -0.466800585171E+03    0.27776E-04   -0.27934E-05  4275   0.254E-02    0.494E-01
DAV:  34    -0.466800556609E+03    0.28562E-04   -0.16936E-04  6585   0.529E-02    0.162E-01
DAV:  35    -0.466800560755E+03   -0.41465E-05   -0.37353E-05  5625   0.273E-02    0.829E-02
DAV:  36    -0.466800560949E+03   -0.19409E-06   -0.93924E-06  3585   0.121E-02
```

For each point the next listing has VASP's last cycle, its energy in eV and its stress, and then the largest force. The stress is in kbar, in the order xx, yy, zz, xy, yz, zx, and is positive in compression. Below, stresses are multiplied by −0.1, to be in GPa and positive in tension, and are put in the order xx, yy, zz, yz, xz, xy.

```
point 1
DAV:  27    -0.466752893740E+03   -0.13732E-05   -0.18165E-05  5448   0.174E-02
   1 F= -.46675289E+03 E0= -.46675289E+03  d E =-.637713E-13  mag=     8.0002
  in kB      -2.92906    -2.49565    -1.97253     0.22648     0.08839     0.11364
  largest force 65.3 meV/Å
point 2
DAV:  36    -0.466750862620E+03    0.69943E-06   -0.51308E-06  3160   0.155E-02
   1 F= -.46675086E+03 E0= -.46675086E+03  d E =-.670174E-14  mag=     8.0000
  in kB      -0.10756     0.37319     0.50789     0.25873     0.15217     0.09140
  largest force 65.9 meV/Å
point 3
DAV:  24    -0.466761402196E+03   -0.25998E-06   -0.46844E-06  3480   0.145E-02
   1 F= -.46676140E+03 E0= -.46676140E+03  d E =-.553270E-16  mag=     8.0000
  in kB      -1.18584    -1.22685    -1.16145     0.06559     0.05410     0.00301
  largest force 53.1 meV/Å
point 4
DAV:  21    -0.466764887455E+03   -0.15471E-05   -0.83703E-06  3296   0.124E-02
   1 F= -.46676489E+03 E0= -.46676489E+03  d E =-.406693E-14  mag=     8.0000
  in kB       0.21694    -0.04939    -0.03790     0.10004    -0.09249     0.05737
  largest force 115.9 meV/Å
point 5
DAV:  31    -0.466745908946E+03   -0.14153E-05   -0.29667E-06  3128   0.129E-02
   1 F= -.46674591E+03 E0= -.46674591E+03  d E =-.116231E-10  mag=     7.9999
  in kB       1.09622    -0.53940    -0.39463     0.55860    -0.53499     0.22303
  largest force 611.1 meV/Å
point 6
DAV:  26    -0.466767024372E+03   -0.51296E-08   -0.27855E-06  2944   0.152E-02
   1 F= -.46676702E+03 E0= -.46676702E+03  d E =-.442236E-15  mag=     8.0000
  in kB      -0.25930    -0.54191    -1.00820     0.13008    -0.02423    -0.01624
  largest force 79.1 meV/Å
point 7
DAV:  16    -0.466769162824E+03    0.17447E-05   -0.16093E-05  5248   0.170E-02
   1 F= -.46676916E+03 E0= -.46676916E+03  d E =-.197959E-15  mag=     8.0000
  in kB      -1.14266    -1.61928    -1.41995     0.26762    -0.17313     0.10131
  largest force 131.2 meV/Å
point 8
DAV:  13    -0.466771195467E+03   -0.19294E-05   -0.45604E-06  3712   0.126E-02
   1 F= -.46677120E+03 E0= -.46677120E+03  d E =-.211153E-14  mag=     8.0000
  in kB      -1.56052    -1.78828    -1.40962     0.21919    -0.12242     0.09039
  largest force 100.1 meV/Å
point 9
DAV:  13    -0.466772880996E+03   -0.53979E-06   -0.60156E-06  4144   0.135E-02
   1 F= -.46677288E+03 E0= -.46677288E+03  d E =-.122577E-11  mag=     8.0000
  in kB      -1.74133    -1.77830    -1.30573     0.20597    -0.09735     0.14243
  largest force 107.1 meV/Å
point 10
DAV:  19    -0.466767647375E+03    0.11505E-05   -0.27475E-06  3160   0.133E-02
   1 F= -.46676765E+03 E0= -.46676765E+03  d E =-.715322E-14  mag=     8.0000
  in kB      -2.07114    -3.29614    -1.38553     0.97106    -0.44780     0.31460
  largest force 459.8 meV/Å
point 11
DAV:  13    -0.466773536643E+03   -0.17079E-05   -0.11334E-05  4944   0.198E-02
   1 F= -.46677354E+03 E0= -.46677354E+03  d E =-.297280E-15  mag=     8.0000
  in kB      -1.23746    -0.60217    -0.85418    -0.10785     0.00923    -0.01474
  largest force 178.5 meV/Å
point 12
DAV:  14    -0.466775395249E+03   -0.18104E-06   -0.52085E-06  3416   0.155E-02
   1 F= -.46677540E+03 E0= -.46677540E+03  d E =-.188949E-15  mag=     8.0000
  in kB      -1.47203    -1.91943    -1.51518     0.32635    -0.09344     0.06295
  largest force 165.1 meV/Å
point 13
DAV:  12    -0.466776622878E+03   -0.11217E-05   -0.90615E-06  4056   0.158E-02
   1 F= -.46677662E+03 E0= -.46677662E+03  d E =-.524521E-16  mag=     8.0000
  in kB      -1.59181    -2.63419    -1.70692     0.52118    -0.17960     0.09000
  largest force 268.1 meV/Å
point 14
DAV:  11    -0.466778122249E+03   -0.18055E-05   -0.99698E-06  4696   0.164E-02
   1 F= -.46677812E+03 E0= -.46677812E+03  d E =-.269251E-16  mag=     8.0000
  in kB      -1.36512    -1.59441    -1.24564     0.10613     0.01893    -0.04123
  largest force 70.8 meV/Å
point 15
DAV:  13    -0.466779354651E+03   -0.90496E-06   -0.10869E-05  4272   0.158E-02
   1 F= -.46677935E+03 E0= -.46677935E+03  d E =-.276069E-16  mag=     8.0000
  in kB      -1.40217    -1.32660    -1.45028     0.04791    -0.06594     0.03323
  largest force 81.7 meV/Å
point 16
DAV:  16    -0.466770164679E+03   -0.88319E-06   -0.12196E-05  4912   0.182E-02
   1 F= -.46677016E+03 E0= -.46677016E+03  d E =-.439144E-13  mag=     8.0000
  in kB      -2.19253    -5.28017    -3.04792     1.58665    -1.37120     0.87789
  largest force 921.1 meV/Å
point 17
DAV:  16    -0.466780830471E+03    0.16401E-05   -0.44698E-06  3336   0.160E-02
   1 F= -.46678083E+03 E0= -.46678083E+03  d E =-.135037E-17  mag=     8.0000
  in kB      -1.05202    -0.70401    -0.95243    -0.03894    -0.06039    -0.01928
  largest force 186.8 meV/Å
point 18
DAV:  16    -0.466780869682E+03   -0.37281E-06   -0.87083E-06  4048   0.151E-02
   1 F= -.46678087E+03 E0= -.46678087E+03  d E =-.244593E-11  mag=     8.0000
  in kB      -1.23993    -3.09399    -1.75160     0.97860    -0.59059     0.40732
  largest force 575.4 meV/Å
point 19
DAV:  16    -0.466783828593E+03   -0.11354E-05   -0.24150E-06  3104   0.126E-02
   1 F= -.46678383E+03 E0= -.46678383E+03  d E =-.109254E-17  mag=     8.0000
  in kB      -0.86093    -0.39976    -1.23389    -0.01596     0.02257     0.12635
  largest force 204.0 meV/Å
point 20
DAV:  16    -0.466782508323E+03    0.18370E-05   -0.39236E-06  3576   0.134E-02
   1 F= -.46678251E+03 E0= -.46678251E+03  d E =-.196842E-13  mag=     8.0000
  in kB      -1.37878    -3.66464    -2.35349     0.86208    -0.80633     0.64245
  largest force 611.1 meV/Å
point 21
DAV:  13    -0.466785600959E+03    0.40257E-06   -0.10430E-05  4184   0.173E-02
   1 F= -.46678560E+03 E0= -.46678560E+03  d E =-.402440E-19  mag=     8.0000
  in kB      -1.04794    -1.49307    -0.83993     0.17205    -0.06021    -0.08107
  largest force 197.3 meV/Å
point 22
DAV:  15    -0.466766391381E+03    0.25912E-06   -0.17490E-05  4816   0.239E-02
   1 F= -.46676639E+03 E0= -.46676639E+03  d E =-.656174E-13  mag=     8.0000
  in kB      -2.70123    -7.56627    -3.80015     1.58902    -1.83081     0.91772
  largest force 1416.1 meV/Å
point 23
DAV:  28    -0.466785618121E+03    0.11978E-05   -0.41557E-06  3552   0.138E-02
   1 F= -.46678562E+03 E0= -.46678562E+03  d E =-.154918E-15  mag=     8.0000
  in kB      -1.07406    -1.51146    -0.88138     0.16995    -0.06167    -0.08595
  largest force 197.7 meV/Å
point 24
DAV:  13    -0.466786646264E+03    0.14142E-05   -0.16399E-06  2960   0.126E-02
   1 F= -.46678665E+03 E0= -.46678665E+03  d E =-.159443E-18  mag=     8.0000
  in kB      -1.18832    -1.20017    -1.13914     0.05649    -0.03345     0.02151
  largest force 18.8 meV/Å
point 25
DAV:   5    -0.466786637604E+03    0.28175E-06   -0.12852E-06  2808   0.120E-02
   1 F= -.46678664E+03 E0= -.46678664E+03  d E =-.674491E-11  mag=     8.0000
  in kB      -1.20088    -1.21540    -1.16810     0.05567    -0.03266     0.02200
  largest force 18.6 meV/Å
point 26
DAV:  12    -0.466786993551E+03    0.18862E-05   -0.12613E-05  4432   0.160E-02
   1 F= -.46678699E+03 E0= -.46678699E+03  d E =-.351949E-14  mag=     8.0000
  in kB      -1.23401    -1.22429    -1.33430     0.08609    -0.11426     0.02820
  largest force 33.1 meV/Å
point 27
DAV:  16    -0.466781226248E+03    0.27676E-06   -0.10702E-05  4240   0.167E-02
   1 F= -.46678123E+03 E0= -.46678123E+03  d E =-.193339E-18  mag=     8.0000
  in kB      -1.60645    -1.60545    -2.44300     0.31500    -0.53251     0.14907
  largest force 183.7 meV/Å
point 28
DAV:  15    -0.466788155472E+03    0.19004E-06   -0.17174E-05  4584   0.191E-02
   1 F= -.46678816E+03 E0= -.46678816E+03  d E =-.269333E-17  mag=     8.0000
  in kB      -1.35486    -1.28003    -1.71420     0.10404    -0.17249     0.07882
  largest force 61.2 meV/Å
point 29
DAV:  14    -0.466789657651E+03    0.12031E-06   -0.23442E-06  3112   0.116E-02
   1 F= -.46678966E+03 E0= -.46678966E+03  d E =-.157176E-15  mag=     8.0000
  in kB      -1.54080    -1.48405    -2.17681     0.19420    -0.22637     0.23101
  largest force 199.7 meV/Å
point 30
DAV:  14    -0.466790894589E+03   -0.14720E-05   -0.73392E-06  3816   0.130E-02
   1 F= -.46679089E+03 E0= -.46679089E+03  d E =-.349968E-14  mag=     8.0000
  in kB      -1.86703    -2.03628    -2.88082     0.31933    -0.24034     0.50727
  largest force 411.7 meV/Å
point 31
DAV:  14    -0.466792963895E+03    0.18444E-06   -0.18717E-06  2704   0.148E-02
   1 F= -.46679296E+03 E0= -.46679296E+03  d E =-.343540E-17  mag=     8.0000
  in kB      -1.50533    -1.37647    -1.80680     0.15118    -0.11013     0.18304
  largest force 54.6 meV/Å
point 32
DAV:  14    -0.466794293801E+03    0.73570E-06   -0.36984E-06  3296   0.145E-02
   1 F= -.46679429E+03 E0= -.46679429E+03  d E =-.287856E-17  mag=     8.0000
  in kB      -1.48876    -1.24118    -1.94947     0.10719    -0.05880     0.26465
  largest force 58.7 meV/Å
point 33
DAV:  14    -0.466795223324E+03    0.50176E-06   -0.10064E-05  4096   0.164E-02
   1 F= -.46679522E+03 E0= -.46679522E+03  d E =-.280106E-18  mag=     8.0000
  in kB      -1.66580    -1.42276    -2.55439     0.08545    -0.13091     0.41214
  largest force 255.2 meV/Å
point 34
DAV:  14    -0.466796691227E+03   -0.65582E-07   -0.18183E-06  3008   0.119E-02
   1 F= -.46679669E+03 E0= -.46679669E+03  d E =-.428059E-19  mag=     8.0000
  in kB      -1.82777    -1.86334    -2.55194     0.13131    -0.17111     0.33982
  largest force 182.9 meV/Å
point 35
DAV:  15    -0.466795262368E+03   -0.12434E-06   -0.19272E-05  5096   0.197E-02
   1 F= -.46679526E+03 E0= -.46679526E+03  d E =-.716165E-19  mag=     8.0000
  in kB      -2.34149    -1.95124    -2.74479     0.14406    -0.06530     0.15034
  largest force 235.3 meV/Å
point 36
DAV:  15    -0.466793737736E+03    0.54860E-06   -0.73280E-06  3616   0.155E-02
   1 F= -.46679374E+03 E0= -.46679374E+03  d E =-.794632E-16  mag=     8.0000
  in kB      -0.95969    -0.02048    -0.64145    -0.10923    -0.16336    -0.43245
  largest force 604.7 meV/Å
point 37
DAV:  14    -0.466797947040E+03    0.84994E-06   -0.10966E-05  4512   0.168E-02
   1 F= -.46679795E+03 E0= -.46679795E+03  d E =-.158201E-18  mag=     8.0000
  in kB      -1.65219    -1.17854    -2.20073     0.04226    -0.11586     0.20088
  largest force 34.3 meV/Å
point 38
DAV:  14    -0.466798471435E+03   -0.14937E-06   -0.94275E-07  2448   0.981E-03
   1 F= -.46679847E+03 E0= -.46679847E+03  d E =-.110610E-13  mag=     8.0000
  in kB      -1.50211    -1.14864    -1.99360     0.05963    -0.17789     0.13489
  largest force 35.0 meV/Å
point 39
DAV:  14    -0.466798958842E+03    0.58489E-06   -0.15956E-05  4928   0.203E-02
   1 F= -.46679896E+03 E0= -.46679896E+03  d E =-.287282E-18  mag=     8.0000
  in kB      -1.66359    -1.43714    -2.21110     0.09667    -0.19942     0.19631
  largest force 62.6 meV/Å
point 40
DAV:  14    -0.466799020377E+03   -0.70828E-07   -0.98249E-07  2856   0.105E-02
   1 F= -.46679902E+03 E0= -.46679902E+03  d E =-.185471E-19  mag=     8.0000
  in kB      -1.92461    -1.71341    -2.57274     0.10203    -0.14586     0.29181
  largest force 125.8 meV/Å
point 41
DAV:  14    -0.466799428142E+03    0.46621E-07   -0.12332E-06  2616   0.103E-02
   1 F= -.46679943E+03 E0= -.46679943E+03  d E =-.548895E-20  mag=     8.0000
  in kB      -1.83892    -1.27599    -2.32464     0.02805    -0.10139     0.14889
  largest force 50.7 meV/Å
point 42
DAV:  14    -0.466799583221E+03   -0.57677E-07   -0.74956E-07  2608   0.827E-03
   1 F= -.46679958E+03 E0= -.46679958E+03  d E =-.144274E-17  mag=     8.0000
  in kB      -1.56522    -1.32173    -2.15241     0.05036    -0.23821     0.16927
  largest force 61.9 meV/Å
point 43
DAV:  14    -0.466799577134E+03   -0.22686E-07   -0.32845E-07  2320   0.615E-03
   1 F= -.46679958E+03 E0= -.46679958E+03  d E =-.412925E-17  mag=     8.0000
  in kB      -1.56886    -1.32471    -2.16300     0.04808    -0.24023     0.16866
  largest force 55.6 meV/Å
point 44
DAV:  14    -0.466799576551E+03    0.20897E-06   -0.73694E-07  2550   0.772E-03
   1 F= -.46679958E+03 E0= -.46679958E+03  d E =-.136517E-20  mag=     8.0000
  in kB      -1.56495    -1.32307    -2.16290     0.04872    -0.24071     0.16863
  largest force 56.1 meV/Å
point 45
DAV:  14    -0.466799716688E+03   -0.41287E-07   -0.22979E-07  2250   0.471E-03
   1 F= -.46679972E+03 E0= -.46679972E+03  d E =-.319681E-21  mag=     8.0000
  in kB      -1.65589    -1.22289    -2.24143     0.03216    -0.13429     0.16772
  largest force 7.3 meV/Å
point 46
DAV:  14    -0.466799768423E+03   -0.10521E-07   -0.20525E-07  2250   0.460E-03
   1 F= -.46679977E+03 E0= -.46679977E+03  d E =-.135337E-19  mag=     8.0000
  in kB      -1.71735    -1.20678    -2.29340     0.02099    -0.08451     0.17707
  largest force 19.4 meV/Å
point 47
DAV:  14    -0.466799852289E+03   -0.51732E-08   -0.32175E-07  2250   0.574E-03
   1 F= -.46679985E+03 E0= -.46679985E+03  d E =-.856231E-19  mag=     8.0000
  in kB      -1.76796    -1.20644    -2.32213     0.01710    -0.03959     0.18456
  largest force 40.1 meV/Å
point 48
DAV:  14    -0.466799952808E+03    0.17553E-07   -0.39516E-07  2295   0.618E-03
   1 F= -.46679995E+03 E0= -.46679995E+03  d E =-.332956E-18  mag=     8.0000
  in kB      -1.76910    -1.23422    -2.23493     0.04260    -0.06238     0.18085
  largest force 31.2 meV/Å
point 49
DAV:  14    -0.466800090944E+03    0.23956E-07   -0.32855E-07  2250   0.576E-03
   1 F= -.46680009E+03 E0= -.46680009E+03  d E =-.880603E-18  mag=     8.0000
  in kB      -1.67786    -1.25912    -2.15585     0.05954    -0.16465     0.18200
  largest force 13.6 meV/Å
point 50
DAV:  14    -0.466800206539E+03    0.14901E-06   -0.51478E-07  2610   0.716E-03
   1 F= -.46680021E+03 E0= -.46680021E+03  d E =-.473436E-17  mag=     8.0000
  in kB      -1.62640    -1.30372    -2.24548     0.06774    -0.20441     0.16752
  largest force 37.1 meV/Å
point 51
DAV:  14    -0.466800304105E+03   -0.87311E-08   -0.22491E-07  2250   0.501E-03
   1 F= -.46680030E+03 E0= -.46680030E+03  d E =-.417785E-17  mag=     8.0000
  in kB      -1.68993    -1.26559    -2.32313     0.04320    -0.12767     0.16010
  largest force 14.0 meV/Å
point 52
DAV:  14    -0.466800425914E+03    0.36380E-09   -0.34461E-07  2265   0.561E-03
   1 F= -.46680043E+03 E0= -.46680043E+03  d E =-.446926E-17  mag=     8.0000
  in kB      -1.80850    -1.28026    -2.46399     0.04782    -0.06672     0.18030
  largest force 40.3 meV/Å
point 53
DAV:  14    -0.466800562351E+03   -0.37089E-07   -0.37749E-07  2340   0.561E-03
   1 F= -.46680056E+03 E0= -.46680056E+03  d E =-.300631E-17  mag=     8.0000
  in kB      -1.90588    -1.32862    -2.57023     0.06499    -0.02160     0.18524
  largest force 70.8 meV/Å
point 54
DAV:  14    -0.466800562502E+03    0.19936E-08   -0.86404E-08  2250   0.301E-03
   1 F= -.46680056E+03 E0= -.46680056E+03  d E =-.290265E-17  mag=     8.0000
  in kB      -1.90760    -1.33035    -2.56999     0.06500    -0.02089     0.18489
  largest force 70.1 meV/Å
point 55
DAV:  36    -0.466800560949E+03   -0.19409E-06   -0.93924E-06  3585   0.121E-02
   1 F= -.46680056E+03 E0= -.46680056E+03  d E =-.131295E-21  mag=     7.9999
  in kB      -1.92088    -1.34237    -2.59301     0.06323    -0.02132     0.18686
  largest force 68.9 meV/Å
point 56
DAV:  14    -0.466800652042E+03    0.28639E-06   -0.79714E-07  2730   0.815E-03
   1 F= -.46680065E+03 E0= -.46680065E+03  d E =-.342203E-18  mag=     8.0000
  in kB      -1.71442    -1.22668    -2.32645     0.03567    -0.08664     0.16437
  largest force 8.7 meV/Å
point 57
DAV:  14    -0.466800606869E+03   -0.42794E-07   -0.13215E-06  2445   0.820E-03
   1 F= -.46680061E+03 E0= -.46680061E+03  d E =-.786642E-17  mag=     8.0000
  in kB      -1.57032    -1.19936    -2.23721     0.03765    -0.11595     0.14863
  largest force 43.3 meV/Å
point 58
DAV:  14    -0.466800698919E+03   -0.20700E-07   -0.49237E-07  2250   0.620E-03
   1 F= -.46680070E+03 E0= -.46680070E+03  d E =-.679699E-17  mag=     8.0000
  in kB      -1.66602    -1.24814    -2.35616     0.04236    -0.08845     0.15857
  largest force 12.7 meV/Å
point 59
DAV:  14    -0.466800714081E+03   -0.33688E-08   -0.15734E-07  2250   0.414E-03
   1 F= -.46680071E+03 E0= -.46680071E+03  d E =-.934902E-17  mag=     8.0000
  in kB      -1.74473    -1.29727    -2.40260     0.04651    -0.06969     0.17426
  largest force 10.5 meV/Å
point 60
DAV:  22    -0.466768181506E+03    0.48220E-06   -0.13708E-05  5370   0.171E-02
   1 F= -.46676818E+03 E0= -.46676818E+03  d E =-.969698E-11  mag=     8.0000
  in kB      -4.31224    -3.07481    -4.21865     0.28450     0.34591     0.70391
  largest force 696.3 meV/Å
point 61
DAV:  17    -0.466800682325E+03   -0.64286E-06   -0.68931E-06  3975   0.116E-02
   1 F= -.46680068E+03 E0= -.46680068E+03  d E =-.371924E-16  mag=     8.0000
  in kB      -1.74720    -1.28224    -2.39155     0.04657    -0.05821     0.17638
  largest force 24.3 meV/Å
point 62
DAV:  14    -0.466796466630E+03    0.45480E-06   -0.94429E-06  4845   0.112E-02
   1 F= -.46679647E+03 E0= -.46679647E+03  d E =-.417214E-15  mag=     8.0000
  in kB      -2.35449    -1.68441    -2.88623     0.10000    -0.07545     0.17577
  largest force 152.4 meV/Å
point 63
DAV:  14    -0.466800570961E+03   -0.80565E-06   -0.64732E-06  4260   0.110E-02
   1 F= -.46680057E+03 E0= -.46680057E+03  d E =-.480041E-16  mag=     8.0000
  in kB      -1.84454    -1.34254    -2.48392     0.04289    -0.06374     0.15257
  largest force 30.4 meV/Å
point 64
DAV:  14    -0.466800705173E+03   -0.36951E-07   -0.50439E-07  2250   0.688E-03
   1 F= -.46680071E+03 E0= -.46680071E+03  d E =-.236825E-16  mag=     8.0000
  in kB      -1.79165    -1.31994    -2.43258     0.04402    -0.07449     0.16277
  largest force 18.6 meV/Å
point 65
DAV:  14    -0.466800651610E+03   -0.13496E-06   -0.17832E-06  2970   0.835E-03
   1 F= -.46680065E+03 E0= -.46680065E+03  d E =-.926004E-17  mag=     8.0000
  in kB      -1.71383    -1.22612    -2.33200     0.03545    -0.08667     0.16530
  largest force 8.8 meV/Å
point 66
DAV:  14    -0.466800651948E+03   -0.99826E-08   -0.59390E-08  2235   0.258E-03
   1 F= -.46680065E+03 E0= -.46680065E+03  d E =-.964617E-17  mag=     8.0000
  in kB      -1.71364    -1.22639    -2.33164     0.03582    -0.08697     0.16449
  largest force 8.7 meV/Å
```

The last point's cell, and its atoms' positions in Å and forces in eV/Å, follow. The atoms are in the order 24 O, 6 Cl, 6 Rb and 4 Er.

```
  volume of cell :      817.28
      direct lattice vectors                 reciprocal lattice vectors
     6.336497300  0.009347200 -0.039897300     0.157751508 -0.025200013 -0.016130047
     1.045036100  6.517940400  0.037435700    -0.000288553  0.153525592 -0.009859846
     2.226953200  1.275002000 19.787615200     0.000318617 -0.000341261  0.050522792

 POSITION                                       TOTAL-FORCE (eV/Angst)
 -----------------------------------------------------------------------------------
      2.57130      3.90413      0.06935         0.000410      0.000296      0.000305
      4.90556      3.11739      1.67128         0.000125     -0.000066      0.002144
      2.17560      4.55189      1.37533        -0.000002      0.000250      0.000922
      7.94154      2.88136     12.99839        -0.001344      0.002254     -0.000803
      7.50409      2.83562     14.12465         0.000149     -0.002154      0.002829
      8.22276      5.85714     19.53093        -0.000208     -0.000108     -0.000207
      1.32480      1.48945      9.84073        -0.000734     -0.001697     -0.000148
      5.59164      4.94235     10.09105         0.001104     -0.000461     -0.000357
      5.51701      4.83836     13.14258        -0.007795      0.000711     -0.001572
      5.08029      0.94551     11.28664        -0.001543      0.000001      0.001475
      5.90488      3.89344      9.57860        -0.000981      0.001580     -0.000511
      4.29204      2.41339     14.50129         0.000547      0.000108      0.001230
      4.62755      1.47683     19.57024         0.000435     -0.000392     -0.001621
      4.91095      0.18101      1.36538         0.000189     -0.000300      0.002056
      2.00880      0.85312      1.08725        -0.000341      0.000590      0.001881
      7.98778      5.81577     14.38333         0.000982      0.002757     -0.002356
      8.21559      6.54292     13.44674        -0.001575     -0.004331      0.001713
      8.24300      2.92051     19.22754         0.000058      0.000515      0.000218
      5.02991      2.11601     11.57981        -0.000608      0.000697     -0.002122
      2.06249      5.08338     10.92109         0.001399     -0.001341     -0.001576
      4.44558      1.22647     14.33315        -0.000828     -0.001384     -0.003182
      2.42053      1.04669     10.09303        -0.001085      0.002210     -0.002013
      2.43695      4.37900     10.01252         0.000729      0.000472     -0.000403
      4.33069      5.05933     13.09740         0.008258     -0.000844      0.002573
      3.81829      2.57011      7.29085        -0.000176     -0.000191      0.000384
      3.47218      7.14952     16.92343         0.001365     -0.001550     -0.001148
      7.44348      6.01286      6.94802        -0.001005      0.000058      0.001131
      5.77132      3.59177     17.25754        -0.001217      0.001537     -0.000985
      4.37952      5.35863      4.07482         0.000485      0.000092      0.003699
      1.04071      2.44254      3.69567         0.000114     -0.000391      0.005038
      4.26257      5.83483      7.29252         0.001240     -0.000581     -0.002063
      7.58954      5.79334      3.69604        -0.000228      0.000200     -0.000260
      2.64492      3.93732     16.91535        -0.000270     -0.000261      0.000219
      7.00686      2.74278      6.88064         0.000863      0.000478      0.000529
      6.60478      6.75858     17.26304         0.000560      0.000589     -0.000148
      4.15941      2.03564      4.01480         0.000517      0.000289      0.001751
      6.89573      2.90883      0.90161        -0.000224     -0.000183     -0.003089
      4.01854      1.85760      0.20512         0.000073     -0.000089     -0.001532
      3.39656      7.36279     19.72959         0.000483      0.000303     -0.001378
      4.45232      5.18098      1.25065         0.000079      0.000336     -0.002622
 -----------------------------------------------------------------------------------
    total drift:                               -0.002969     -0.001351     -0.003481
```

This is the unstrained structure of polymorph S25. Reduced by its symmetry, with the conventional cell in Å and degrees and one atom of each site, it is:

```
P1; a 6.337, b 6.601, c 19.953, α 85.0, β 83.9, γ 80.8
Rb 0.408 0.823 0.368
Rb 0.992 0.851 0.187
Rb 0.045 0.437 0.854
Rb 0.925 0.351 0.349
Rb 0.593 0.865 0.872
Rb 0.540 0.272 0.203
Er 0.000 0.436 0.047
Er 0.584 0.282 0.011
Er 0.032 0.935 0.995
Er 0.552 0.782 0.063
Cl 0.420 0.322 0.369
Cl 0.095 0.930 0.854
Cl 0.911 0.852 0.351
Cl 0.542 0.380 0.873
Cl 0.490 0.781 0.205
Cl 0.043 0.338 0.186
O 0.306 0.598 0.003
O 0.668 0.461 0.085
O 0.206 0.685 0.069
O 0.971 0.312 0.658
O 0.884 0.294 0.715
O 0.835 0.704 0.987
O 0.013 0.131 0.497
O 0.595 0.658 0.510
O 0.536 0.612 0.664
O 0.596 0.032 0.572
O 0.679 0.502 0.484
O 0.382 0.226 0.733
O 0.377 0.032 0.990
O 0.748 0.013 0.070
O 0.278 0.120 0.055
O 0.882 0.749 0.727
O 0.914 0.870 0.680
O 0.917 0.256 0.973
O 0.553 0.209 0.586
O 0.021 0.672 0.551
O 0.439 0.046 0.725
O 0.193 0.060 0.510
O 0.113 0.573 0.505
O 0.344 0.646 0.661
Rb has 1 to 4 O at 2.67–3.58 Å; Er has 6 O at 2.12–2.57 Å; O–O contacts of 1.21–1.51 Å.
```

Tensors and directions refer to the Cartesian frame of the conventional cell's vectors. In it the conventional cell's vectors, in Å, are:

```
a = 6.3365 0.0093 -0.0399
b = 1.0450 6.5179 0.0374
c = 2.2270 1.2750 19.7876
```

### The strained cells

Hooke's law in Voigt's notation is σ = C ε, where the indices 1 to 6 stand for xx, yy, zz, yz, xz and xy, and a shear is the engineering strain, twice the tensor's entry. The symmetry of this cell leaves 21 independent constants. Each strain gives six stresses, and 6 strains fix them all. Each is taken with both signs, and half the difference of the two stresses is used, which cancels the stress at rest and the term of second order. In each run the first point has the atoms carried along by the strain, and the later ones relax them at a fixed cell.

Strain 1 is ε₁ = 1%.

```
point 1
DAV:  28    -0.466766570213E+03   -0.19652E-05   -0.19830E-05  5456   0.187E-02
   1 F= -.46676657E+03 E0= -.46676657E+03  d E =-.411471E-15  mag=     8.0004
  in kB     -14.68130    -4.26159    -4.77610     0.86592     0.03793    -0.31955
  largest force 858.2 meV/Å
point 2
DAV:  16    -0.466781439005E+03   -0.78553E-06   -0.27586E-06  3224   0.117E-02
   1 F= -.46678144E+03 E0= -.46678144E+03  d E =-.157127E-23  mag=     8.0000
  in kB      -8.83750    -2.18287    -2.65694     0.33361    -0.26609     0.05332
  largest force 69.1 meV/Å
point 3
DAV:  15    -0.466780047062E+03    0.56089E-06   -0.16096E-05  3840   0.180E-02
   1 F= -.46678005E+03 E0= -.46678005E+03  d E =-.944866E-15  mag=     8.0000
  in kB      -8.37013    -1.98084    -2.75127     0.17101    -0.20757    -0.13651
  largest force 89.2 meV/Å
point 4
DAV:  18    -0.466781434422E+03    0.98339E-06   -0.18903E-05  4464   0.187E-02
   1 F= -.46678143E+03 E0= -.46678143E+03  d E =-.358244E-13  mag=     8.0000
  in kB      -8.77513    -2.19758    -2.79614     0.23079    -0.20809     0.01317
  largest force 20.0 meV/Å
point 5
DAV:  15    -0.466781381015E+03   -0.63286E-06   -0.42145E-06  2936   0.131E-02
   1 F= -.46678138E+03 E0= -.46678138E+03  d E =-.154687E-12  mag=     8.0000
  in kB      -8.73899    -2.22520    -2.88240     0.19825    -0.21156    -0.06043
  largest force 25.4 meV/Å
point 6
DAV:  14    -0.466781551272E+03   -0.36809E-07   -0.16139E-06  2552   0.127E-02
   1 F= -.46678155E+03 E0= -.46678155E+03  d E =-.163164E-12  mag=     8.0000
  in kB      -8.78276    -2.25888    -2.93435     0.21346    -0.21846    -0.04890
  largest force 11.1 meV/Å
point 7
DAV:  15    -0.466781764047E+03   -0.54154E-06   -0.14606E-05  4224   0.210E-02
   1 F= -.46678176E+03 E0= -.46678176E+03  d E =-.632459E-13  mag=     8.0000
  in kB      -8.82503    -2.29763    -2.93760     0.22673    -0.19701     0.01724
  largest force 65.5 meV/Å
point 8
DAV:  14    -0.466781652281E+03    0.29149E-06   -0.57373E-06  3360   0.122E-02
   1 F= -.46678165E+03 E0= -.46678165E+03  d E =-.184730E-12  mag=     8.0000
  in kB      -8.79321    -2.24934    -2.83289     0.22978    -0.23755    -0.03963
  largest force 7.6 meV/Å
point 9
DAV:  40    -0.466781655298E+03    0.11554E-05   -0.12902E-06  3030   0.932E-03
   1 F= -.46678166E+03 E0= -.46678166E+03  d E =-.467575E-14  mag=     7.9998
  in kB      -8.77717    -2.22778    -2.80359     0.22912    -0.23635    -0.04389
  largest force 8.4 meV/Å
point 10
DAV:  14    -0.466781956973E+03    0.18691E-06   -0.45584E-06  3675   0.100E-02
   1 F= -.46678196E+03 E0= -.46678196E+03  d E =-.263617E-12  mag=     8.0000
  in kB      -8.60611    -2.21327    -2.61249     0.21794    -0.22420     0.07286
  largest force 6.1 meV/Å
point 11
DAV:  18    -0.466774297172E+03   -0.77172E-06   -0.88569E-06  4125   0.111E-02
   1 F= -.46677430E+03 E0= -.46677430E+03  d E =-.153212E-12  mag=     8.0000
  in kB      -7.37929    -2.18536    -1.72665     0.07837     0.01915     0.94458
  largest force 39.4 meV/Å
point 12
DAV:  21    -0.466781877660E+03    0.73660E-06   -0.35849E-06  3255   0.966E-03
   1 F= -.46678188E+03 E0= -.46678188E+03  d E =-.179301E-11  mag=     8.0000
  in kB      -8.30811    -2.25926    -2.45817     0.18152    -0.14400     0.29012
  largest force 10.4 meV/Å
point 13
DAV:  15    -0.466782065202E+03   -0.49839E-06   -0.44088E-06  3840   0.109E-02
   1 F= -.46678207E+03 E0= -.46678207E+03  d E =-.870910E-12  mag=     8.0000
  in kB      -8.35614    -2.26534    -2.56884     0.16748    -0.15169     0.26236
  largest force 10.4 meV/Å
point 14
DAV:  15    -0.466781805277E+03    0.81888E-06   -0.14878E-06  3150   0.105E-02
   1 F= -.46678181E+03 E0= -.46678181E+03  d E =-.598985E-12  mag=     8.0000
  in kB      -8.69726    -2.32052    -3.10004     0.17558    -0.22704     0.05962
  largest force 11.4 meV/Å
point 15
DAV:  14    -0.466782276383E+03    0.36669E-06   -0.70289E-07  2745   0.812E-03
   1 F= -.46678228E+03 E0= -.46678228E+03  d E =-.419061E-12  mag=     8.0000
  in kB      -8.50479    -2.32201    -2.80838     0.17104    -0.17036     0.18087
  largest force 6.0 meV/Å
point 16
DAV:  14    -0.466782365064E+03    0.36918E-06   -0.13813E-06  2415   0.120E-02
   1 F= -.46678237E+03 E0= -.46678237E+03  d E =-.788273E-12  mag=     8.0000
  in kB      -8.53695    -2.32395    -2.80691     0.17484    -0.18252     0.14825
  largest force 13.6 meV/Å
point 17
DAV:  14    -0.466782333454E+03    0.16029E-06   -0.42611E-07  2295   0.556E-03
   1 F= -.46678233E+03 E0= -.46678233E+03  d E =-.671134E-12  mag=     8.0000
  in kB      -8.50158    -2.30452    -2.72848     0.18270    -0.17096     0.16631
  largest force 6.0 meV/Å
point 18
DAV:  14    -0.466782389583E+03   -0.43601E-07   -0.80295E-07  2415   0.758E-03
   1 F= -.46678239E+03 E0= -.46678239E+03  d E =-.579992E-12  mag=     8.0000
  in kB      -8.48862    -2.31422    -2.76181     0.17809    -0.17823     0.17394
  largest force 4.7 meV/Å
point 19
DAV:  14    -0.466782467829E+03    0.55537E-07   -0.47093E-07  2445   0.617E-03
   1 F= -.46678247E+03 E0= -.46678247E+03  d E =-.381610E-12  mag=     8.0000
  in kB      -8.50625    -2.32788    -2.83333     0.17345    -0.17090     0.14436
  largest force 6.7 meV/Å
point 20
DAV:  14    -0.466782389799E+03    0.32203E-07   -0.44144E-07  2235   0.654E-03
   1 F= -.46678239E+03 E0= -.46678239E+03  d E =-.471255E-12  mag=     8.0000
  in kB      -8.48652    -2.31165    -2.75245     0.17852    -0.17802     0.17400
  largest force 4.2 meV/Å
point 21
DAV:  14    -0.466782389803E+03   -0.60063E-08   -0.96134E-08  2250   0.324E-03
   1 F= -.46678239E+03 E0= -.46678239E+03  d E =-.524571E-12  mag=     8.0000
  in kB      -8.48832    -2.31326    -2.75616     0.17842    -0.17789     0.17424
  largest force 4.0 meV/Å
```

The last point's cell, positions and forces are:

```
  volume of cell :      825.45
      direct lattice vectors                 reciprocal lattice vectors
     6.399862300  0.009347200 -0.039897300     0.156189611 -0.025200014 -0.016130046
     1.055486500  6.517940400  0.037435700    -0.000285696  0.153525592 -0.009859846
     2.249222700  1.275002000 19.787615200     0.000315462 -0.000341261  0.050522792

 POSITION                                       TOTAL-FORCE (eV/Angst)
 -----------------------------------------------------------------------------------
      2.59056      3.91137      0.06921         0.000043      0.000002     -0.000162
      4.95524      3.13467      1.65455        -0.000189      0.000198      0.000677
      2.19948      4.56185      1.37546        -0.000197      0.000274      0.000546
      8.00522      2.89161     13.03299        -0.000708      0.001037      0.001181
      7.57782      2.82318     14.16208         0.000400     -0.001168      0.000762
      8.31671      5.87475     19.52645        -0.000572      0.000281      0.000932
      1.34449      1.47057      9.85881         0.000592     -0.000470      0.002667
      5.65565      4.93350     10.08918         0.001745     -0.001291      0.001158
      5.56531      4.84439     13.17140        -0.001322     -0.001053     -0.000061
      5.12380      0.94033     11.28384        -0.000478      0.000147      0.000945
      5.96670      3.88453      9.57575        -0.000097      0.000091     -0.001607
      4.33252      2.41674     14.50595        -0.000011     -0.000299      0.000620
      4.66766      1.49267     19.56205        -0.000043     -0.000253     -0.000639
      4.94521      0.18824      1.35926        -0.000288      0.000114      0.000099
      2.03216      0.87197      1.07935        -0.000254      0.001016      0.000284
      8.06866      5.81895     14.39113         0.001935      0.002692      0.000124
      8.28555      6.52755     13.43781        -0.002630     -0.001756     -0.000454
      8.32191      2.92928     19.23484        -0.000389      0.000153      0.000600
      5.07728      2.11153     11.57494         0.000183      0.000224     -0.000665
      2.10223      5.04820     10.91143         0.002267     -0.002590      0.000750
      4.49167      1.23178     14.32948        -0.000367      0.000138      0.000434
      2.44741      1.03292     10.08796        -0.000239     -0.000358     -0.001715
      2.47868      4.36505      9.98747        -0.000821      0.000875     -0.001386
      4.38115      5.07765     13.13271         0.002063      0.002067      0.002220
      3.86453      2.53569      7.26661        -0.000243     -0.000884     -0.002303
      3.52589      7.15776     16.93242        -0.001678      0.001403      0.000064
      7.52616      5.95979      6.96197         0.001153      0.000070     -0.000735
      5.85055      3.61431     17.25651        -0.000555     -0.000955     -0.000166
      4.39991      5.37959      4.05339         0.000346      0.000959     -0.000156
      1.01944      2.44552      3.69428         0.000975      0.000057      0.000902
      4.31277      5.79946      7.26923         0.000978      0.000494      0.000456
      7.64528      5.79239      3.69942         0.000406     -0.000156     -0.000246
      2.69629      3.95010     16.93306        -0.001835     -0.000775     -0.003462
      7.08446      2.69026      6.89314         0.001173      0.000374     -0.000418
      6.68521      6.78351     17.25687        -0.001675     -0.000738     -0.000255
      4.16775      2.05628      3.98885        -0.000094     -0.000009     -0.000325
      6.95646      2.92814      0.89478         0.000991     -0.000458      0.000256
      4.06352      1.86387      0.20325        -0.000846     -0.000119     -0.000786
      3.43272      7.37509     19.73487         0.001165      0.000405     -0.000260
      4.49112      5.19419      1.23524        -0.000882      0.000263      0.000123
 -----------------------------------------------------------------------------------
    total drift:                                0.000546     -0.002254      0.000596
```

Strain 1 reversed is ε₁ = −1%.

```
point 1
DAV:  28    -0.466767402205E+03    0.50668E-06   -0.86306E-06  4176   0.178E-02
   1 F= -.46676740E+03 E0= -.46676740E+03  d E =-.289959E-24  mag=     8.0005
  in kB      12.02696     1.77586     0.02531    -0.83396    -0.21971     0.59305
  largest force 923.9 meV/Å
point 2
DAV:  16    -0.466782924503E+03   -0.89556E-07   -0.18138E-05  4776   0.192E-02
   1 F= -.46678292E+03 E0= -.46678292E+03  d E =-.987796E-13  mag=     8.0000
  in kB       6.21941     0.05728    -1.09586    -0.32876     0.13836     0.30246
  largest force 127.2 meV/Å
point 3
DAV:   5    -0.466783706642E+03   -0.28725E-07   -0.19188E-06  2856   0.121E-02
   1 F= -.46678371E+03 E0= -.46678371E+03  d E =-.345278E-19  mag=     8.0000
  in kB       4.80605    -0.19023    -1.92195    -0.13757     0.17341    -0.05480
  largest force 61.3 meV/Å
point 4
DAV:  11    -0.466784370746E+03    0.55847E-07   -0.17527E-05  4184   0.204E-02
   1 F= -.46678437E+03 E0= -.46678437E+03  d E =-.871968E-15  mag=     8.0000
  in kB       5.09166    -0.21253    -2.05173    -0.10555     0.11384     0.01638
  largest force 52.4 meV/Å
point 5
DAV:  19    -0.466763063410E+03   -0.56529E-06   -0.16439E-05  4904   0.180E-02
   1 F= -.46676306E+03 E0= -.46676306E+03  d E =-.159876E-12  mag=     8.0000
  in kB       6.92465    -0.41819    -3.08341     0.11727    -0.37807     0.62087
  largest force 92.5 meV/Å
point 6
DAV:  14    -0.466784368621E+03   -0.46752E-07   -0.75489E-07  2505   0.910E-03
   1 F= -.46678437E+03 E0= -.46678437E+03  d E =-.392354E-13  mag=     8.0000
  in kB       5.09295    -0.20192    -2.02367    -0.11230     0.11133     0.02366
  largest force 49.4 meV/Å
point 7
DAV:  14    -0.466784577984E+03    0.43467E-06   -0.24324E-07  2295   0.574E-03
   1 F= -.46678458E+03 E0= -.46678458E+03  d E =-.184389E-14  mag=     8.0000
  in kB       5.43059    -0.16578    -1.95143    -0.14665     0.07147     0.11518
  largest force 9.3 meV/Å
point 8
DAV:  16    -0.466762836644E+03   -0.55054E-06   -0.69302E-06  4230   0.150E-02
   1 F= -.46676284E+03 E0= -.46676284E+03  d E =-.647071E-16  mag=     8.0000
  in kB       9.32646    -0.11559    -1.06351    -0.43525    -0.46996     1.57495
  largest force 424.5 meV/Å
point 9
DAV:  16    -0.466784379749E+03   -0.32615E-06   -0.46917E-06  3825   0.123E-02
   1 F= -.46678438E+03 E0= -.46678438E+03  d E =-.144051E-15  mag=     8.0000
  in kB       5.90846    -0.16893    -1.91743    -0.17828     0.06412     0.32622
  largest force 47.5 meV/Å
point 10
DAV:  14    -0.466784656270E+03    0.18637E-07   -0.70176E-07  2685   0.829E-03
   1 F= -.46678466E+03 E0= -.46678466E+03  d E =-.427002E-17  mag=     8.0000
  in kB       5.57217    -0.18315    -1.92356    -0.15814     0.05973     0.19934
  largest force 8.7 meV/Å
point 11
DAV:  14    -0.466784718887E+03   -0.90513E-08   -0.38570E-07  2295   0.622E-03
   1 F= -.46678472E+03 E0= -.46678472E+03  d E =-.950979E-18  mag=     8.0000
  in kB       5.57762    -0.21522    -1.95098    -0.15515     0.10340     0.22794
  largest force 11.8 meV/Å
point 12
DAV:  14    -0.466784804968E+03   -0.14783E-06   -0.12728E-06  2610   0.686E-03
   1 F= -.46678480E+03 E0= -.46678480E+03  d E =-.333348E-19  mag=     8.0000
  in kB       5.48254    -0.22998    -1.98213    -0.14001     0.08434     0.19808
  largest force 5.0 meV/Å
point 13
DAV:  14    -0.466784805068E+03   -0.63665E-08   -0.50360E-08  2235   0.248E-03
   1 F= -.46678481E+03 E0= -.46678481E+03  d E =-.858626E-18  mag=     8.0000
  in kB       5.48325    -0.22891    -1.97971    -0.14002     0.08460     0.19871
  largest force 5.6 meV/Å
```

The last point's cell, positions and forces are:

```
  volume of cell :      809.10
      direct lattice vectors                 reciprocal lattice vectors
     6.273132300  0.009347200 -0.039897300     0.159344958 -0.025200012 -0.016130047
     1.034585700  6.517940400  0.037435700    -0.000291468  0.153525592 -0.009859846
     2.204683700  1.275002000 19.787615200     0.000321835 -0.000341261  0.050522792

 POSITION                                       TOTAL-FORCE (eV/Angst)
 -----------------------------------------------------------------------------------
      2.55645      3.89811      0.06905        -0.000004     -0.000275     -0.000623
      4.86053      3.10043      1.68674         0.000187     -0.000308     -0.001329
      2.15583      4.54235      1.37509        -0.000333      0.000265     -0.000210
      7.86783      2.87869     12.97307         0.000197     -0.000822      0.000595
      7.43435      2.83117     14.10074         0.000275      0.000285      0.000033
      8.13467      5.83909     19.53359         0.000244     -0.000265     -0.000307
      1.26401      1.50169      9.82035        -0.000243     -0.001660      0.000604
      5.54523      4.97323     10.10501         0.002837     -0.001379      0.001991
      5.45866      4.82503     13.14215        -0.001678      0.000218     -0.002437
      4.99135      0.97545     11.29296        -0.000100      0.000851      0.002099
      5.84699      3.92656      9.58094        -0.001075      0.001757     -0.001119
      4.25194      2.40023     14.50310         0.002278     -0.002696      0.001134
      4.59424      1.46142     19.57611        -0.000085     -0.000287     -0.000231
      4.88187      0.17413      1.36989        -0.000121     -0.000604     -0.001010
      1.99227      0.83405      1.09326         0.000094      0.000411     -0.000796
      7.90305      5.81717     14.37448         0.000677      0.000318      0.000209
      8.12156      6.54303     13.43480        -0.001206     -0.000382      0.000160
      8.17072      2.91145     19.21875        -0.000111     -0.000308     -0.000469
      4.94046      2.14950     11.57130        -0.000664     -0.000740     -0.001818
      2.05804      5.09240     10.92620         0.002072     -0.000892      0.000104
      4.38976      1.21340     14.32063        -0.002872      0.003485     -0.001335
      2.36244      1.06853     10.07788        -0.001135      0.002890      0.000098
      2.41476      4.38353     10.01401        -0.001584     -0.000799      0.000578
      4.27265      5.04963     13.11554         0.002242     -0.000769      0.005087
      3.78018      2.58943      7.31851        -0.000213      0.000910     -0.000277
      3.42993      7.13997     16.91247        -0.001404      0.000744      0.000319
      7.36869      6.05768      6.93194         0.000428      0.001365      0.000373
      5.70013      3.57577     17.25706        -0.001348      0.000218      0.000790
      4.36266      5.33606      4.09605         0.001061     -0.001058      0.000765
      1.06236      2.43997      3.69938         0.002147      0.000445     -0.001192
      4.22003      5.85650      7.31404        -0.000169     -0.000036      0.000326
      7.53710      5.79475      3.69253         0.000900     -0.000177     -0.000341
      2.60338      3.92709     16.89826        -0.000850      0.000859      0.000203
      6.93591      2.78799      6.86880        -0.000197      0.001001     -0.000167
      6.53484      6.73929     17.26431        -0.000841      0.000101     -0.000565
      4.15119      2.01483      4.03976         0.000885     -0.001862     -0.000998
      0.56679      2.87985      0.94798        -0.000038     -0.000265      0.000038
      3.97972      1.85222      0.20456        -0.000234     -0.000180     -0.000244
      3.36645      7.34985     19.72221         0.000395     -0.000284      0.000047
      4.41885      5.16833      1.26439        -0.000417     -0.000077     -0.000086
 -----------------------------------------------------------------------------------
    total drift:                               -0.000216      0.000161     -0.001037
```

Strain 2 is ε₂ = 1%.

```
point 1
DAV:  29    -0.466766079214E+03   -0.11017E-05   -0.36367E-06  3560   0.155E-02
   1 F= -.46676608E+03 E0= -.46676608E+03  d E =-.373293E-15  mag=     8.0005
  in kB      -4.74118   -15.06716    -6.01165     0.36351    -1.37655     0.66420
  largest force 845.5 meV/Å
point 2
DAV:  16    -0.466786903611E+03    0.14377E-05   -0.20010E-06  2976   0.134E-02
   1 F= -.46678690E+03 E0= -.46678690E+03  d E =-.611320E-14  mag=     8.0000
  in kB      -2.70652    -6.85055    -2.56168    -0.49442    -0.19630     0.30122
  largest force 78.8 meV/Å
point 3
DAV:  17    -0.466783618443E+03    0.19003E-05   -0.34553E-06  3136   0.135E-02
   1 F= -.46678362E+03 E0= -.46678362E+03  d E =-.263727E-20  mag=     8.0000
  in kB      -2.34283    -5.05227    -1.44091    -0.65619     0.07247     0.20717
  largest force 127.1 meV/Å
point 4
DAV:  12    -0.466786761431E+03    0.94904E-06   -0.13455E-05  4296   0.186E-02
   1 F= -.46678676E+03 E0= -.46678676E+03  d E =-.370419E-20  mag=     8.0000
  in kB      -2.56768    -6.28880    -2.30455    -0.54881    -0.09232     0.25406
  largest force 15.4 meV/Å
point 5
DAV:  14    -0.466787042123E+03    0.30705E-06   -0.10993E-06  2680   0.106E-02
   1 F= -.46678704E+03 E0= -.46678704E+03  d E =-.457563E-22  mag=     8.0000
  in kB      -2.59602    -6.37015    -2.45449    -0.55629    -0.08987     0.26469
  largest force 12.0 meV/Å
point 6
DAV:  15    -0.466787185518E+03    0.39275E-06   -0.67787E-06  3568   0.179E-02
   1 F= -.46678719E+03 E0= -.46678719E+03  d E =-.149899E-17  mag=     8.0000
  in kB      -2.73169    -6.30495    -2.69055    -0.59114    -0.03352     0.20877
  largest force 51.2 meV/Å
point 7
DAV:  14    -0.466787314101E+03    0.19488E-06   -0.61168E-07  2568   0.683E-03
   1 F= -.46678731E+03 E0= -.46678731E+03  d E =-.169648E-17  mag=     8.0000
  in kB      -2.75466    -6.56032    -2.89585    -0.54940    -0.14462     0.19270
  largest force 7.8 meV/Å
point 8
DAV:  14    -0.466787416343E+03   -0.42393E-07   -0.70080E-07  2448   0.893E-03
   1 F= -.46678742E+03 E0= -.46678742E+03  d E =-.229527E-16  mag=     8.0000
  in kB      -2.77215    -6.67577    -2.98528    -0.55505    -0.12359     0.20500
  largest force 21.9 meV/Å
point 9
DAV:  31    -0.466787327337E+03    0.57617E-06   -0.10682E-06  3135   0.963E-03
   1 F= -.46678733E+03 E0= -.46678733E+03  d E =-.673949E-24  mag=     7.9996
  in kB      -2.70737    -6.50468    -2.85618    -0.54967    -0.13912     0.19734
  largest force 8.5 meV/Å
point 10
DAV:  14    -0.466787513885E+03    0.61660E-06   -0.80244E-07  2745   0.836E-03
   1 F= -.46678751E+03 E0= -.46678751E+03  d E =-.701489E-15  mag=     8.0000
  in kB      -2.72354    -6.55562    -2.75660    -0.55963    -0.13236     0.19088
  largest force 6.2 meV/Å
point 11
DAV:  14    -0.466787476514E+03    0.78893E-07   -0.11161E-06  2565   0.960E-03
   1 F= -.46678748E+03 E0= -.46678748E+03  d E =-.635214E-14  mag=     8.0000
  in kB      -2.70053    -6.57001    -2.79553    -0.54861    -0.14671     0.19316
  largest force 10.9 meV/Å
point 12
DAV:  14    -0.466787573343E+03    0.55050E-07   -0.45500E-07  2265   0.600E-03
   1 F= -.46678757E+03 E0= -.46678757E+03  d E =-.486080E-14  mag=     8.0000
  in kB      -2.73866    -6.57102    -2.87974    -0.55623    -0.13572     0.18397
  largest force 7.3 meV/Å
point 13
DAV:  14    -0.466787644389E+03    0.19235E-06   -0.38264E-07  2370   0.683E-03
   1 F= -.46678764E+03 E0= -.46678764E+03  d E =-.610176E-14  mag=     8.0000
  in kB      -2.75057    -6.62729    -3.01209    -0.56308    -0.12517     0.20990
  largest force 3.4 meV/Å
point 14
DAV:  14    -0.466787644175E+03   -0.25761E-07   -0.15851E-07  2250   0.424E-03
   1 F= -.46678764E+03 E0= -.46678764E+03  d E =-.526425E-14  mag=     8.0000
  in kB      -2.74992    -6.62671    -3.00594    -0.56286    -0.12546     0.20961
  largest force 4.1 meV/Å
```

The last point's cell, positions and forces are:

```
  volume of cell :      825.45
      direct lattice vectors                 reciprocal lattice vectors
     6.336497300  0.009440700 -0.039897300     0.157751508 -0.024950508 -0.016130047
     1.045036100  6.583119800  0.037435700    -0.000288554  0.152005537 -0.009859846
     2.226953200  1.287752000 19.787615200     0.000318617 -0.000337883  0.050522792

 POSITION                                       TOTAL-FORCE (eV/Angst)
 -----------------------------------------------------------------------------------
      2.57708      3.95086      0.07216         0.000465     -0.000683     -0.000785
      4.90696      3.15254      1.66097         0.000665      0.000341     -0.000212
      2.17741      4.61207      1.37092        -0.000172      0.000421      0.000691
      7.92877      2.91108     13.00500        -0.001656      0.000565     -0.001024
      7.49909      2.86417     14.13425         0.001352     -0.000106     -0.002076
      8.23472      5.92587     19.53500        -0.000623      0.000034      0.000987
      1.30803      1.50062      9.82595        -0.000807      0.000173      0.002237
      5.60426      4.98098     10.09803         0.000717     -0.002886      0.000990
      5.50560      4.87528     13.16631        -0.000733     -0.001766     -0.003675
      5.06031      0.94842     11.28682         0.000244     -0.000169     -0.000028
      5.91283      3.93362      9.57941        -0.000062      0.003046     -0.001155
      4.29124      2.42918     14.50306         0.000090     -0.001364      0.000580
      4.62691      1.48586     19.57503         0.000210     -0.000938     -0.000243
      4.90014      0.18161      1.36083         0.000241     -0.000210      0.000292
      2.00436      0.86382      1.08429        -0.000728      0.001475      0.001850
      7.97892      5.87534     14.38148         0.000323      0.000928     -0.002684
      8.21247      6.61015     13.45234        -0.000055     -0.000849      0.001316
      8.24270      2.95419     19.23591        -0.000588     -0.000037      0.001245
      5.01644      2.12352     11.56224         0.000168     -0.000254     -0.002033
      2.07759      5.12800     10.91937         0.001180      0.000289     -0.002111
      4.44910      1.24261     14.33649        -0.000785      0.002189     -0.001637
      2.40277      1.04956     10.06766         0.000518     -0.000257     -0.001977
      2.44231      4.41366     10.01462        -0.000574     -0.001077      0.000829
      4.32030      5.10380     13.13613         0.000664      0.001146      0.002666
      3.83330      2.59129      7.28140        -0.000394     -0.001018      0.000196
      3.46096      7.23163     16.93012        -0.000700      0.000159      0.000284
      7.46225      6.07183      6.94407         0.000578      0.001214      0.000105
      5.76161      3.63153     17.27387         0.000814     -0.001103      0.001403
      4.39462      5.40760      4.06815         0.000035      0.000700     -0.001232
      1.04693      2.47518      3.68119         0.000421     -0.000915      0.001799
      4.28172      5.88734      7.28353        -0.000042      0.000685      0.001574
      7.60326      5.86115      3.68981         0.000291      0.000179     -0.000727
      2.63581      3.98102     16.91843         0.000289      0.000822      0.001174
      7.02147      2.77268      6.86977         0.000591     -0.000036      0.000740
      6.59388      6.82458     17.27215        -0.000937     -0.000293      0.000522
      4.16607      2.05470      4.00638        -0.000461     -0.000295     -0.000034
      0.56168      2.94685      0.92632         0.002116     -0.000987      0.000873
      4.01721      1.86686      0.21833        -0.002526      0.000157     -0.001394
      3.39602      7.45287     19.73664         0.003078      0.000246     -0.000583
      4.45444      5.22493      1.24344        -0.003205      0.000474      0.001254
 -----------------------------------------------------------------------------------
    total drift:                                0.001566     -0.000818     -0.006548
```

Strain 2 reversed is ε₂ = −1%.

```
point 1
DAV:  32    -0.466761692872E+03   -0.27686E-06   -0.44764E-06  3192   0.169E-02
   1 F= -.46676169E+03 E0= -.46676169E+03  d E =-.411028E-20  mag=     7.9999
  in kB       1.38574    13.67455     1.51789    -0.34022     1.29166    -0.34813
  largest force 925.2 meV/Å
point 2
DAV:  14    -0.466784487825E+03   -0.39538E-07   -0.10485E-05  3928   0.184E-02
   1 F= -.46678449E+03 E0= -.46678449E+03  d E =-.145059E-11  mag=     8.0000
  in kB      -0.67970     5.34576    -1.70179     0.38877     0.11677     0.07364
  largest force 129.8 meV/Å
point 3
DAV:  14    -0.466784078135E+03    0.36198E-07   -0.13833E-05  3816   0.138E-02
   1 F= -.46678408E+03 E0= -.46678408E+03  d E =-.916347E-22  mag=     8.0000
  in kB      -0.84888     4.35283    -1.81450     0.53519    -0.09643    -0.13338
  largest force 42.9 meV/Å
point 4
DAV:  14    -0.466785004030E+03   -0.72796E-08   -0.21978E-07  2184   0.511E-03
   1 F= -.46678500E+03 E0= -.46678500E+03  d E =-.317540E-19  mag=     8.0000
  in kB      -0.71865     4.63440    -1.79951     0.50767    -0.01595     0.02154
  largest force 8.7 meV/Å
```

The point above is the first whose force is down to about 10 meV/Å, and is the one used. Its positions weren't kept. The relaxation went on, with restarts, and the atoms slid towards a lower structure. It was stopped before they had settled. Those later points were:

```
point 5
DAV:  14    -0.466785126580E+03   -0.12621E-06   -0.21043E-06  2592   0.127E-02
   1 F= -.46678513E+03 E0= -.46678513E+03  d E =-.265388E-19  mag=     8.0000
  in kB      -0.69302     4.45652    -1.76947     0.53133    -0.02893     0.04260
  largest force 21.2 meV/Å
point 6
DAV:  14    -0.466785207762E+03    0.80254E-07   -0.11279E-06  2400   0.111E-02
   1 F= -.46678521E+03 E0= -.46678521E+03  d E =-.211842E-19  mag=     8.0000
  in kB      -0.68637     4.36382    -1.80032     0.55160    -0.05393     0.05113
  largest force 32.7 meV/Å
point 7
DAV:  14    -0.466785357575E+03    0.13582E-06   -0.59087E-07  2520   0.806E-03
   1 F= -.46678536E+03 E0= -.46678536E+03  d E =-.115161E-19  mag=     8.0000
  in kB      -0.70420     4.40453    -1.82019     0.54071     0.01134     0.05279
  largest force 16.7 meV/Å
point 8
DAV:  14    -0.466785508331E+03   -0.58884E-07   -0.10870E-06  2384   0.110E-02
   1 F= -.46678551E+03 E0= -.46678551E+03  d E =-.193502E-19  mag=     8.0000
  in kB      -0.68664     4.46667    -1.78093     0.51700     0.01842     0.08966
  largest force 9.9 meV/Å
point 9
DAV:  14    -0.466785521759E+03   -0.15338E-06   -0.23772E-06  2712   0.135E-02
   1 F= -.46678552E+03 E0= -.46678552E+03  d E =-.222801E-19  mag=     8.0000
  in kB      -0.70240     4.62803    -1.70454     0.47811     0.04546     0.04709
  largest force 29.0 meV/Å
point 10
DAV:  14    -0.466785649388E+03   -0.24695E-07   -0.14847E-07  2136   0.410E-03
   1 F= -.46678565E+03 E0= -.46678565E+03  d E =-.131268E-19  mag=     8.0000
  in kB      -0.67373     4.47652    -1.73722     0.49981     0.00346     0.05039
  largest force 13.6 meV/Å
point 11
DAV:  14    -0.466785825147E+03    0.57480E-09   -0.70602E-07  2472   0.841E-03
   1 F= -.46678583E+03 E0= -.46678583E+03  d E =-.784386E-20  mag=     8.0000
  in kB      -0.66241     4.30160    -1.86877     0.52269     0.00026     0.04979
  largest force 22.8 meV/Å
point 12
DAV:  16    -0.466782975988E+03   -0.44984E-06   -0.66623E-06  3856   0.158E-02
   1 F= -.46678298E+03 E0= -.46678298E+03  d E =-.221172E-15  mag=     8.0000
  in kB      -0.79980     2.78016    -3.99451     0.65537     0.10581     0.27190
  largest force 422.1 meV/Å
point 13
DAV:  14    -0.466786086197E+03    0.82335E-07   -0.10410E-05  4592   0.164E-02
   1 F= -.46678609E+03 E0= -.46678609E+03  d E =-.273388E-20  mag=     8.0000
  in kB      -0.62802     4.36542    -1.84881     0.50262     0.03345    -0.00160
  largest force 33.1 meV/Å
point 14
DAV:  14    -0.466786480267E+03   -0.83972E-07   -0.31268E-06  3400   0.109E-02
   1 F= -.46678648E+03 E0= -.46678648E+03  d E =-.625651E-20  mag=     8.0000
  in kB      -0.63146     4.23589    -2.02768     0.48943     0.12181     0.03719
  largest force 31.1 meV/Å
point 15
DAV:  14    -0.466786809775E+03   -0.71264E-07   -0.11719E-06  2824   0.917E-03
   1 F= -.46678681E+03 E0= -.46678681E+03  d E =-.907581E-19  mag=     8.0000
  in kB      -0.70547     4.01459    -2.32124     0.51190     0.13184     0.08398
  largest force 110.4 meV/Å
point 16
DAV:  15    -0.466786838835E+03    0.19944E-05   -0.17887E-05  4968   0.238E-02
   1 F= -.46678684E+03 E0= -.46678684E+03  d E =-.584100E-17  mag=     8.0000
  in kB      -0.77620     3.57236    -2.76919     0.58272     0.11487     0.13882
  largest force 274.7 meV/Å
point 17
DAV:  15    -0.466786388434E+03   -0.32076E-07   -0.48181E-06  3616   0.140E-02
   1 F= -.46678639E+03 E0= -.46678639E+03  d E =-.305775E-15  mag=     8.0000
  in kB      -0.71825     3.18091    -2.43416     0.68102    -0.13839     0.02448
  largest force 327.4 meV/Å
point 18
DAV:  14    -0.466787409567E+03   -0.52363E-06   -0.44355E-06  3840   0.121E-02
   1 F= -.46678741E+03 E0= -.46678741E+03  d E =-.281228E-20  mag=     8.0000
  in kB      -0.50742     4.32001    -0.85063     0.51757    -0.00787    -0.20154
  largest force 160.6 meV/Å
point 19
DAV:  14    -0.466787409508E+03   -0.29733E-07   -0.30105E-07  2304   0.592E-03
   1 F= -.46678741E+03 E0= -.46678741E+03  d E =-.281670E-20  mag=     8.0000
  in kB      -0.51672     4.31257    -0.85744     0.51695    -0.00729    -0.20247
  largest force 163.6 meV/Å
point 20
DAV:  34    -0.465807300267E+03   -0.93358E-06   -0.19224E-05  5295   0.168E-02
   1 F= -.46580730E+03 E0= -.46580729E+03  d E =-.200673E-04  mag=     3.9989
  in kB      -0.65411     4.41328    -0.92170     0.63691    -0.24813    -0.33199
  largest force 163.6 meV/Å
point 21
DAV:  50    -0.465825775321E+03    0.10194E-05   -0.32886E-07  2565   0.404E-03
   1 F= -.46582578E+03 E0= -.46582571E+03  d E =-.124796E-03  mag=     3.9996
  in kB      -0.96835     3.86278    -2.08811     0.60562    -0.21593    -0.12277
  largest force 123.2 meV/Å
point 22
DAV:  14    -0.466759401603E+03   -0.13438E-06   -0.24310E-06  2580   0.769E-03
   1 F= -.46675940E+03 E0= -.46675940E+03  d E =-.922173E-08  mag=     8.0000
  in kB      -1.12666     2.18126    -2.35620     0.51756    -0.03179     0.06152
  largest force 456.7 meV/Å
point 23
DAV:  14    -0.466778935194E+03    0.25921E-07   -0.73860E-07  2700   0.799E-03
   1 F= -.46677894E+03 E0= -.46677894E+03  d E =-.668784E-13  mag=     8.0000
  in kB      -0.85190     3.69288    -1.96299     0.46487     0.05050    -0.04456
  largest force 131.4 meV/Å
point 24
DAV:  14    -0.466788466123E+03    0.82792E-06   -0.18570E-06  3495   0.902E-03
   1 F= -.46678847E+03 E0= -.46678847E+03  d E =-.125548E-17  mag=     8.0000
  in kB      -0.51388     4.34877    -1.36519     0.47809     0.12068    -0.15649
  largest force 64.8 meV/Å
point 25
DAV:  14    -0.466779087180E+03    0.46160E-06   -0.54219E-06  4410   0.111E-02
   1 F= -.46677909E+03 E0= -.46677909E+03  d E =-.480919E-17  mag=     8.0000
  in kB      -0.73001     4.63406    -1.76168     0.52336    -0.03140    -0.13189
  largest force 112.3 meV/Å
point 26
DAV:  14    -0.466789452974E+03    0.25455E-07   -0.17991E-06  3180   0.919E-03
   1 F= -.46678945E+03 E0= -.46678945E+03  d E =-.524727E-18  mag=     8.0000
  in kB      -0.71527     4.44466    -1.81509     0.45732     0.09206    -0.13851
  largest force 60.3 meV/Å
point 27
DAV:  14    -0.466790326675E+03    0.14304E-06   -0.76076E-07  2700   0.816E-03
   1 F= -.46679033E+03 E0= -.46679033E+03  d E =-.368491E-18  mag=     8.0000
  in kB      -0.72235     4.30638    -1.93510     0.45175     0.09088    -0.13214
  largest force 51.5 meV/Å
point 28
DAV:  14    -0.466791367624E+03    0.84816E-07   -0.74984E-07  2700   0.841E-03
   1 F= -.46679137E+03 E0= -.46679137E+03  d E =-.104308E-17  mag=     8.0000
  in kB      -0.73638     4.00087    -2.12707     0.45881     0.02721    -0.13228
  largest force 35.0 meV/Å
point 29
DAV:  19    -0.466790900350E+03   -0.12266E-05   -0.17754E-05  3675   0.112E-02
   1 F= -.46679090E+03 E0= -.46679090E+03  d E =-.269894E-16  mag=     8.0000
  in kB      -1.08993     2.15244    -3.32000     0.65262    -0.30718    -0.13975
  largest force 418.4 meV/Å
point 30
DAV:  14    -0.466791369399E+03    0.65489E-06   -0.67555E-06  4305   0.124E-02
   1 F= -.46679137E+03 E0= -.46679137E+03  d E =-.758467E-18  mag=     8.0000
  in kB      -0.68153     4.04750    -2.05821     0.46086     0.02505    -0.13058
  largest force 35.5 meV/Å
point 31
DAV:  14    -0.466791367550E+03   -0.56025E-08   -0.35118E-07  2310   0.595E-03
   1 F= -.46679137E+03 E0= -.46679137E+03  d E =-.116598E-17  mag=     8.0000
  in kB      -0.74010     3.99623    -2.12252     0.45776     0.02899    -0.13250
  largest force 35.1 meV/Å
point 32
DAV:  14    -0.466791367466E+03   -0.60008E-07   -0.58252E-07  2595   0.765E-03
   1 F= -.46679137E+03 E0= -.46679137E+03  d E =-.580569E-16  mag=     8.0000
  in kB      -0.74222     3.99385    -2.12686     0.45853     0.02842    -0.13213
  largest force 34.0 meV/Å
point 33
DAV:  14    -0.466792019834E+03    0.12472E-06   -0.62998E-07  2625   0.807E-03
   1 F= -.46679202E+03 E0= -.46679202E+03  d E =-.207376E-18  mag=     8.0000
  in kB      -0.66742     4.12328    -2.06380     0.39802     0.17519    -0.17278
  largest force 11.4 meV/Å
point 34
DAV:  14    -0.466792664562E+03   -0.39367E-06   -0.26787E-06  3060   0.959E-03
   1 F= -.46679266E+03 E0= -.46679266E+03  d E =-.111616E-18  mag=     8.0000
  in kB      -0.58287     4.27015    -1.82261     0.34750     0.28495    -0.27231
  largest force 39.0 meV/Å
point 35
DAV:  15    -0.466792138443E+03   -0.47148E-08   -0.37813E-06  3405   0.115E-02
   1 F= -.46679214E+03 E0= -.46679214E+03  d E =-.227314E-18  mag=     8.0000
  in kB      -0.63103     4.22311    -1.60712     0.31550     0.27916    -0.51799
  largest force 42.8 meV/Å
point 36
DAV:  14    -0.466793915535E+03   -0.54689E-06   -0.50342E-06  3855   0.121E-02
   1 F= -.46679392E+03 E0= -.46679392E+03  d E =-.641605E-18  mag=     8.0000
  in kB      -0.61179     4.20309    -1.84649     0.33997     0.21686    -0.34380
  largest force 20.2 meV/Å
point 37
DAV:  14    -0.466795715436E+03    0.63295E-06   -0.62557E-06  3195   0.127E-02
   1 F= -.46679572E+03 E0= -.46679572E+03  d E =-.128570E-17  mag=     8.0000
  in kB      -0.90245     3.62147    -2.40118     0.42989    -0.05431    -0.36338
  largest force 130.6 meV/Å
point 38
DAV:  14    -0.466796346994E+03   -0.25080E-07   -0.19812E-06  2910   0.103E-02
   1 F= -.46679635E+03 E0= -.46679635E+03  d E =-.109183E-14  mag=     8.0000
  in kB      -1.40433     2.73188    -3.44268     0.55999    -0.39159    -0.41521
  largest force 319.6 meV/Å
point 39
DAV:  14    -0.466798586888E+03    0.35088E-07   -0.31171E-07  2655   0.584E-03
   1 F= -.46679859E+03 E0= -.46679859E+03  d E =-.689896E-17  mag=     8.0000
  in kB      -0.92634     3.49983    -2.75970     0.34983    -0.07916    -0.45327
  largest force 80.7 meV/Å
point 40
DAV:  14    -0.466799813671E+03   -0.21634E-06   -0.10636E-06  2820   0.855E-03
   1 F= -.46679981E+03 E0= -.46679981E+03  d E =-.483899E-16  mag=     8.0000
  in kB      -0.72597     3.79859    -2.62282     0.21930     0.08939    -0.46764
  largest force 43.6 meV/Å
point 41
DAV:  14    -0.466798962159E+03    0.24800E-06   -0.49642E-06  4155   0.118E-02
   1 F= -.46679896E+03 E0= -.46679896E+03  d E =-.472351E-16  mag=     8.0000
  in kB      -0.94299     3.60428    -3.24862     0.17763     0.12781    -0.47538
  largest force 158.3 meV/Å
point 42
DAV:  14    -0.466799811103E+03    0.51549E-06   -0.92749E-06  4965   0.148E-02
   1 F= -.46679981E+03 E0= -.46679981E+03  d E =-.701443E-16  mag=     8.0000
  in kB      -0.68544     3.83768    -2.58830     0.22071     0.08709    -0.46613
  largest force 45.9 meV/Å
point 43
DAV:  14    -0.466799812751E+03   -0.11158E-07   -0.11422E-07  2250   0.316E-03
   1 F= -.46679981E+03 E0= -.46679981E+03  d E =-.706015E-16  mag=     8.0000
  in kB      -0.73546     3.79171    -2.63622     0.21779     0.09102    -0.46744
  largest force 43.9 meV/Å
```

Strain 3 is ε₃ = 1%.

```
point 1
DAV:  30    -0.466771891576E+03   -0.10127E-05   -0.14034E-05  4640   0.185E-02
   1 F= -.46677189E+03 E0= -.46677189E+03  d E =-.800411E-15  mag=     8.0000
  in kB      -4.07143    -4.86849   -11.69139     0.02112    -0.35424     1.67248
  largest force 774.1 meV/Å
point 2
DAV:  17    -0.466792413639E+03   -0.64482E-06   -0.45814E-06  3376   0.124E-02
   1 F= -.46679241E+03 E0= -.46679241E+03  d E =-.206337E-17  mag=     8.0000
  in kB      -2.07284    -1.80097    -3.57347    -0.01583    -0.17261     0.32975
  largest force 67.2 meV/Å
point 3
DAV:  19    -0.466791374666E+03   -0.99115E-06   -0.14494E-05  4408   0.171E-02
   1 F= -.46679137E+03 E0= -.46679137E+03  d E =-.393266E-20  mag=     8.0000
  in kB      -1.78207    -1.39545    -2.06831    -0.02698    -0.12514     0.15514
  largest force 50.8 meV/Å
point 4
DAV:  14    -0.466792509058E+03   -0.58997E-07   -0.61924E-07  2352   0.790E-03
   1 F= -.46679251E+03 E0= -.46679251E+03  d E =-.208094E-14  mag=     8.0000
  in kB      -1.98471    -1.65743    -3.15901    -0.03106    -0.17983     0.23925
  largest force 15.8 meV/Å
point 5
DAV:  14    -0.466792823339E+03    0.54303E-06   -0.11024E-06  2880   0.929E-03
   1 F= -.46679282E+03 E0= -.46679282E+03  d E =-.457812E-15  mag=     8.0000
  in kB      -1.96678    -1.64102    -3.15851    -0.04239    -0.12483     0.19795
  largest force 52.4 meV/Å
point 6
DAV:  17    -0.466792359447E+03    0.22238E-06   -0.53441E-06  3672   0.133E-02
   1 F= -.46679236E+03 E0= -.46679236E+03  d E =-.159912E-16  mag=     8.0000
  in kB      -2.00337    -1.76952    -3.39096    -0.06252     0.00758     0.21020
  largest force 39.1 meV/Å
point 7
DAV:  14    -0.466792870901E+03   -0.29977E-08   -0.32576E-07  2328   0.547E-03
   1 F= -.46679287E+03 E0= -.46679287E+03  d E =-.302450E-14  mag=     8.0000
  in kB      -2.05909    -1.84038    -3.45921    -0.04006    -0.09333     0.27696
  largest force 21.9 meV/Å
point 8
DAV:  14    -0.466792967628E+03   -0.16495E-07   -0.18921E-07  2136   0.436E-03
   1 F= -.46679297E+03 E0= -.46679297E+03  d E =-.287147E-14  mag=     8.0000
  in kB      -2.01294    -1.76664    -3.27907    -0.04368    -0.07285     0.24585
  largest force 27.4 meV/Å
point 9
DAV:  14    -0.466793023572E+03    0.18674E-07   -0.12694E-07  2088   0.365E-03
   1 F= -.46679302E+03 E0= -.46679302E+03  d E =-.882249E-14  mag=     8.0000
  in kB      -2.06634    -1.87104    -3.43287    -0.05084    -0.04999     0.27810
  largest force 9.9 meV/Å
point 10
DAV:  14    -0.466793097003E+03   -0.43176E-07   -0.18975E-06  2472   0.934E-03
   1 F= -.46679310E+03 E0= -.46679310E+03  d E =-.147036E-13  mag=     8.0000
  in kB      -2.04831    -1.86094    -3.36005    -0.04513    -0.10689     0.27805
  largest force 12.5 meV/Å
point 11
DAV:  14    -0.466793158143E+03   -0.77420E-07   -0.87779E-07  2400   0.955E-03
   1 F= -.46679316E+03 E0= -.46679316E+03  d E =-.172456E-13  mag=     8.0000
  in kB      -2.04444    -1.87617    -3.35153    -0.04147    -0.07921     0.28544
  largest force 14.4 meV/Å
point 12
DAV:  14    -0.466793197021E+03    0.80403E-07   -0.11506E-06  2248   0.831E-03
   1 F= -.46679320E+03 E0= -.46679320E+03  d E =-.113197E-13  mag=     8.0000
  in kB      -2.05444    -1.83674    -3.32230    -0.04273    -0.07627     0.25260
  largest force 8.5 meV/Å
point 13
DAV:  14    -0.466793237097E+03   -0.61435E-07   -0.27559E-06  2352   0.101E-02
   1 F= -.46679324E+03 E0= -.46679324E+03  d E =-.152026E-13  mag=     8.0000
  in kB      -2.02928    -1.85507    -3.31866    -0.04105    -0.11231     0.27638
  largest force 6.9 meV/Å
point 14
DAV:  14    -0.466793275349E+03   -0.14130E-07   -0.16559E-07  1920   0.447E-03
   1 F= -.46679328E+03 E0= -.46679328E+03  d E =-.158148E-13  mag=     8.0000
  in kB      -2.04712    -1.87132    -3.32086    -0.04775    -0.10123     0.26324
  largest force 6.5 meV/Å
point 15
DAV:  14    -0.466793328310E+03    0.70893E-07   -0.83059E-07  2424   0.791E-03
   1 F= -.46679333E+03 E0= -.46679333E+03  d E =-.129015E-13  mag=     8.0000
  in kB      -2.07788    -1.89915    -3.30647    -0.04755    -0.09377     0.25394
  largest force 16.9 meV/Å
point 16
DAV:  14    -0.466793334424E+03   -0.15210E-07   -0.13626E-07  1920   0.380E-03
   1 F= -.46679333E+03 E0= -.46679333E+03  d E =-.123304E-13  mag=     8.0000
  in kB      -2.04425    -1.85928    -3.29523    -0.05309    -0.08634     0.26029
  largest force 6.8 meV/Å
point 17
DAV:  14    -0.466793392077E+03   -0.43736E-07   -0.38639E-07  2224   0.666E-03
   1 F= -.46679339E+03 E0= -.46679339E+03  d E =-.161740E-13  mag=     8.0000
  in kB      -2.05322    -1.88407    -3.35212    -0.04670    -0.10973     0.25946
  largest force 9.8 meV/Å
point 18
DAV:  14    -0.466793428396E+03   -0.52165E-07   -0.53118E-07  2232   0.837E-03
   1 F= -.46679343E+03 E0= -.46679343E+03  d E =-.174743E-13  mag=     8.0000
  in kB      -2.03011    -1.86595    -3.34163    -0.05193    -0.11205     0.25712
  largest force 4.5 meV/Å
point 19
DAV:  14    -0.466793428946E+03   -0.24411E-07   -0.13023E-07  1992   0.444E-03
   1 F= -.46679343E+03 E0= -.46679343E+03  d E =-.165796E-13  mag=     8.0000
  in kB      -2.03161    -1.86774    -3.33927    -0.05138    -0.11164     0.25724
  largest force 4.4 meV/Å
```

The last point's cell, positions and forces are:

```
  volume of cell :      825.45
      direct lattice vectors                 reciprocal lattice vectors
     6.336497300  0.009347200 -0.040296300     0.157751508 -0.025200013 -0.015970343
     1.045036100  6.517940400  0.037810100    -0.000288553  0.153525592 -0.009762224
     2.226953200  1.275002000 19.985491400     0.000318617 -0.000341262  0.050022566

 POSITION                                       TOTAL-FORCE (eV/Angst)
 -----------------------------------------------------------------------------------
      2.56917      3.91142      0.08476        -0.000059     -0.000040      0.000027
      4.90376      3.12418      1.68536         0.000510      0.000137      0.001084
      2.17334      4.55878      1.39107        -0.000096     -0.000274     -0.000693
      7.94027      2.87625     13.18705         0.000588     -0.000157     -0.002452
      7.50530      2.79811     14.31255        -0.000980     -0.000320      0.002377
      8.22102      5.86382     19.74250        -0.000200      0.000212     -0.000632
      1.30734      1.46777      9.89303        -0.000247     -0.000158      0.001074
      5.60098      4.95620     10.16317         0.001359     -0.000403      0.000800
      5.53563      4.84747     13.25905         0.001517     -0.000282     -0.000367
      5.06117      0.96403     11.43134         0.000067     -0.000491     -0.001028
      5.90202      3.90786      9.64210        -0.000885      0.000624     -0.000214
      4.30136      2.42249     14.68506        -0.000092      0.000995     -0.000494
      4.62614      1.48390     19.78115        -0.000001      0.000188     -0.000069
      4.90957      0.18776      1.37854         0.000111     -0.000259      0.000864
      2.00751      0.86020      1.10052        -0.000205     -0.000270     -0.000717
      7.99688      5.81492     14.57345        -0.000059     -0.002972      0.003236
      8.19014      6.48773     13.58962        -0.000200      0.001327     -0.003639
      8.24156      2.92718     19.43831        -0.000193      0.000068      0.000394
      5.01119      2.13898     11.70671        -0.000289      0.002381      0.000985
      2.09284      5.03472     11.02259         0.001006     -0.001916     -0.000189
      4.44897      1.23704     14.50137        -0.000116     -0.000310     -0.000536
      2.41053      1.03390     10.12845        -0.000474      0.000209     -0.001098
      2.45182      4.37966     10.07177         0.000451     -0.000095     -0.001424
      4.34526      5.04154     13.20084        -0.000903     -0.000140      0.000572
      3.82191      2.56165      7.31768         0.000710      0.000514      0.001147
      3.47381      7.15445     17.13144         0.001603     -0.000231      0.000590
      7.45030      6.00204      6.97701         0.000145     -0.000027     -0.000681
      5.76886      3.60079     17.46748         0.000194      0.000280     -0.000266
      4.37702      5.36769      4.09117        -0.000249     -0.000805      0.002322
      1.03569      2.44909      3.71615        -0.000056     -0.000565      0.001153
      4.27019      5.82477      7.31847        -0.000100      0.000647     -0.001014
      7.58617      5.79789      3.71647         0.000554      0.001334      0.000893
      2.64229      3.94065     17.12369        -0.001123     -0.000336     -0.000369
      7.01015      2.73340      6.91393        -0.001514      0.000854      0.000096
      6.60599      6.76859     17.46911        -0.001348      0.000120     -0.000480
      4.15523      2.04525      4.03146        -0.000093     -0.000003      0.000271
      6.89387      2.91523      0.91573         0.000270      0.000060     -0.000225
      4.01711      1.86464      0.21852        -0.000022      0.000012     -0.000782
      3.39509      7.36913     19.94160         0.000130     -0.000007     -0.000168
      4.45061      5.18803      1.26441         0.000289      0.000099     -0.000347
 -----------------------------------------------------------------------------------
    total drift:                               -0.000812     -0.001620     -0.001397
```

Strain 3 reversed is ε₃ = −1%.

```
point 1
DAV:  32    -0.466780030227E+03    0.49857E-06   -0.66965E-06  3360   0.176E-02
   1 F= -.46678003E+03 E0= -.46678003E+03  d E =-.583965E-24  mag=     7.9999
  in kB       0.81358     2.65771     7.78304     0.02756     0.20492    -1.46659
  largest force 833.4 meV/Å
point 2
DAV:  19    -0.466802481598E+03    0.54000E-06   -0.15373E-05  4664   0.173E-02
   1 F= -.46680248E+03 E0= -.46680248E+03  d E =-.324112E-19  mag=     8.0000
  in kB      -1.16363    -0.48610    -0.50337     0.09776     0.05487    -0.07876
  largest force 118.8 meV/Å
point 3
DAV:  13    -0.466802587682E+03   -0.14545E-06   -0.76642E-06  3912   0.146E-02
   1 F= -.46680259E+03 E0= -.46680259E+03  d E =-.336837E-21  mag=     8.0000
  in kB      -1.29159    -0.74829    -1.37290     0.07861    -0.07281     0.08182
  largest force 26.7 meV/Å
point 4
DAV:  24    -0.466766257736E+03    0.13880E-05   -0.12743E-05  4232   0.179E-02
   1 F= -.46676626E+03 E0= -.46676626E+03  d E =-.113906E-19  mag=     8.0000
  in kB      -1.88982    -2.06362    -5.78224    -0.14057    -0.83603     0.72414
  largest force 609.0 meV/Å
point 5
DAV:  20    -0.466800188840E+03   -0.30221E-06   -0.41133E-06  3320   0.144E-02
   1 F= -.46680019E+03 E0= -.46680019E+03  d E =-.769547E-22  mag=     8.0000
  in kB      -1.41024    -1.08586    -2.55860     0.04348    -0.22721     0.22748
  largest force 185.0 meV/Å
point 6
DAV:  15    -0.466802299670E+03    0.12602E-05   -0.51608E-06  3360   0.133E-02
   1 F= -.46680230E+03 E0= -.46680230E+03  d E =-.751121E-22  mag=     8.0000
  in kB      -1.35099    -0.79717    -1.56096     0.06022    -0.10731     0.08697
  largest force 49.7 meV/Å
point 7
DAV:  14    -0.466802549615E+03    0.26301E-06   -0.25812E-06  2880   0.121E-02
   1 F= -.46680255E+03 E0= -.46680255E+03  d E =-.254605E-21  mag=     8.0000
  in kB      -1.30796    -0.73315    -1.36447     0.07142    -0.06806     0.06761
  largest force 12.6 meV/Å
point 8
DAV:  14    -0.466802710684E+03    0.50406E-06   -0.83527E-07  2608   0.908E-03
   1 F= -.46680271E+03 E0= -.46680271E+03  d E =-.566708E-21  mag=     8.0000
  in kB      -1.28642    -0.71525    -1.34460     0.08236    -0.07891     0.06755
  largest force 32.2 meV/Å
point 9
DAV:  14    -0.466802921693E+03   -0.11342E-06   -0.10553E-06  2424   0.124E-02
   1 F= -.46680292E+03 E0= -.46680292E+03  d E =-.169489E-20  mag=     8.0000
  in kB      -1.26033    -0.68597    -1.31217     0.09881    -0.07112     0.06964
  largest force 37.0 meV/Å
point 10
DAV:  44    -0.466802924478E+03    0.16846E-05   -0.51956E-06  4005   0.123E-02
   1 F= -.46680292E+03 E0= -.46680292E+03  d E =-.668215E-19  mag=     8.0000
  in kB      -1.29472    -0.71617    -1.32940     0.09734    -0.06934     0.06629
  largest force 38.4 meV/Å
point 11
DAV:  14    -0.466803250864E+03    0.16025E-07   -0.53038E-07  2580   0.677E-03
   1 F= -.46680325E+03 E0= -.46680325E+03  d E =-.753136E-22  mag=     8.0000
  in kB      -1.24108    -0.63313    -1.24151     0.11117     0.01378     0.03598
  largest force 6.9 meV/Å
```

The point above is the first whose force is down to about 10 meV/Å, and is the one used. Its positions weren't kept. The relaxation went on, with restarts, and the atoms slid towards a lower structure. It was stopped before they had settled. Those later points were:

```
point 12
DAV:  14    -0.466803368887E+03   -0.45242E-07   -0.30469E-07  2250   0.516E-03
   1 F= -.46680337E+03 E0= -.46680337E+03  d E =-.448309E-21  mag=     8.0000
  in kB      -1.25470    -0.58351    -1.15530     0.10694    -0.00806     0.00075
  largest force 7.0 meV/Å
point 13
DAV:  14    -0.466803462233E+03   -0.21111E-07   -0.22167E-07  2250   0.459E-03
   1 F= -.46680346E+03 E0= -.46680346E+03  d E =-.249802E-20  mag=     8.0000
  in kB      -1.25288    -0.60624    -1.19408     0.10449    -0.00792     0.00766
  largest force 9.2 meV/Å
point 14
DAV:  14    -0.466803648494E+03    0.15301E-07   -0.32480E-07  2250   0.525E-03
   1 F= -.46680365E+03 E0= -.46680365E+03  d E =-.969906E-20  mag=     8.0000
  in kB      -1.33419    -0.65532    -1.31350     0.11999    -0.04102    -0.03199
  largest force 19.5 meV/Å
point 15
DAV:  14    -0.466803886124E+03    0.10867E-07   -0.37442E-07  2340   0.566E-03
   1 F= -.46680389E+03 E0= -.46680389E+03  d E =-.122278E-19  mag=     8.0000
  in kB      -1.48246    -0.70918    -1.52292     0.16096    -0.04225    -0.04641
  largest force 53.2 meV/Å
point 16
DAV:  14    -0.466804088872E+03   -0.11994E-07   -0.35978E-07  2610   0.565E-03
   1 F= -.46680409E+03 E0= -.46680409E+03  d E =-.376833E-19  mag=     8.0000
  in kB      -1.65007    -0.76340    -1.72080     0.22049    -0.05093    -0.04794
  largest force 107.3 meV/Å
point 17
DAV:  15    -0.466804203834E+03    0.53862E-06   -0.12303E-06  3015   0.905E-03
   1 F= -.46680420E+03 E0= -.46680420E+03  d E =-.120692E-18  mag=     8.0000
  in kB      -1.67111    -0.69462    -1.85386     0.24700    -0.01781    -0.06163
  largest force 107.9 meV/Å
point 18
DAV:  14    -0.466804345436E+03    0.28092E-07   -0.33443E-07  2580   0.590E-03
   1 F= -.46680435E+03 E0= -.46680435E+03  d E =-.505564E-19  mag=     8.0000
  in kB      -1.08866    -0.37962    -1.40547     0.02709     0.11880    -0.13611
  largest force 97.7 meV/Å
point 19
DAV:  14    -0.466804632772E+03    0.19998E-07   -0.31107E-07  2325   0.568E-03
   1 F= -.46680463E+03 E0= -.46680463E+03  d E =-.145027E-18  mag=     8.0000
  in kB      -1.30853    -0.52129    -1.43509     0.09068     0.02660    -0.16256
  largest force 15.2 meV/Å
point 20
DAV:  14    -0.466804632799E+03   -0.41837E-09   -0.70359E-08  2250   0.294E-03
   1 F= -.46680463E+03 E0= -.46680463E+03  d E =-.146825E-18  mag=     8.0000
  in kB      -1.31048    -0.52219    -1.43620     0.09076     0.02677    -0.16288
  largest force 15.2 meV/Å
point 21
DAV:  14    -0.466804633145E+03    0.23776E-06   -0.12552E-06  2805   0.985E-03
   1 F= -.46680463E+03 E0= -.46680463E+03  d E =-.200723E-21  mag=     8.0000
  in kB      -1.31483    -0.52544    -1.43036     0.09032     0.02796    -0.16303
  largest force 16.0 meV/Å
point 22
DAV:  14    -0.466804734747E+03    0.44867E-07   -0.66969E-07  2400   0.829E-03
   1 F= -.46680473E+03 E0= -.46680473E+03  d E =-.171700E-20  mag=     8.0000
  in kB      -1.31117    -0.49493    -1.35170     0.09728     0.02474    -0.16182
  largest force 8.6 meV/Å
point 23
DAV:  14    -0.466804848737E+03   -0.16578E-07   -0.85593E-08  2250   0.295E-03
   1 F= -.46680485E+03 E0= -.46680485E+03  d E =-.269775E-19  mag=     8.0000
  in kB      -1.32802    -0.51619    -1.42665     0.08401     0.03648    -0.14402
  largest force 6.6 meV/Å
point 24
DAV:  14    -0.466805106042E+03    0.14214E-06   -0.54528E-07  2670   0.761E-03
   1 F= -.46680511E+03 E0= -.46680511E+03  d E =-.118778E-18  mag=     8.0000
  in kB      -1.41891    -0.62179    -1.69163     0.06080     0.04486    -0.15445
  largest force 14.7 meV/Å
point 25
DAV:  14    -0.466805207987E+03   -0.15829E-07   -0.33242E-07  2250   0.522E-03
   1 F= -.46680521E+03 E0= -.46680521E+03  d E =-.306981E-18  mag=     8.0000
  in kB      -1.41716    -0.69479    -1.75546     0.04936     0.06590    -0.15410
  largest force 9.1 meV/Å
point 26
DAV:  14    -0.466805432674E+03   -0.36034E-07   -0.33392E-07  2250   0.559E-03
   1 F= -.46680543E+03 E0= -.46680543E+03  d E =-.960762E-19  mag=     8.0000
  in kB      -1.36843    -0.66078    -1.64385     0.03549     0.03828    -0.18038
  largest force 7.8 meV/Å
point 27
DAV:  14    -0.466805667106E+03   -0.41233E-07   -0.39798E-07  2250   0.582E-03
   1 F= -.46680567E+03 E0= -.46680567E+03  d E =-.800424E-19  mag=     8.0000
  in kB      -1.33639    -0.61962    -1.55054     0.04190     0.04029    -0.20326
  largest force 7.8 meV/Å
point 28
DAV:  14    -0.466806597011E+03    0.57113E-07   -0.10669E-06  2700   0.929E-03
   1 F= -.46680660E+03 E0= -.46680660E+03  d E =-.145633E-19  mag=     8.0000
  in kB      -1.37074    -0.77296    -1.51939     0.05941     0.10990    -0.23748
  largest force 80.2 meV/Å
point 29
DAV:  14    -0.466805324162E+03    0.10681E-06   -0.69315E-06  4455   0.120E-02
   1 F= -.46680532E+03 E0= -.46680532E+03  d E =-.120713E-13  mag=     8.0000
  in kB      -2.00252    -1.87903    -2.34050     0.24926     0.22029    -0.23249
  largest force 497.1 meV/Å
point 30
DAV:  14    -0.466807778593E+03   -0.15805E-06   -0.14938E-06  2970   0.113E-02
   1 F= -.46680778E+03 E0= -.46680778E+03  d E =-.799276E-19  mag=     8.0000
  in kB      -1.26391    -0.69869    -1.47800    -0.00564     0.11062    -0.25111
  largest force 53.4 meV/Å
point 31
DAV:  14    -0.466807778763E+03   -0.28318E-07   -0.16208E-07  2250   0.417E-03
   1 F= -.46680778E+03 E0= -.46680778E+03  d E =-.670669E-19  mag=     8.0000
  in kB      -1.28097    -0.71297    -1.49233    -0.00734     0.11264    -0.25194
  largest force 53.1 meV/Å
point 32
DAV:  35    -0.466807781322E+03    0.11747E-05   -0.12574E-06  2970   0.129E-02
   1 F= -.46680778E+03 E0= -.46680778E+03  d E =-.939300E-14  mag=     8.0000
  in kB      -1.28853    -0.71733    -1.48688    -0.00788     0.11203    -0.25455
  largest force 53.0 meV/Å
point 33
DAV:  14    -0.466808623970E+03   -0.70599E-07   -0.79209E-07  2670   0.831E-03
   1 F= -.46680862E+03 E0= -.46680862E+03  d E =-.110176E-17  mag=     8.0000
  in kB      -1.30424    -0.71756    -1.53541    -0.05453     0.04417    -0.31724
  largest force 14.1 meV/Å
point 34
DAV:  14    -0.466809175432E+03    0.26725E-07   -0.39091E-07  2445   0.603E-03
   1 F= -.46680918E+03 E0= -.46680918E+03  d E =-.314881E-20  mag=     8.0000
  in kB      -1.32494    -0.78171    -1.66161    -0.07025     0.06087    -0.33107
  largest force 21.6 meV/Å
point 35
DAV:  15    -0.466809803378E+03    0.64804E-06   -0.18617E-06  3015   0.100E-02
   1 F= -.46680980E+03 E0= -.46680980E+03  d E =-.917679E-17  mag=     8.0000
  in kB      -1.65942    -1.41665    -2.66161    -0.09309     0.01221    -0.33165
  largest force 95.3 meV/Å
point 36
DAV:  15    -0.466811763787E+03   -0.13975E-06   -0.27764E-06  3120   0.121E-02
   1 F= -.46681176E+03 E0= -.46681176E+03  d E =-.127513E-17  mag=     8.0000
  in kB      -1.53763    -1.21596    -2.36873    -0.09836     0.04209    -0.40477
  largest force 58.5 meV/Å
point 37
DAV:  16    -0.466795759535E+03    0.13864E-05   -0.60516E-06  4260   0.119E-02
   1 F= -.46679576E+03 E0= -.46679576E+03  d E =-.284270E-14  mag=     8.0000
  in kB      -1.51835    -0.89095    -1.52985     0.07905    -0.24345    -0.93368
  largest force 540.9 meV/Å
point 38
DAV:  18    -0.466814245456E+03    0.18183E-05   -0.13003E-06  2955   0.114E-02
   1 F= -.46681425E+03 E0= -.46681425E+03  d E =-.115973E-17  mag=     8.0000
  in kB      -1.21966    -0.78287    -1.66452    -0.15800     0.06312    -0.57547
  largest force 32.4 meV/Å
point 39
DAV:  14    -0.466815994074E+03   -0.12042E-08   -0.10177E-06  2730   0.867E-03
   1 F= -.46681599E+03 E0= -.46681599E+03  d E =-.135329E-18  mag=     8.0000
  in kB      -1.56756    -1.44508    -2.61960    -0.06672    -0.18260    -0.55307
  largest force 209.1 meV/Å
point 40
DAV:  16    -0.466817287594E+03    0.10476E-06   -0.16571E-06  3255   0.885E-03
   1 F= -.46681729E+03 E0= -.46681729E+03  d E =-.529916E-16  mag=     8.0000
  in kB      -2.00936    -1.94289    -3.41219    -0.07227    -0.18810    -0.64043
  largest force 265.0 meV/Å
point 41
DAV:  14    -0.466808240079E+03   -0.78875E-06   -0.14644E-05  5715   0.200E-02
   1 F= -.46680824E+03 E0= -.46680824E+03  d E =-.439451E-14  mag=     8.0000
  in kB      -2.92238    -2.95846    -5.42973    -0.00940    -0.38380    -0.78713
  largest force 584.0 meV/Å
point 42
DAV:  14    -0.466817304020E+03    0.40760E-06   -0.18295E-05  6000   0.162E-02
   1 F= -.46681730E+03 E0= -.46681730E+03  d E =-.844592E-16  mag=     8.0000
  in kB      -1.78665    -1.74905    -3.18914    -0.06095    -0.19598    -0.63153
  largest force 266.4 meV/Å
point 43
DAV:  14    -0.466817301829E+03   -0.44245E-07   -0.42715E-07  2280   0.564E-03
   1 F= -.46681730E+03 E0= -.46681730E+03  d E =-.655997E-16  mag=     8.0000
  in kB      -1.87687    -1.82834    -3.28289    -0.06457    -0.18894    -0.63402
  largest force 265.1 meV/Å
point 44
DAV:  14    -0.466817301477E+03    0.48845E-06   -0.98280E-07  2760   0.729E-03
   1 F= -.46681730E+03 E0= -.46681730E+03  d E =-.173267E-13  mag=     8.0000
  in kB      -1.88251    -1.83410    -3.29024    -0.06458    -0.18891    -0.63423
  largest force 263.9 meV/Å
point 45
DAV:  14    -0.466819668900E+03   -0.34674E-07   -0.47979E-07  2670   0.712E-03
   1 F= -.46681967E+03 E0= -.46681967E+03  d E =-.577479E-18  mag=     8.0000
  in kB      -1.30665    -1.19555    -2.27732    -0.27156     0.00153    -0.75308
  largest force 32.3 meV/Å
point 46
DAV:  14    -0.466820039884E+03    0.35892E-06   -0.42142E-07  2670   0.638E-03
   1 F= -.46682004E+03 E0= -.46682004E+03  d E =-.373451E-18  mag=     8.0000
  in kB      -1.15344    -1.01233    -1.90863    -0.32855     0.09109    -0.80406
  largest force 44.8 meV/Å
point 47
DAV:  14    -0.466820591417E+03    0.77678E-07   -0.77563E-07  2580   0.805E-03
   1 F= -.46682059E+03 E0= -.46682059E+03  d E =-.186455E-17  mag=     8.0000
  in kB      -1.15589    -0.98964    -1.79498    -0.36372     0.12290    -0.84188
  largest force 48.7 meV/Å
point 48
DAV:  14    -0.466821411041E+03   -0.48891E-07   -0.42612E-07  2685   0.697E-03
   1 F= -.46682141E+03 E0= -.46682141E+03  d E =-.579322E-18  mag=     8.0000
  in kB      -1.38666    -1.22072    -2.17136    -0.34607     0.08550    -0.83921
  largest force 83.7 meV/Å
point 49
DAV:  14    -0.466821435545E+03    0.18673E-06   -0.96753E-07  2700   0.925E-03
   1 F= -.46682144E+03 E0= -.46682144E+03  d E =-.635618E-16  mag=     8.0000
  in kB      -1.84752    -1.70323    -3.03146    -0.29488    -0.01255    -0.80891
  largest force 285.0 meV/Å
point 50
DAV:  14    -0.466822378816E+03    0.10175E-05   -0.25127E-06  3390   0.113E-02
   1 F= -.46682238E+03 E0= -.46682238E+03  d E =-.531303E-17  mag=     8.0000
  in kB      -1.45646    -1.51661    -2.84541    -0.41613    -0.01079    -0.87184
  largest force 100.9 meV/Å
point 51
DAV:  21    -0.466808772159E+03    0.12515E-05   -0.15027E-06  2895   0.113E-02
   1 F= -.46680877E+03 E0= -.46680877E+03  d E =-.188659E-14  mag=     8.0000
  in kB       0.01756    -0.80966    -2.25941    -0.98044    -0.22446    -1.32542
  largest force 660.6 meV/Å
point 52
DAV:  15    -0.466822565958E+03    0.13236E-05   -0.82367E-06  4320   0.137E-02
   1 F= -.46682257E+03 E0= -.46682257E+03  d E =-.652305E-18  mag=     8.0000
  in kB      -1.19842    -1.12874    -2.42668    -0.53459     0.01060    -1.02530
  largest force 52.4 meV/Å
point 53
DAV:  14    -0.466823004135E+03    0.18774E-05   -0.17288E-06  2865   0.134E-02
   1 F= -.46682300E+03 E0= -.46682300E+03  d E =-.406456E-17  mag=     8.0000
  in kB      -1.23665    -1.21075    -2.45460    -0.51814    -0.00630    -1.01181
  largest force 26.6 meV/Å
point 54
DAV:  14    -0.466823002464E+03   -0.44740E-07   -0.46608E-07  2250   0.662E-03
   1 F= -.46682300E+03 E0= -.46682300E+03  d E =-.549656E-17  mag=     8.0000
  in kB      -1.24020    -1.21374    -2.46794    -0.51834    -0.00615    -1.01133
  largest force 26.6 meV/Å
point 55
DAV:  14    -0.466823001843E+03   -0.65800E-07   -0.97022E-07  2664   0.103E-02
   1 F= -.46682300E+03 E0= -.46682300E+03  d E =-.376724E-12  mag=     8.0000
  in kB      -1.24027    -1.21438    -2.46660    -0.51883    -0.00609    -1.01160
  largest force 27.2 meV/Å
point 56
DAV:  14    -0.466823322812E+03   -0.29500E-07   -0.40681E-07  2424   0.668E-03
   1 F= -.46682332E+03 E0= -.46682332E+03  d E =-.331644E-14  mag=     8.0000
  in kB      -1.14890    -1.17387    -2.32279    -0.51514     0.05186    -1.01516
  largest force 9.1 meV/Å
point 57
DAV:  14    -0.466823502815E+03   -0.82655E-08   -0.20086E-07  2160   0.467E-03
   1 F= -.46682350E+03 E0= -.46682350E+03  d E =-.289621E-15  mag=     8.0000
  in kB      -1.15184    -1.20807    -2.35713    -0.50846     0.08208    -0.98572
  largest force 8.5 meV/Å
point 58
DAV:  14    -0.466823787593E+03    0.41022E-07   -0.79125E-07  2568   0.942E-03
   1 F= -.46682379E+03 E0= -.46682379E+03  d E =-.529133E-16  mag=     8.0000
  in kB      -1.19388    -1.23575    -2.34529    -0.49046     0.10594    -0.98116
  largest force 13.7 meV/Å
point 59
DAV:  14    -0.466823927637E+03    0.10332E-05   -0.87455E-07  2472   0.104E-02
   1 F= -.46682393E+03 E0= -.46682393E+03  d E =-.634408E-16  mag=     8.0000
  in kB      -1.17386    -1.27739    -2.34403    -0.48909     0.07978    -0.95038
  largest force 20.3 meV/Å
point 60
DAV:  14    -0.466824087916E+03    0.22002E-06   -0.11996E-06  2688   0.112E-02
   1 F= -.46682409E+03 E0= -.46682409E+03  d E =-.118532E-15  mag=     8.0000
  in kB      -1.33306    -1.40358    -2.50555    -0.44924     0.01647    -0.93336
  largest force 76.2 meV/Å
point 61
DAV:  14    -0.466823983870E+03    0.36551E-07   -0.20697E-06  2872   0.134E-02
   1 F= -.46682398E+03 E0= -.46682398E+03  d E =-.645984E-16  mag=     8.0000
  in kB      -1.49348    -1.60610    -2.71428    -0.41810    -0.07457    -0.87019
  largest force 143.9 meV/Å
point 62
DAV:  14    -0.466824462216E+03   -0.64607E-07   -0.98828E-07  2792   0.861E-03
   1 F= -.46682446E+03 E0= -.46682446E+03  d E =-.121578E-16  mag=     8.0000
  in kB      -1.24172    -1.36528    -2.56417    -0.52095     0.01808    -0.99421
  largest force 43.8 meV/Å
point 63
DAV:  14    -0.466825066740E+03    0.30417E-07   -0.16093E-06  2760   0.118E-02
   1 F= -.46682507E+03 E0= -.46682507E+03  d E =-.484362E-17  mag=     8.0000
  in kB      -1.03032    -1.11185    -2.27481    -0.58044     0.13459    -1.04029
  largest force 59.9 meV/Å
point 64
DAV:  14    -0.466825710939E+03    0.14406E-06   -0.72999E-07  2688   0.864E-03
   1 F= -.46682571E+03 E0= -.46682571E+03  d E =-.594054E-16  mag=     8.0000
  in kB      -1.36857    -1.32107    -2.26699    -0.49261     0.01595    -1.01147
  largest force 85.5 meV/Å
point 65
DAV:  14    -0.466825710410E+03   -0.28398E-07   -0.29086E-07  2208   0.556E-03
   1 F= -.46682571E+03 E0= -.46682571E+03  d E =-.553986E-16  mag=     8.0000
  in kB      -1.37795    -1.33107    -2.28027    -0.49260     0.01560    -1.01172
  largest force 85.9 meV/Å
point 66
DAV:  30    -0.466825715552E+03   -0.37236E-06   -0.15864E-05  5595   0.177E-02
   1 F= -.46682572E+03 E0= -.46682572E+03  d E =-.279506E-13  mag=     7.9995
  in kB      -1.35085    -1.30729    -2.24790    -0.49248     0.01531    -1.01400
  largest force 86.2 meV/Å
point 67
DAV:  14    -0.466826146789E+03    0.22399E-06   -0.70598E-07  2700   0.903E-03
   1 F= -.46682615E+03 E0= -.46682615E+03  d E =-.173701E-13  mag=     8.0000
  in kB      -1.23407    -1.24273    -2.42610    -0.53026     0.11997    -1.04755
  largest force 11.5 meV/Å
point 68
DAV:  14    -0.466826428331E+03    0.67916E-06   -0.53890E-06  3840   0.152E-02
   1 F= -.46682643E+03 E0= -.46682643E+03  d E =-.748789E-15  mag=     8.0000
  in kB      -1.13654    -1.20613    -2.52435    -0.55194     0.11669    -1.06948
  largest force 47.1 meV/Å
point 69
DAV:  14    -0.466827016349E+03    0.27016E-06   -0.67835E-07  2700   0.842E-03
   1 F= -.46682702E+03 E0= -.46682702E+03  d E =-.923100E-17  mag=     8.0000
  in kB      -0.99306    -1.25789    -2.64310    -0.57315     0.16438    -1.06563
  largest force 107.6 meV/Å
point 70
DAV:  14    -0.466825882445E+03    0.15565E-05   -0.76397E-06  4935   0.165E-02
   1 F= -.46682588E+03 E0= -.46682588E+03  d E =-.353637E-16  mag=     8.0000
  in kB      -1.56053    -2.97151    -3.38090    -0.52246     0.06659    -0.84313
  largest force 504.9 meV/Å
point 71
DAV:  14    -0.466828220293E+03   -0.20905E-06   -0.42318E-06  3405   0.122E-02
   1 F= -.46682822E+03 E0= -.46682822E+03  d E =-.125282E-17  mag=     8.0000
  in kB      -1.09727    -1.28706    -2.66216    -0.57644     0.21716    -1.01069
  largest force 41.5 meV/Å
point 72
DAV:  14    -0.466829251232E+03    0.10034E-05   -0.11686E-06  2760   0.111E-02
   1 F= -.46682925E+03 E0= -.46682925E+03  d E =-.359841E-14  mag=     8.0000
  in kB      -1.69146    -2.03827    -2.62454    -0.52625     0.08163    -0.80471
  largest force 272.7 meV/Å
point 73
DAV:  14    -0.466830339507E+03   -0.24272E-06   -0.72176E-07  2730   0.745E-03
   1 F= -.46683034E+03 E0= -.46683034E+03  d E =-.993781E-15  mag=     8.0000
  in kB      -1.57362    -2.22419    -2.66574    -0.55903     0.08989    -0.83291
  largest force 297.8 meV/Å
point 74
DAV:  14    -0.466831313447E+03    0.89734E-07   -0.49659E-06  4335   0.115E-02
   1 F= -.46683131E+03 E0= -.46683131E+03  d E =-.228685E-21  mag=     8.0000
  in kB      -0.53219    -1.10091    -2.87686    -0.66562     0.31479    -1.20981
  largest force 324.1 meV/Å
point 75
DAV:  14    -0.466833241130E+03    0.94195E-07   -0.43705E-07  2700   0.675E-03
   1 F= -.46683324E+03 E0= -.46683324E+03  d E =-.118752E-16  mag=     8.0000
  in kB      -1.69095    -2.28538    -3.25270    -0.59462     0.06273    -0.76270
  largest force 249.5 meV/Å
point 76
DAV:  14    -0.466833240967E+03   -0.34452E-08   -0.92783E-08  2250   0.300E-03
   1 F= -.46683324E+03 E0= -.46683324E+03  d E =-.113463E-16  mag=     8.0000
  in kB      -1.69635    -2.29147    -3.25909    -0.59347     0.06146    -0.76303
  largest force 249.3 meV/Å
point 77
DAV:  33    -0.466833244551E+03    0.19303E-05   -0.49140E-06  3720   0.146E-02
   1 F= -.46683324E+03 E0= -.46683324E+03  d E =-.583802E-12  mag=     7.9995
  in kB      -1.69328    -2.28362    -3.24814    -0.59399     0.06461    -0.76210
  largest force 249.5 meV/Å
point 78
DAV:  14    -0.466835623740E+03    0.17654E-05   -0.14931E-06  2865   0.107E-02
   1 F= -.46683562E+03 E0= -.46683562E+03  d E =-.435341E-13  mag=     8.0000
  in kB      -1.29519    -1.40924    -2.70910    -0.62468     0.29577    -0.94072
  largest force 31.1 meV/Å
point 79
DAV:  14    -0.466836421854E+03    0.56209E-06   -0.94458E-07  2700   0.951E-03
   1 F= -.46683642E+03 E0= -.46683642E+03  d E =-.410802E-14  mag=     8.0000
  in kB      -1.13434    -1.10115    -2.57805    -0.61118     0.39504    -0.93146
  largest force 55.9 meV/Å
point 80
DAV:  14    -0.466837625834E+03    0.50182E-06   -0.10341E-06  2700   0.109E-02
   1 F= -.46683763E+03 E0= -.46683763E+03  d E =-.264988E-14  mag=     8.0000
  in kB      -1.32734    -1.03813    -2.61066    -0.52938     0.30248    -0.94686
  largest force 75.9 meV/Å
point 81
DAV:  14    -0.466838730852E+03    0.16196E-07   -0.77678E-07  2700   0.903E-03
   1 F= -.46683873E+03 E0= -.46683873E+03  d E =-.117124E-13  mag=     8.0000
  in kB      -1.55804    -1.48152    -2.73438    -0.53576     0.16997    -0.83825
  largest force 107.5 meV/Å
point 82
DAV:  14    -0.466839539452E+03    0.17000E-06   -0.85997E-07  2715   0.916E-03
   1 F= -.46683954E+03 E0= -.46683954E+03  d E =-.916262E-14  mag=     8.0000
  in kB      -1.45739    -1.67283    -2.73343    -0.58535     0.15638    -0.90404
  largest force 98.8 meV/Å
point 83
DAV:  15    -0.466835525289E+03    0.10628E-05   -0.15642E-05  5535   0.151E-02
   1 F= -.46683553E+03 E0= -.46683553E+03  d E =-.305189E-12  mag=     8.0000
  in kB      -1.90252    -2.70927    -3.44086    -0.74678    -0.19675    -0.82103
  largest force 352.7 meV/Å
point 84
DAV:  14    -0.466840193792E+03    0.31129E-06   -0.53987E-06  4185   0.135E-02
   1 F= -.46684019E+03 E0= -.46684019E+03  d E =-.369725E-14  mag=     8.0000
  in kB      -1.17480    -1.38818    -2.44057    -0.58964     0.32866    -1.04894
  largest force 72.0 meV/Å
point 85
DAV:  14    -0.466841616772E+03    0.25480E-06   -0.75783E-07  2715   0.782E-03
   1 F= -.46684162E+03 E0= -.46684162E+03  d E =-.248644E-13  mag=     8.0000
  in kB      -1.53202    -1.43578    -2.75221    -0.55317     0.18858    -0.88554
  largest force 83.9 meV/Å
point 86
DAV:  14    -0.466842151750E+03    0.13587E-06   -0.19947E-06  3240   0.970E-03
   1 F= -.46684215E+03 E0= -.46684215E+03  d E =-.561449E-12  mag=     8.0000
  in kB      -2.16968    -2.05279    -3.58084    -0.59663    -0.13222    -0.60359
  largest force 305.3 meV/Å
point 87
DAV:  14    -0.466842150709E+03   -0.29897E-07   -0.29665E-07  2250   0.537E-03
   1 F= -.46684215E+03 E0= -.46684215E+03  d E =-.556421E-12  mag=     8.0000
  in kB      -2.17133    -2.05446    -3.58142    -0.59641    -0.13301    -0.60372
  largest force 303.1 meV/Å
```

Strain 4 is ε₄ = 1.5%.

```
point 1
DAV:  36    -0.466779219878E+03    0.87405E-06   -0.49972E-06  3128   0.163E-02
   1 F= -.46677922E+03 E0= -.46677922E+03  d E =-.145228E-18  mag=     7.9999
  in kB      -1.46439    -3.10978    -2.60477     0.85930    -5.50260     0.28727
  largest force 670.1 meV/Å
point 2
DAV:  23    -0.466798078579E+03   -0.69514E-07   -0.24990E-06  2600   0.146E-02
   1 F= -.46679808E+03 E0= -.46679808E+03  d E =-.316749E-20  mag=     8.0000
  in kB      -1.91255    -1.30353    -2.23867     0.20569    -0.55570     0.05697
  largest force 77.9 meV/Å
point 3
DAV:  17    -0.466798731434E+03   -0.19919E-05   -0.15572E-05  4320   0.193E-02
   1 F= -.46679873E+03 E0= -.46679873E+03  d E =-.381720E-21  mag=     8.0000
  in kB      -1.97345    -1.27791    -2.40861     0.14230    -0.30019     0.03640
  largest force 19.2 meV/Å
point 4
DAV:  29    -0.466782966443E+03    0.30093E-07   -0.89335E-06  3192   0.167E-02
   1 F= -.46678297E+03 E0= -.46678297E+03  d E =-.604492E-17  mag=     8.0000
  in kB      -2.04789    -1.59484    -3.29911     0.01643     0.77964     0.24406
  largest force 330.1 meV/Å
point 5
DAV:  18    -0.466798656391E+03   -0.14341E-05   -0.16742E-05  4016   0.142E-02
   1 F= -.46679866E+03 E0= -.46679866E+03  d E =-.136039E-17  mag=     8.0000
  in kB      -1.98607    -1.44274    -2.62252     0.14134    -0.19960     0.09146
  largest force 53.8 meV/Å
point 6
DAV:  14    -0.466798947418E+03    0.17698E-05   -0.12532E-05  4704   0.145E-02
   1 F= -.46679895E+03 E0= -.46679895E+03  d E =-.685228E-17  mag=     8.0000
  in kB      -1.96643    -1.46332    -2.54344     0.16204    -0.29895     0.10508
  largest force 43.5 meV/Å
point 7
DAV:  32    -0.466799000937E+03    0.38275E-07   -0.69535E-07  3135   0.825E-03
   1 F= -.46679900E+03 E0= -.46679900E+03  d E =-.265798E-15  mag=     8.0050
  in kB      -1.99787    -1.46259    -2.49999     0.15301    -0.30514     0.08797
  largest force 40.5 meV/Å
point 8
DAV:  14    -0.466799104978E+03    0.13848E-06   -0.80373E-07  2835   0.880E-03
   1 F= -.46679910E+03 E0= -.46679910E+03  d E =-.427167E-18  mag=     8.0000
  in kB      -1.94907    -1.38416    -2.45865     0.16004    -0.36476     0.11876
  largest force 9.8 meV/Å
point 9
DAV:  14    -0.466799148847E+03   -0.19318E-07   -0.56226E-07  2250   0.651E-03
   1 F= -.46679915E+03 E0= -.46679915E+03  d E =-.230299E-16  mag=     8.0000
  in kB      -1.89345    -1.35161    -2.36577     0.17218    -0.36179     0.12697
  largest force 10.5 meV/Å
point 10
DAV:  14    -0.466799222409E+03   -0.22315E-07   -0.43958E-07  2250   0.683E-03
   1 F= -.46679922E+03 E0= -.46679922E+03  d E =-.758638E-16  mag=     8.0000
  in kB      -1.87796    -1.37085    -2.38714     0.17491    -0.42348     0.11324
  largest force 10.2 meV/Å
point 11
DAV:  14    -0.466799278786E+03   -0.26306E-07   -0.34734E-07  2250   0.502E-03
   1 F= -.46679928E+03 E0= -.46679928E+03  d E =-.260958E-15  mag=     8.0000
  in kB      -1.93817    -1.41342    -2.52396     0.17145    -0.38812     0.10992
  largest force 4.9 meV/Å
point 12
DAV:  14    -0.466799278902E+03    0.11054E-06   -0.58344E-08  2250   0.256E-03
   1 F= -.46679928E+03 E0= -.46679928E+03  d E =-.346388E-15  mag=     8.0000
  in kB      -1.93866    -1.41403    -2.52243     0.17143    -0.38794     0.10967
  largest force 4.0 meV/Å
```

The last point's cell, positions and forces are:

```
  volume of cell :      817.23
      direct lattice vectors                 reciprocal lattice vectors
     6.336497300  0.009048000 -0.039827200     0.157751508 -0.025080448 -0.015941943
     1.045036100  6.518221200  0.086320300    -0.000288554  0.153608181 -0.011011907
     2.226953200  1.423409100 19.797177700     0.000318617 -0.000720223  0.050528194

 POSITION                                       TOTAL-FORCE (eV/Angst)
 -----------------------------------------------------------------------------------
      2.57890      3.90615      0.09932         0.000192      0.000385      0.001021
      4.91237      3.10674      1.69845         0.000104     -0.000372      0.000679
      2.18276      4.54536      1.40937        -0.000067     -0.000388      0.000970
      7.93788      3.01024     13.05307        -0.001976      0.001193      0.003254
      7.50626      2.95007     14.18107         0.001250     -0.001573     -0.002070
      8.22891      6.00950     19.57776        -0.000231      0.000939      0.000477
      1.29842      1.55655      9.85159         0.000185     -0.001590     -0.000078
      5.61533      5.03143     10.12682         0.002494     -0.002610      0.001110
      5.52023      4.95486     13.18164         0.001478     -0.001846      0.000355
      5.05129      1.03914     11.28868        -0.002068      0.000174      0.002783
      5.91331      3.99086      9.58902        -0.001949      0.002246     -0.002003
      4.30551      2.53191     14.51738         0.001423     -0.000322      0.000449
      4.63424      1.62896     19.58342         0.000416     -0.000286      0.001157
      4.91813      0.17296      1.36779         0.000202     -0.001390      0.000506
      2.01523      0.84740      1.09556        -0.000169     -0.000103      0.000728
      7.99118      5.95213     14.41842         0.001019      0.001849      0.000758
      8.21818      6.66764     13.47277        -0.002560     -0.001544     -0.001541
      8.24981      3.07537     19.25095         0.000002      0.000489      0.000210
      5.01094      2.21206     11.57347         0.001187      0.000479     -0.002412
      2.07035      5.14747     10.96035         0.002077     -0.000776     -0.000645
      4.44512      1.34666     14.32650        -0.001707      0.000157     -0.000242
      2.39772      1.12184     10.10244        -0.001343      0.001876     -0.000819
      2.44652      4.44463     10.05129        -0.001966      0.001040      0.000321
      4.33577      5.18614     13.14371        -0.001524      0.002205      0.001985
      3.78573      2.59863      7.31793         0.000520     -0.000674     -0.000472
      3.47719      7.31587     16.97858         0.000494     -0.000752      0.000155
      7.41023      6.05532      6.97382         0.000804     -0.000182     -0.000492
      5.77822      3.75918     17.28444         0.000288     -0.000083      0.000321
      4.39061      5.33413      4.11948        -0.000994      0.000600     -0.000503
      1.05307      2.42808      3.71642         0.000507     -0.000329      0.000578
      4.22778      5.86257      7.33060         0.001578      0.000720     -0.000561
      7.60084      5.78155      3.73379        -0.000490     -0.000003     -0.002597
      2.65368      4.10174     16.94305        -0.000230      0.000081      0.001032
      6.97286      2.78259      6.89045         0.002326      0.000059      0.000199
      6.61129      6.92481     17.31599         0.000260     -0.000369      0.001094
      4.17146      2.01427      4.04248        -0.000403      0.001446      0.000745
      0.56618      2.89594      0.96493        -0.000603     -0.000332     -0.001709
      4.02546      1.85827      0.22195        -0.000550      0.000081     -0.001534
      3.40304      7.51467     19.78530         0.000367      0.000679     -0.001883
      4.45954      5.17398      1.29205        -0.000340     -0.001175     -0.001329
 -----------------------------------------------------------------------------------
    total drift:                                0.005089      0.002716      0.002551
```

Strain 4 reversed is ε₄ = −1.5%.

```
point 1
DAV:  29    -0.466780617216E+03    0.11722E-05   -0.13779E-05  4600   0.200E-02
   1 F= -.46678062E+03 E0= -.46678062E+03  d E =-.481088E-17  mag=     8.0000
  in kB      -1.90760     0.84590    -1.82698    -0.80872     5.32203    -0.00272
  largest force 636.9 meV/Å
point 2
DAV:   5    -0.466799033372E+03   -0.18918E-06   -0.19125E-06  2736   0.130E-02
   1 F= -.46679903E+03 E0= -.46679903E+03  d E =-.697515E-21  mag=     8.0000
  in kB      -1.44549    -0.87246    -2.06758    -0.10978     0.46436     0.20860
  largest force 76.6 meV/Å
point 3
DAV:  11    -0.466799529024E+03   -0.21792E-06   -0.10532E-05  4192   0.184E-02
   1 F= -.46679953E+03 E0= -.46679953E+03  d E =-.822432E-22  mag=     8.0000
  in kB      -1.51457    -1.18834    -2.31115    -0.07337     0.34115     0.23718
  largest force 12.6 meV/Å
point 4
DAV:  16    -0.466794880473E+03    0.19366E-05   -0.19287E-06  2992   0.128E-02
   1 F= -.46679488E+03 E0= -.46679488E+03  d E =-.419242E-18  mag=     8.0000
  in kB      -1.65708    -2.06719    -2.98430     0.05328     0.07266     0.31267
  largest force 224.0 meV/Å
point 5
DAV:  14    -0.466799457899E+03    0.13344E-06   -0.61879E-06  3728   0.157E-02
   1 F= -.46679946E+03 E0= -.46679946E+03  d E =-.876851E-20  mag=     8.0000
  in kB      -1.53457    -1.31798    -2.42095    -0.05604     0.30664     0.22935
  largest force 38.8 meV/Å
point 6
DAV:  14    -0.466799528992E+03    0.89476E-07   -0.12642E-06  2865   0.844E-03
   1 F= -.46679953E+03 E0= -.46679953E+03  d E =-.327778E-22  mag=     8.0000
  in kB      -1.52042    -1.18518    -2.29156    -0.07332     0.34390     0.23687
  largest force 9.2 meV/Å
point 7
DAV:  14    -0.466799595903E+03   -0.10441E-08   -0.49541E-07  2250   0.674E-03
   1 F= -.46679960E+03 E0= -.46679960E+03  d E =-.342475E-20  mag=     8.0000
  in kB      -1.46802    -1.13644    -2.21611    -0.07743     0.35321     0.21923
  largest force 5.4 meV/Å
point 8
DAV:  14    -0.466799605920E+03   -0.21977E-07   -0.31417E-07  2250   0.466E-03
   1 F= -.46679961E+03 E0= -.46679961E+03  d E =-.368387E-19  mag=     8.0000
  in kB      -1.46949    -1.14102    -2.26241    -0.07570     0.35758     0.21603
  largest force 4.4 meV/Å
point 9
DAV:  14    -0.466799663305E+03   -0.27176E-07   -0.39832E-07  2250   0.565E-03
   1 F= -.46679966E+03 E0= -.46679966E+03  d E =-.114489E-18  mag=     8.0000
  in kB      -1.50635    -1.17819    -2.36702    -0.08038     0.35862     0.21071
  largest force 4.7 meV/Å
point 10
DAV:  14    -0.466799702440E+03    0.17531E-07   -0.31430E-07  2250   0.599E-03
   1 F= -.46679970E+03 E0= -.46679970E+03  d E =-.178581E-18  mag=     8.0000
  in kB      -1.50719    -1.19452    -2.34834    -0.08463     0.34350     0.22485
  largest force 3.1 meV/Å
point 11
DAV:  14    -0.466799688809E+03    0.15551E-06   -0.77256E-07  2700   0.878E-03
   1 F= -.46679969E+03 E0= -.46679969E+03  d E =-.292351E-18  mag=     8.0000
  in kB      -1.52325    -1.22639    -2.27184    -0.08005     0.27552     0.21954
  largest force 10.3 meV/Å
point 12
DAV:  14    -0.466799584666E+03   -0.34604E-07   -0.43161E-07  2340   0.677E-03
   1 F= -.46679958E+03 E0= -.46679958E+03  d E =-.106352E-18  mag=     8.0000
  in kB      -1.49050    -1.18436    -2.12148    -0.07698     0.24343     0.20171
  largest force 15.2 meV/Å
point 13
DAV:  14    -0.466799758027E+03    0.66124E-07   -0.61693E-07  2475   0.849E-03
   1 F= -.46679976E+03 E0= -.46679976E+03  d E =-.569766E-19  mag=     8.0000
  in kB      -1.43601    -1.11257    -2.12984    -0.09128     0.30031     0.18660
  largest force 6.6 meV/Å
point 14
DAV:  18    -0.466792427627E+03    0.18943E-05   -0.38830E-06  3435   0.152E-02
   1 F= -.46679243E+03 E0= -.46679243E+03  d E =-.120937E-20  mag=     8.0000
  in kB      -1.11744    -0.74307    -2.57524    -0.15335     0.67119     0.11498
  largest force 82.8 meV/Å
point 15
DAV:  15    -0.466799815237E+03   -0.16123E-05   -0.88793E-06  4305   0.145E-02
   1 F= -.46679982E+03 E0= -.46679982E+03  d E =-.935809E-19  mag=     8.0000
  in kB      -1.44269    -1.13219    -2.31841    -0.10590     0.35329     0.18619
  largest force 14.8 meV/Å
point 16
DAV:  14    -0.466799882798E+03    0.54892E-06   -0.12200E-06  2925   0.946E-03
   1 F= -.46679988E+03 E0= -.46679988E+03  d E =-.110961E-18  mag=     8.0000
  in kB      -1.44809    -1.13395    -2.23555    -0.09481     0.32157     0.18475
  largest force 6.0 meV/Å
point 17
DAV:  14    -0.466799750924E+03    0.15309E-06   -0.58403E-07  2595   0.817E-03
   1 F= -.46679975E+03 E0= -.46679975E+03  d E =-.128677E-18  mag=     8.0000
  in kB      -1.51928    -1.20966    -2.21931    -0.08146     0.26907     0.20210
  largest force 16.9 meV/Å
point 18
DAV:  14    -0.466799887992E+03   -0.38563E-09   -0.35508E-07  2250   0.630E-03
   1 F= -.46679989E+03 E0= -.46679989E+03  d E =-.143761E-18  mag=     8.0000
  in kB      -1.48853    -1.17301    -2.26899    -0.08867     0.30869     0.18292
  largest force 3.8 meV/Å
point 19
DAV:  14    -0.466799888087E+03   -0.10958E-07   -0.89548E-08  2250   0.326E-03
   1 F= -.46679989E+03 E0= -.46679989E+03  d E =-.140633E-18  mag=     8.0000
  in kB      -1.48876    -1.17336    -2.26814    -0.08857     0.30881     0.18297
  largest force 2.7 meV/Å
```

The last point's cell, positions and forces are:

```
  volume of cell :      817.23
      direct lattice vectors                 reciprocal lattice vectors
     6.336497300  0.009646400 -0.039967400     0.157751508 -0.025322413 -0.016319965
     1.045036100  6.517659600 -0.011448900    -0.000288552  0.153460276 -0.008708894
     2.226953200  1.126594900 19.778052700     0.000318617  0.000037662  0.050523074

 POSITION                                       TOTAL-FORCE (eV/Angst)
 -----------------------------------------------------------------------------------
      2.56755      3.90126      0.04225        -0.000530      0.000556      0.000063
      4.90324      3.12688      1.64619         0.000031      0.000102     -0.002341
      2.17197      4.55728      1.34432        -0.000021      0.000183     -0.001576
      7.93373      2.76276     12.95652        -0.000101     -0.000335      0.000783
      7.50120      2.71031     14.08435        -0.000430      0.000011      0.000031
      8.22076      5.70347     19.48532         0.000150      0.000467     -0.001628
      1.32196      1.41451      9.82543         0.000258      0.001157      0.002025
      5.59029      4.87712     10.05850         0.000715     -0.000444      0.000601
      5.50942      4.71932     13.11483        -0.002334      0.000399     -0.001348
      5.08075      0.87582     11.27862         0.000788      0.001862      0.000901
      5.90395      3.81665      9.57058        -0.000470     -0.000198      0.001329
      4.27621      2.28541     14.49128         0.000444     -0.000597     -0.000898
      4.62519      1.32372     19.55789        -0.000661      0.000777     -0.000692
      4.90737      0.18774      1.36543        -0.000155      0.000134     -0.002055
      2.00657      0.85757      1.08000        -0.000033      0.000036     -0.000685
      7.98455      5.68319     14.34091        -0.000101      0.000663      0.000776
      8.19852      6.40880     13.39993        -0.000673     -0.000775     -0.000802
      8.23961      2.76427     19.20618         0.000188      0.000292     -0.001960
      5.01181      2.04633     11.56800        -0.001481     -0.001607      0.001049
      2.09792      4.99417     10.87510         0.000875     -0.002378     -0.000036
      4.43438      1.09983     14.31797        -0.000371     -0.000332     -0.000902
      2.42530      0.98184     10.06215        -0.000265     -0.000387      0.000558
      2.44897      4.30436      9.94609        -0.000236      0.001129      0.001335
      4.32194      4.93727     13.09673         0.002072     -0.000427      0.000984
      3.84860      2.53308      7.26140         0.000835     -0.000124      0.002439
      3.47265      6.98554     16.86927         0.000188     -0.000163     -0.000021
      7.47387      5.96613      6.92334         0.000484     -0.000025      0.001493
      5.76660      3.43214     17.23342        -0.000497      0.000518     -0.000336
      4.37288      5.37697      4.03351        -0.000543      0.000026      0.000467
      1.03191      2.45038      3.67868        -0.000554     -0.000142      0.000293
      4.29462      5.79928      7.25202         0.001281     -0.000426      0.000917
      7.58197      5.79782      3.66323        -0.000226      0.000299      0.000211
      2.63898      3.77867     16.89167        -0.000668     -0.000500     -0.000858
      7.03688      2.69870      6.87130         0.001779     -0.000143      0.000592
      6.60320      6.59975     17.20718        -0.000059      0.000672     -0.000975
      4.15115      2.04973      3.98727         0.000540      0.000128      0.000101
      6.89284      2.91100      0.88009        -0.000424     -0.000106     -0.000118
      4.01554      1.85633      0.19026         0.000263     -0.000104      0.000258
      3.39409      7.20972     19.67623        -0.000468     -0.000102      0.000088
      4.44912      5.18661      1.21023         0.000410     -0.000095     -0.000065
 -----------------------------------------------------------------------------------
    total drift:                                0.002258      0.000233     -0.000300
```

Strain 5 is ε₅ = 1.5%.

```
point 1
DAV:  31    -0.466788207668E+03    0.16655E-05   -0.11729E-05  4040   0.191E-02
   1 F= -.46678821E+03 E0= -.46678821E+03  d E =-.422123E-24  mag=     8.0000
  in kB      -2.35568    -0.43964     0.08984     0.07149     0.05963    -3.45527
  largest force 480.8 meV/Å
point 2
DAV:  18    -0.466799750447E+03   -0.39595E-06   -0.79363E-06  3648   0.141E-02
   1 F= -.46679975E+03 E0= -.46679975E+03  d E =-.587686E-17  mag=     8.0000
  in kB      -1.87409    -1.02747    -1.93793    -0.04887    -0.14898    -0.46414
  largest force 61.5 meV/Å
point 3
DAV:  13    -0.466800204010E+03   -0.97993E-06   -0.90454E-06  3648   0.166E-02
   1 F= -.46680020E+03 E0= -.46680020E+03  d E =-.143028E-20  mag=     8.0000
  in kB      -1.72572    -1.15361    -2.25171    -0.02970    -0.15761    -0.31316
  largest force 6.8 meV/Å
point 4
DAV:  16    -0.466798262685E+03    0.33086E-06   -0.16531E-05  4520   0.153E-02
   1 F= -.46679826E+03 E0= -.46679826E+03  d E =-.184514E-23  mag=     8.0000
  in kB      -1.39580    -1.71914    -3.27603     0.03224    -0.13052     0.29326
  largest force 191.1 meV/Å
point 5
DAV:  16    -0.466800505835E+03    0.19485E-05   -0.11241E-05  4024   0.154E-02
   1 F= -.46680051E+03 E0= -.46680051E+03  d E =-.142104E-17  mag=     8.0000
  in kB      -1.68995    -1.27167    -2.39924    -0.01453    -0.15191    -0.23974
  largest force 36.4 meV/Å
point 6
DAV:  40    -0.466800503087E+03   -0.24450E-06   -0.45270E-06  4200   0.132E-02
   1 F= -.46680050E+03 E0= -.46680050E+03  d E =-.127661E-19  mag=     7.9999
  in kB      -1.70413    -1.27137    -2.42528    -0.01466    -0.15050    -0.23798
  largest force 37.2 meV/Å
point 7
DAV:  14    -0.466800656012E+03    0.27162E-06   -0.47356E-07  2475   0.629E-03
   1 F= -.46680066E+03 E0= -.46680066E+03  d E =-.266024E-17  mag=     8.0000
  in kB      -1.70382    -1.18100    -2.12519    -0.02364    -0.13044    -0.24346
  largest force 7.6 meV/Å
point 8
DAV:  14    -0.466800665349E+03    0.66459E-06   -0.36526E-06  2790   0.834E-03
   1 F= -.46680067E+03 E0= -.46680067E+03  d E =-.374501E-16  mag=     8.0000
  in kB      -1.68568    -1.14514    -1.99620    -0.02881    -0.10990    -0.25875
  largest force 16.0 meV/Å
point 9
DAV:  14    -0.466800715292E+03   -0.56381E-07   -0.59451E-07  2250   0.658E-03
   1 F= -.46680072E+03 E0= -.46680072E+03  d E =-.277070E-16  mag=     8.0000
  in kB      -1.69775    -1.18186    -2.12634    -0.01880    -0.12132    -0.25639
  largest force 5.6 meV/Å
point 10
DAV:  14    -0.466800759628E+03    0.25393E-08   -0.21766E-07  2250   0.446E-03
   1 F= -.46680076E+03 E0= -.46680076E+03  d E =-.193183E-16  mag=     8.0000
  in kB      -1.71165    -1.19679    -2.15826    -0.01830    -0.11742    -0.23529
  largest force 4.5 meV/Å
point 11
DAV:  14    -0.466800759682E+03   -0.27539E-08   -0.48390E-08  2250   0.236E-03
   1 F= -.46680076E+03 E0= -.46680076E+03  d E =-.199771E-16  mag=     8.0000
  in kB      -1.71157    -1.19674    -2.15737    -0.01829    -0.11742    -0.23553
  largest force 3.9 meV/Å
```

The last point's cell, positions and forces are:

```
  volume of cell :      817.23
      direct lattice vectors                 reciprocal lattice vectors
     6.336198100  0.009347200  0.007626400     0.157881363 -0.025200013 -0.017314157
     1.045316900  6.517940400  0.045273500    -0.000214616  0.153525592 -0.009858237
     2.375360300  1.275002000 19.804317300    -0.000060308 -0.000341262  0.050523244

 POSITION                                       TOTAL-FORCE (eV/Angst)
 -----------------------------------------------------------------------------------
      2.57790      3.91092      0.08676         0.001433     -0.000669     -0.000166
      4.90089      3.12397      1.70543         0.000023     -0.000173     -0.000601
      2.17248      4.55856      1.38977        -0.001224      0.000741      0.000847
      8.09094      2.88086     13.07471        -0.000136      0.000234      0.000894
      7.66266      2.83037     14.20440         0.000590     -0.000684     -0.001932
      8.37953      5.86357     19.58984        -0.000460      0.001022      0.002189
      1.38657      1.48220      9.85605        -0.001217     -0.000668     -0.001635
      5.64264      4.94979     10.12818        -0.000373     -0.000156      0.000341
      5.65945      4.83703     13.18120        -0.000219     -0.001372     -0.000626
      5.14333      0.94338     11.33270        -0.001491     -0.000690      0.001159
      5.95157      3.90109      9.61314        -0.000590      0.000734     -0.001238
      4.45375      2.42225     14.54142         0.000839      0.000230      0.000083
      4.78422      1.48291     19.60228         0.000845     -0.000266      0.000212
      4.90735      0.18788      1.39997         0.000184     -0.000933     -0.000577
      2.00731      0.85967      1.09930        -0.001234      0.000470      0.000475
      8.13158      5.82118     14.43965         0.000537      0.000880      0.000815
      8.34598      6.54318     13.49599        -0.000676     -0.000246     -0.000951
      8.40122      2.92696     19.28584        -0.000651     -0.000021      0.002726
      5.10306      2.11815     11.60986         0.001534      0.000465     -0.002742
      2.11513      5.07363     10.93515        -0.000007     -0.000691     -0.000193
      4.60389      1.23527     14.37079        -0.000155     -0.000152      0.000538
      2.48124      1.04860     10.12788        -0.000063      0.000345      0.001753
      2.49248      4.37297     10.02484        -0.001038      0.000952     -0.000844
      4.47421      5.06329     13.13665         0.001090      0.001685      0.000658
      3.83415      2.54083      7.31806         0.000073     -0.001447      0.001183
      3.64256      7.15502     16.94655         0.000795     -0.000612      0.000441
      7.45472      5.97539      7.00853        -0.000262     -0.002115      0.001566
      5.93948      3.60071     17.29949        -0.000187      0.001205      0.001591
      4.36100      5.36435      4.10596         0.000223      0.000437     -0.000984
      1.02398      2.44485      3.70095         0.000762      0.000266     -0.001390
      4.27210      5.80283      7.32535        -0.000281     -0.000115      0.000666
      7.57304      5.79461      3.75361         0.000810     -0.000490      0.001083
      2.81550      3.94665     16.93196        -0.000386      0.000187     -0.000698
      7.02223      2.70228      6.93645         0.000075      0.000393      0.000557
      6.77345      6.76746     17.31093        -0.000010      0.000331     -0.001880
      4.14208      2.04044      4.04136         0.000665      0.000408      0.000867
      6.89586      2.91495      0.94954         0.001049     -0.001073      0.001107
      4.02334      1.86434      0.23318        -0.000961      0.001235     -0.003608
      3.55210      7.36923     19.75280         0.002138      0.001300     -0.001783
      4.45060      5.18762      1.28177        -0.002044     -0.000946      0.000101
 -----------------------------------------------------------------------------------
    total drift:                                0.002775     -0.002923      0.002693
```

Strain 5 reversed is ε₅ = −1.5%.

```
point 1
DAV:  30    -0.466785832711E+03   -0.50299E-07   -0.95989E-06  3984   0.198E-02
   1 F= -.46678583E+03 E0= -.46678583E+03  d E =-.298775E-18  mag=     7.9999
  in kB      -0.98682    -1.96825    -4.59891    -0.00847    -0.22539     3.77187
  largest force 458.6 meV/Å
point 2
DAV:  21    -0.466797496350E+03    0.50232E-06   -0.36661E-06  2816   0.152E-02
   1 F= -.46679750E+03 E0= -.46679750E+03  d E =-.200908E-20  mag=     8.0000
  in kB      -1.50447    -1.35253    -2.62966     0.12802    -0.00226     0.79431
  largest force 39.9 meV/Å
point 3
DAV:   5    -0.466795755984E+03   -0.23253E-06   -0.23781E-06  2664   0.155E-02
   1 F= -.46679576E+03 E0= -.46679576E+03  d E =-.860901E-24  mag=     8.0000
  in kB      -2.21382    -1.07531    -2.06889     0.17518     0.05778    -0.47000
  largest force 94.0 meV/Å
point 4
DAV:  24    -0.466797838406E+03   -0.28324E-06   -0.21642E-06  2536   0.136E-02
   1 F= -.46679784E+03 E0= -.46679784E+03  d E =-.276462E-18  mag=     8.0000
  in kB      -1.80989    -1.33471    -2.51673     0.13448     0.00595     0.51251
  largest force 34.7 meV/Å
point 5
DAV:  14    -0.466797785477E+03    0.15042E-05   -0.28585E-06  3064   0.124E-02
   1 F= -.46679779E+03 E0= -.46679779E+03  d E =-.164170E-16  mag=     8.0000
  in kB      -1.85013    -1.39533    -2.47896     0.11313    -0.03170     0.43894
  largest force 48.6 meV/Å
point 6
DAV:  14    -0.466797749423E+03   -0.29388E-06   -0.43057E-06  3552   0.133E-02
   1 F= -.46679775E+03 E0= -.46679775E+03  d E =-.871647E-16  mag=     8.0000
  in kB      -1.74146    -1.39540    -2.48883     0.09121    -0.00913     0.48214
  largest force 53.2 meV/Å
point 7
DAV:  14    -0.466798477862E+03   -0.15967E-07   -0.19870E-07  2160   0.484E-03
   1 F= -.46679848E+03 E0= -.46679848E+03  d E =-.899248E-18  mag=     8.0000
  in kB      -1.56703    -1.35769    -2.69323     0.08713    -0.01507     0.68907
  largest force 13.7 meV/Å
point 8
DAV:  14    -0.466798815396E+03   -0.15380E-06   -0.46903E-06  2720   0.142E-02
   1 F= -.46679882E+03 E0= -.46679882E+03  d E =-.843152E-17  mag=     8.0000
  in kB      -1.62990    -1.38870    -2.71400     0.10004    -0.04801     0.64834
  largest force 10.1 meV/Å
```

The point above is the first whose force is down to about 10 meV/Å, and is the one used. Its positions weren't kept. The relaxation went on, with restarts, and the atoms slid towards a lower structure. It was stopped before they had settled. Those later points were:

```
point 9
DAV:  14    -0.466799021240E+03    0.58735E-07   -0.77935E-07  2616   0.895E-03
   1 F= -.46679902E+03 E0= -.46679902E+03  d E =-.508530E-16  mag=     8.0000
  in kB      -1.72093    -1.42775    -2.66372     0.09789    -0.01443     0.57281
  largest force 19.5 meV/Å
point 10
DAV:  14    -0.466799398766E+03   -0.24240E-07   -0.20132E-06  2992   0.116E-02
   1 F= -.46679940E+03 E0= -.46679940E+03  d E =-.516047E-16  mag=     8.0000
  in kB      -1.81280    -1.47991    -2.55751     0.13288    -0.01734     0.46866
  largest force 46.0 meV/Å
point 11
DAV:  15    -0.466800095106E+03   -0.12856E-05   -0.89769E-06  4352   0.176E-02
   1 F= -.46680010E+03 E0= -.46680010E+03  d E =-.382166E-17  mag=     8.0000
  in kB      -2.28150    -1.88971    -2.76364     0.26827    -0.08054     0.28968
  largest force 143.3 meV/Å
point 12
DAV:  14    -0.466801743517E+03   -0.38765E-06   -0.19566E-06  3072   0.119E-02
   1 F= -.46680174E+03 E0= -.46680174E+03  d E =-.205000E-17  mag=     8.0000
  in kB      -2.21700    -1.94660    -2.94848     0.27161    -0.10256     0.25331
  largest force 128.0 meV/Å
point 13
DAV:  16    -0.466803911741E+03   -0.17592E-05   -0.65529E-06  4040   0.145E-02
   1 F= -.46680391E+03 E0= -.46680391E+03  d E =-.205543E-17  mag=     8.0000
  in kB      -1.35826    -1.21367    -3.03336    -0.06439     0.08400     0.08142
  largest force 160.3 meV/Å
point 14
DAV:  15    -0.466805275047E+03    0.58859E-06   -0.49192E-06  3960   0.129E-02
   1 F= -.46680528E+03 E0= -.46680528E+03  d E =-.112727E-16  mag=     8.0000
  in kB      -2.41447    -2.39345    -4.32931     0.16773    -0.15292     0.11249
  largest force 288.4 meV/Å
point 15
DAV:  14    -0.466808930379E+03   -0.44455E-06   -0.10433E-05  4088   0.129E-02
   1 F= -.46680893E+03 E0= -.46680893E+03  d E =-.783828E-11  mag=     8.0000
  in kB      -1.92635    -1.34231    -3.02677    -0.20822     0.31325    -0.12196
  largest force 91.5 meV/Å
point 16
DAV:  14    -0.466810867444E+03    0.26980E-06   -0.35868E-06  3424   0.137E-02
   1 F= -.46681087E+03 E0= -.46681087E+03  d E =-.164080E-12  mag=     8.0000
  in kB      -2.14881    -1.88725    -3.41375    -0.07997    -0.06451    -0.11385
  largest force 104.1 meV/Å
point 17
DAV:  15    -0.466812555935E+03    0.38459E-06   -0.56625E-06  3664   0.124E-02
   1 F= -.46681256E+03 E0= -.46681256E+03  d E =-.353781E-14  mag=     8.0000
  in kB      -2.61842    -2.53609    -4.14822     0.10930    -0.39827    -0.17589
  largest force 214.8 meV/Å
point 18
DAV:  14    -0.466814015498E+03   -0.28544E-06   -0.28654E-06  3080   0.107E-02
   1 F= -.46681402E+03 E0= -.46681402E+03  d E =-.634045E-13  mag=     8.0000
  in kB      -2.00688    -2.12046    -3.92010    -0.09400    -0.38262    -0.28881
  largest force 191.3 meV/Å
point 19
DAV:  14    -0.466814015814E+03   -0.25742E-07   -0.19912E-07  2208   0.492E-03
   1 F= -.46681402E+03 E0= -.46681402E+03  d E =-.686782E-13  mag=     8.0000
  in kB      -2.01821    -2.13186    -3.93165    -0.09459    -0.38140    -0.28894
  largest force 190.6 meV/Å
point 20
DAV:  30    -0.466814018785E+03    0.15422E-05   -0.29815E-06  3016   0.167E-02
   1 F= -.46681402E+03 E0= -.46681402E+03  d E =-.143337E-15  mag=     8.0001
  in kB      -1.97621    -2.09237    -3.88691    -0.09648    -0.38192    -0.29048
  largest force 191.0 meV/Å
point 21
DAV:  14    -0.466815588247E+03   -0.81422E-07   -0.97579E-07  2792   0.968E-03
   1 F= -.46681559E+03 E0= -.46681559E+03  d E =-.866341E-11  mag=     8.0000
  in kB      -1.94065    -1.69464    -3.44814    -0.19345    -0.08245    -0.33908
  largest force 29.8 meV/Å
point 22
DAV:  14    -0.466816571622E+03   -0.12472E-06   -0.28836E-06  3104   0.143E-02
   1 F= -.46681657E+03 E0= -.46681657E+03  d E =-.165357E-14  mag=     8.0000
  in kB      -1.88443    -1.40000    -3.13187    -0.24161     0.12521    -0.41392
  largest force 96.8 meV/Å
point 23
DAV:  19    -0.466810604889E+03    0.13098E-05   -0.13643E-05  4904   0.178E-02
   1 F= -.46681060E+03 E0= -.46681060E+03  d E =-.800039E-15  mag=     8.0000
  in kB      -1.87816    -1.70173    -3.47026    -0.28286    -0.04476    -0.37084
  largest force 191.8 meV/Å
point 24
DAV:  17    -0.466817415795E+03    0.18567E-05   -0.41415E-06  3520   0.162E-02
   1 F= -.46681742E+03 E0= -.46681742E+03  d E =-.112346E-12  mag=     8.0000
  in kB      -1.83915    -1.53351    -3.14415    -0.28061     0.11765    -0.43148
  largest force 68.2 meV/Å
point 25
DAV:  14    -0.466818391394E+03   -0.19378E-06   -0.50409E-06  3440   0.134E-02
   1 F= -.46681839E+03 E0= -.46681839E+03  d E =-.756620E-13  mag=     8.0000
  in kB      -1.88174    -2.06610    -3.73012    -0.24156    -0.23052    -0.38451
  largest force 123.5 meV/Å
point 26
DAV:  14    -0.466818956249E+03    0.40018E-07   -0.10398E-06  2664   0.113E-02
   1 F= -.46681896E+03 E0= -.46681896E+03  d E =-.244067E-12  mag=     8.0000
  in kB      -1.83835    -1.88576    -3.51914    -0.27105    -0.08312    -0.40029
  largest force 40.4 meV/Å
point 27
DAV:  14    -0.466819680449E+03   -0.81863E-06   -0.27661E-06  3192   0.110E-02
   1 F= -.46681968E+03 E0= -.46681968E+03  d E =-.315403E-12  mag=     8.0000
  in kB      -1.82897    -1.87592    -3.45361    -0.32751     0.02272    -0.42498
  largest force 55.9 meV/Å
```

Strain 6 is ε₆ = 1.5%.

```
point 1
DAV:  28    -0.466785538816E+03    0.12139E-05   -0.12975E-05  4672   0.206E-02
   1 F= -.46678554E+03 E0= -.46678554E+03  d E =-.191098E-16  mag=     8.0000
  in kB      -0.36847    -0.64696    -2.32212    -3.99030     0.75958     0.21966
  largest force 473.3 meV/Å
point 2
DAV:  12    -0.466792654146E+03    0.16586E-05   -0.13350E-05  3800   0.167E-02
   1 F= -.46679265E+03 E0= -.46679265E+03  d E =-.243530E-15  mag=     8.0000
  in kB      -1.09304    -1.80202    -2.30637    -2.16979     0.08038     0.07562
  largest force 60.1 meV/Å
point 3
DAV:  18    -0.466790969768E+03   -0.78070E-06   -0.11579E-06  2736   0.109E-02
   1 F= -.46679097E+03 E0= -.46679097E+03  d E =-.262723E-15  mag=     8.0000
  in kB      -1.52045    -2.35596    -2.35587    -1.48132    -0.15614    -0.06890
  largest force 90.8 meV/Å
point 4
DAV:  16    -0.466792679199E+03    0.17037E-05   -0.12334E-05  3960   0.138E-02
   1 F= -.46679268E+03 E0= -.46679268E+03  d E =-.310181E-20  mag=     8.0000
  in kB      -1.36709    -2.06536    -2.36228    -1.98499    -0.00805     0.02334
  largest force 13.0 meV/Å
point 5
DAV:  15    -0.466792785855E+03   -0.63274E-06   -0.27537E-06  2688   0.123E-02
   1 F= -.46679279E+03 E0= -.46679279E+03  d E =-.266483E-22  mag=     8.0000
  in kB      -1.46995    -2.13900    -2.45575    -1.94757     0.02489     0.00832
  largest force 26.8 meV/Å
point 6
DAV:  14    -0.466792924397E+03    0.11266E-05   -0.34335E-06  2856   0.148E-02
   1 F= -.46679292E+03 E0= -.46679292E+03  d E =-.419037E-18  mag=     8.0000
  in kB      -1.44102    -2.08428    -2.49853    -1.99997     0.05502     0.06829
  largest force 14.5 meV/Å
point 7
DAV:  14    -0.466792847492E+03   -0.44347E-08   -0.11471E-06  2648   0.935E-03
   1 F= -.46679285E+03 E0= -.46679285E+03  d E =-.994999E-17  mag=     8.0000
  in kB      -1.38791    -2.03683    -2.50147    -2.09590     0.09109     0.14176
  largest force 15.9 meV/Å
point 8
DAV:  14    -0.466793066331E+03    0.30355E-06   -0.19881E-06  2824   0.113E-02
   1 F= -.46679307E+03 E0= -.46679307E+03  d E =-.289601E-16  mag=     8.0000
  in kB      -1.40907    -2.05563    -2.49302    -2.09095     0.09036     0.09957
  largest force 7.0 meV/Å
point 9
DAV:  14    -0.466793066108E+03   -0.57993E-07   -0.57477E-07  2655   0.830E-03
   1 F= -.46679307E+03 E0= -.46679307E+03  d E =-.383350E-17  mag=     8.0000
  in kB      -1.41511    -2.06052    -2.49710    -2.08963     0.08932     0.09975
  largest force 4.8 meV/Å
point 10
DAV:  14    -0.466793113711E+03   -0.22643E-07   -0.24154E-07  2250   0.465E-03
   1 F= -.46679311E+03 E0= -.46679311E+03  d E =-.282944E-16  mag=     8.0000
  in kB      -1.42249    -2.05881    -2.51742    -2.05799     0.08613     0.07892
  largest force 3.3 meV/Å
point 11
DAV:  14    -0.466793113882E+03   -0.55188E-08   -0.50974E-08  2250   0.242E-03
   1 F= -.46679311E+03 E0= -.46679311E+03  d E =-.447075E-16  mag=     8.0000
  in kB      -1.42332    -2.05922    -2.51731    -2.05785     0.08603     0.07917
  largest force 3.6 meV/Å
```

The last point's cell, positions and forces are:

```
  volume of cell :      817.23
      direct lattice vectors                 reciprocal lattice vectors
     6.336567400  0.056870900 -0.039897300     0.157949393 -0.026384634 -0.016130047
     1.093920700  6.525778200  0.037435700    -0.001440075  0.153536392 -0.009859846
     2.236515700  1.291704100 19.787615200     0.000321194 -0.000343670  0.050522792

 POSITION                                       TOTAL-FORCE (eV/Angst)
 -----------------------------------------------------------------------------------
      2.60509      3.91616      0.07318         0.000115     -0.000442     -0.000035
      4.93828      3.14914      1.66797        -0.000072     -0.000363     -0.000021
      2.21702      4.55454      1.38508        -0.000099     -0.000040      0.000082
      7.96347      2.92626     12.99779        -0.000590     -0.000639      0.000477
      7.53270      2.87802     14.12656         0.000756      0.000166      0.000206
      8.27563      5.91509     19.52860         0.000035     -0.000205      0.000217
      1.31897      1.49686      9.83197        -0.000399      0.000492     -0.000616
      5.62506      5.01509     10.09478         0.001183     -0.000300      0.000933
      5.56119      4.88886     13.14051        -0.000383     -0.000391     -0.000604
      5.07563      1.01089     11.28297         0.000895      0.000770      0.000374
      5.93025      3.96595      9.57797        -0.001126     -0.000107     -0.001438
      4.31436      2.45778     14.50612         0.002962     -0.000431      0.001945
      4.64333      1.50872     19.56387         0.000065     -0.000003     -0.000047
      4.91601      0.20329      1.36939        -0.000005     -0.000083      0.000378
      2.02342      0.85860      1.08730         0.000109     -0.000068     -0.000506
      8.02914      5.86391     14.38306         0.002243     -0.000036      0.001243
      8.24565      6.59483     13.44684        -0.002273      0.000349     -0.000565
      8.26854      2.97005     19.23526         0.000167     -0.000095     -0.000163
      5.02856      2.18293     11.57056        -0.001935      0.000134     -0.001024
      2.09866      5.09568     10.92280         0.001594      0.000834     -0.000007
      4.44344      1.26989     14.32354        -0.002967     -0.000070     -0.002014
      2.41600      1.06047     10.08992         0.000285      0.000485      0.000313
      2.46569      4.38896     10.01295        -0.001155     -0.000895     -0.000690
      4.37356      5.10286     13.10053         0.000199      0.000590      0.001797
      3.82450      2.61686      7.29138        -0.000276      0.000086     -0.000278
      3.52859      7.15830     16.92244         0.000084     -0.000070      0.000581
      7.47491      6.08535      6.94505         0.000155     -0.000324     -0.000271
      5.80127      3.63476     17.26382        -0.000277     -0.000595      0.001097
      4.43455      5.39317      4.07733         0.000040     -0.000040      0.000410
      1.06809      2.43653      3.69598         0.000040      0.000114     -0.000599
      4.29429      5.88462      7.28771         0.000150      0.000167     -0.000345
      7.64087      5.83882      3.69965        -0.000182      0.000171     -0.000264
      2.67309      3.94073     16.92121         0.001002      0.001102      0.000402
      7.01274      2.81208      6.87387         0.000335      0.000349     -0.000747
      6.66287      6.80752     17.25877        -0.000061     -0.000049     -0.000214
      4.18846      2.06986      4.01878        -0.000748      0.000094      0.000057
      0.58821      2.89192      0.93643        -0.000037     -0.000166      0.000388
      4.03814      1.88228      0.21411         0.000027      0.000085     -0.000211
      3.45829      7.36783     19.73060         0.000008     -0.000161     -0.000343
      4.49731      5.21718      1.25123         0.000136     -0.000412      0.000102
 -----------------------------------------------------------------------------------
    total drift:                                0.000646      0.001176     -0.001502
```

Strain 6 reversed is ε₆ = −1.5%.

```
point 1
DAV:  28    -0.466785248629E+03   -0.95688E-06   -0.18025E-05  5432   0.208E-02
   1 F= -.46678525E+03 E0= -.46678525E+03  d E =-.365693E-21  mag=     8.0003
  in kB      -3.02642    -1.76912    -2.38606     4.05827    -0.90807     0.13092
  largest force 457.9 meV/Å
point 2
DAV:  15    -0.466792365618E+03    0.73123E-06   -0.79716E-06  3624   0.166E-02
   1 F= -.46679237E+03 E0= -.46679237E+03  d E =-.154961E-14  mag=     8.0000
  in kB      -2.05428    -0.41425    -1.81874     2.16033    -0.22024     0.27496
  largest force 38.9 meV/Å
point 3
DAV:  15    -0.466792820615E+03    0.67338E-06   -0.85806E-06  3992   0.209E-02
   1 F= -.46679282E+03 E0= -.46679282E+03  d E =-.343299E-19  mag=     8.0000
  in kB      -1.89974    -0.35261    -2.15361     2.02744    -0.17294     0.22105
  largest force 20.9 meV/Å
point 4
DAV:   5    -0.466792880704E+03    0.78249E-07   -0.21853E-06  2664   0.140E-02
   1 F= -.46679288E+03 E0= -.46679288E+03  d E =-.435843E-14  mag=     8.0000
  in kB      -1.87750    -0.36139    -2.47913     1.95677    -0.12562     0.17376
  largest force 37.3 meV/Å
point 5
DAV:  14    -0.466793154036E+03    0.92052E-07   -0.14280E-06  2664   0.104E-02
   1 F= -.46679315E+03 E0= -.46679315E+03  d E =-.191607E-17  mag=     8.0000
  in kB      -1.95159    -0.45638    -2.38706     2.04594    -0.17129     0.20822
  largest force 8.2 meV/Å
point 6
DAV:  14    -0.466793154117E+03    0.54533E-08   -0.84469E-07  2700   0.839E-03
   1 F= -.46679315E+03 E0= -.46679315E+03  d E =-.183580E-18  mag=     8.0000
  in kB      -1.95417    -0.45905    -2.40291     2.04514    -0.17014     0.20873
  largest force 9.1 meV/Å
point 7
DAV:  14    -0.466793138547E+03    0.27123E-06   -0.73304E-07  2700   0.864E-03
   1 F= -.46679314E+03 E0= -.46679314E+03  d E =-.174682E-18  mag=     8.0000
  in kB      -1.88939    -0.38025    -2.09348     2.05669    -0.21532     0.20485
  largest force 7.0 meV/Å
point 8
DAV:  14    -0.466793249492E+03   -0.56381E-07   -0.44747E-07  2250   0.643E-03
   1 F= -.46679325E+03 E0= -.46679325E+03  d E =-.911098E-18  mag=     8.0000
  in kB      -1.90210    -0.40292    -2.17690     2.05311    -0.19833     0.20896
  largest force 6.3 meV/Å
point 9
DAV:  14    -0.466793322957E+03    0.66102E-08   -0.31582E-07  2250   0.571E-03
   1 F= -.46679332E+03 E0= -.46679332E+03  d E =-.195569E-17  mag=     8.0000
  in kB      -1.94391    -0.43916    -2.26852     2.05199    -0.18258     0.20261
  largest force 4.4 meV/Å
point 10
DAV:  14    -0.466793406696E+03   -0.90367E-08   -0.29562E-07  2250   0.530E-03
   1 F= -.46679341E+03 E0= -.46679341E+03  d E =-.118631E-17  mag=     8.0000
  in kB      -1.95477    -0.44882    -2.30996     2.03875    -0.18061     0.19423
  largest force 3.7 meV/Å
point 11
DAV:  14    -0.466793537873E+03    0.48301E-07   -0.53434E-07  2490   0.649E-03
   1 F= -.46679354E+03 E0= -.46679354E+03  d E =-.731971E-18  mag=     8.0000
  in kB      -1.98430    -0.50149    -2.47577     2.01185    -0.18108     0.18888
  largest force 5.6 meV/Å
point 12
DAV:  14    -0.466793536522E+03   -0.63756E-07   -0.60684E-07  2565   0.842E-03
   1 F= -.46679354E+03 E0= -.46679354E+03  d E =-.681399E-21  mag=     8.0000
  in kB      -1.98417    -0.50280    -2.46641     2.01312    -0.18133     0.18847
  largest force 6.3 meV/Å
point 13
DAV:  14    -0.466793649647E+03    0.15209E-06   -0.48278E-07  2460   0.673E-03
   1 F= -.46679365E+03 E0= -.46679365E+03  d E =-.152281E-18  mag=     8.0000
  in kB      -1.91868    -0.45712    -2.33262     2.01045    -0.17125     0.18594
  largest force 5.4 meV/Å
point 14
DAV:  14    -0.466793697860E+03    0.66961E-07   -0.67978E-07  2280   0.775E-03
   1 F= -.46679370E+03 E0= -.46679370E+03  d E =-.847525E-18  mag=     8.0000
  in kB      -1.89197    -0.41631    -2.24383     2.00914    -0.18131     0.18389
  largest force 9.1 meV/Å
point 15
DAV:  14    -0.466793731237E+03   -0.22479E-07   -0.35063E-07  2250   0.580E-03
   1 F= -.46679373E+03 E0= -.46679373E+03  d E =-.735837E-18  mag=     8.0000
  in kB      -1.89868    -0.40789    -2.26561     2.00376    -0.17719     0.16705
  largest force 6.4 meV/Å
point 16
DAV:  14    -0.466793839994E+03   -0.58426E-08   -0.24427E-07  2250   0.452E-03
   1 F= -.46679384E+03 E0= -.46679384E+03  d E =-.632593E-18  mag=     8.0000
  in kB      -1.89863    -0.44558    -2.32102     2.00199    -0.15770     0.16827
  largest force 3.4 meV/Å
point 17
DAV:  14    -0.466793840116E+03   -0.53442E-08   -0.53636E-08  2250   0.226E-03
   1 F= -.46679384E+03 E0= -.46679384E+03  d E =-.706286E-18  mag=     8.0000
  in kB      -1.89932    -0.44627    -2.31983     2.00196    -0.15747     0.16807
  largest force 3.3 meV/Å
```

The last point's cell, positions and forces are:

```
  volume of cell :      817.23
      direct lattice vectors                 reciprocal lattice vectors
     6.336427200 -0.038176500 -0.039897300     0.157571371 -0.024018226 -0.016130047
     0.996151500  6.510102600  0.037435700     0.000862937  0.153532065 -0.009859847
     2.217390700  1.258299900 19.787615200     0.000316075 -0.000338891  0.050522792

 POSITION                                       TOTAL-FORCE (eV/Angst)
 -----------------------------------------------------------------------------------
      2.53800      3.89588      0.06451         0.000612     -0.000563     -0.000688
      4.87418      3.08959      1.67347         0.000145     -0.000036      0.000161
      2.13463      4.55347      1.36421        -0.000360      0.000084      0.001096
      7.89611      2.84707     13.01998         0.000017      0.001267     -0.000673
      7.46404      2.77296     14.14686        -0.000236     -0.001193      0.000353
      8.17000      5.80265     19.53066        -0.000629      0.000310      0.001192
      1.29245      1.46302      9.84763        -0.001323     -0.001312      0.001102
      5.60520      4.88583     10.10048         0.002694      0.000242      0.001462
      5.46150      4.78245     13.16946        -0.000432     -0.001278     -0.000463
      5.04303      0.89950     11.29381        -0.000862     -0.001073      0.000560
      5.90742      3.84060      9.57427        -0.001191      0.000703     -0.001539
      4.25925      2.36294     14.49873        -0.000448     -0.000949      0.000148
      4.61251      1.44890     19.57410         0.000600     -0.000414      0.000294
      4.90701      0.16292      1.35965        -0.000080     -0.000347     -0.000221
      1.99507      0.85208      1.08446        -0.000470      0.000705      0.001415
      7.93466      5.77267     14.37935         0.001168      0.001706     -0.000238
      8.16100      6.47318     13.42228        -0.002238     -0.001677     -0.000731
      8.21760      2.87483     19.21689        -0.000429     -0.000428      0.001762
      5.00274      2.07385     11.57254         0.000464      0.000790     -0.000886
      2.08829      5.02782     10.91866         0.002010     -0.002483      0.000904
      4.43595      1.18011     14.32575         0.000150      0.001376     -0.000818
      2.39958      1.03548     10.07569         0.000746      0.000244     -0.001058
      2.44827      4.34392      9.98879        -0.000847      0.001300     -0.001433
      4.27927      5.02705     13.14824         0.000679      0.001573      0.001858
      3.82559      2.50893      7.29334         0.000052      0.000096     -0.001933
      3.41703      7.14520     16.92107         0.001174     -0.001855      0.000798
      7.42541      5.93005      6.95273         0.000358     -0.000750     -0.000817
      5.74009      3.55839     17.24918        -0.001729      0.000785     -0.000648
      4.32757      5.32501      4.07355         0.000142      0.000472     -0.002360
      1.01458      2.44821      3.69685         0.001370      0.000773     -0.001965
      4.24444      5.77180      7.29717         0.000455      0.000257      0.001999
      7.54055      5.74700      3.69343         0.000063     -0.000102      0.000866
      2.61572      3.94013     16.90776         0.000989      0.001516     -0.002709
      7.01342      2.66316      6.88817         0.000471      0.000569      0.001021
      6.54818      6.71947     17.26202        -0.001834     -0.000730     -0.000800
      4.13275      2.00293      4.00962        -0.001322      0.000457      0.001975
      6.86708      2.87152      0.90471         0.001726     -0.000399      0.001224
      3.99980      1.83814      0.19389        -0.001591      0.000379     -0.001518
      3.33480      7.36138     19.72604         0.001669      0.000211     -0.000947
      4.40894      5.14882      1.24800        -0.001731     -0.000227      0.002255
 -----------------------------------------------------------------------------------
    total drift:                                0.003768      0.000438      0.001762
```

### From the stresses to their changes

With a finite basis, VASP's normal stresses carry an offset, which its energies don't, and which falls as one over the volume. It can be read from any strain that changes the volume, provided that both its cells settled and stayed in the same state. Between the two signs, Simpson's rule gives the work per volume as (σ₊ + 4σ₀ + σ₋)·ε/3, and the excess of that over the rise in energy per volume, divided by the change in relative volume, is the offset.

| strain | work (MPa) | rise in energy (MPa) | change in relative volume | offset (GPa) |
| --- | --- | --- | --- | --- |
| 1 | 3.29 | 0.47 | 0.020 | 0.141 |
| 2 | 2.30 | -0.52 | 0.020 | 0.141 |
| 3 | 4.64 | 1.93 | 0.020 | 0.136 |

Their median, 0.141 GPa, times the unstrained volume over the cell's own, is taken off every normal stress from here on. The values span 0.005 GPa. That leaves the unstrained cell with a stress of 0.031 -0.018 0.093 0.009 -0.016 -0.004 GPa.

Strain 1. Less the offset, the relaxed stress is 0.710 0.092 0.136 0.018 -0.017 -0.018 GPa, and the opposite strain's -0.690 -0.119 0.056 -0.008 -0.020 0.014. Half their difference is 0.700 0.106 0.040 0.013 0.001 -0.016 GPa. From the first points, with the atoms clamped, it is 1.337 0.303 0.241 -0.013 0.046 -0.085 GPa. The atoms relaxed away from where the strain put them. Taking half the difference between the two signs, the root mean square and the largest shift of each element are, in mÅ: O 21.1 and 36.6; Cl 35.8 and 51.4; Rb 36.5 and 50.5; Er 17.5 and 23.2.

Strain 2. Less the offset, the relaxed stress is 0.136 0.523 0.161 0.013 -0.021 0.056 GPa, and the opposite strain's -0.070 -0.606 0.038 0.002 -0.002 -0.051. Half their difference is 0.103 0.564 0.062 0.005 -0.009 0.054 GPa. From the first points, with the atoms clamped, it is 0.308 1.438 0.378 0.133 -0.051 -0.035 GPa. The atoms relaxed away from where the strain put them. Taking the sign whose positions were kept, the root mean square and the largest shift of each element are, in mÅ: O 17.7 and 40.6; Cl 18.1 and 19.4; Rb 16.2 and 21.9; Er 17.9 and 24.0.

Strain 3. Less the offset, the relaxed stress is 0.064 0.048 0.195 0.011 -0.026 0.005 GPa, and the opposite strain's -0.018 -0.079 -0.018 -0.001 -0.004 -0.011. Half their difference is 0.041 0.063 0.106 0.006 -0.011 0.008 GPa. From the first points, with the atoms clamped, it is 0.246 0.378 0.975 0.028 -0.157 0.000 GPa. The atoms relaxed away from where the strain put them. Taking the sign whose positions were kept, the root mean square and the largest shift of each element are, in mÅ: O 39.1 and 67.5; Cl 36.6 and 47.0; Rb 35.3 and 48.6; Er 11.9 and 16.1.

Strain 4. Less the offset, the relaxed stress is 0.053 0.001 0.112 0.039 -0.011 -0.017 GPa, and the opposite strain's 0.008 -0.023 0.086 -0.031 -0.018 0.009. Half their difference is 0.022 0.012 0.013 0.035 0.004 -0.013 GPa. From the first points, with the atoms clamped, it is -0.022 0.198 0.039 0.541 -0.014 -0.083 GPa. The atoms relaxed away from where the strain put them. Taking half the difference between the two signs, the root mean square and the largest shift of each element are, in mÅ: O 20.8 and 37.5; Cl 41.0 and 52.8; Rb 39.3 and 50.4; Er 10.8 and 16.7.

Strain 5. Less the offset, the relaxed stress is 0.030 -0.021 0.075 0.012 0.024 0.002 GPa, and the opposite strain's 0.022 -0.002 0.131 0.005 -0.065 -0.010. Half their difference is 0.004 -0.010 -0.028 0.003 0.044 0.006 GPa. From the first points, with the atoms clamped, it is 0.068 -0.076 -0.234 -0.014 0.361 -0.004 GPa. The atoms relaxed away from where the strain put them. Taking the sign whose positions were kept, the root mean square and the largest shift of each element are, in mÅ: O 31.9 and 57.9; Cl 47.3 and 55.6; Rb 48.1 and 55.4; Er 10.4 and 13.1.

Strain 6. Less the offset, the relaxed stress is 0.002 0.065 0.111 -0.009 -0.008 0.206 GPa, and the opposite strain's 0.049 -0.096 0.091 0.016 -0.017 -0.200. Half their difference is -0.024 0.081 0.010 -0.012 0.004 0.203 GPa. From the first points, with the atoms clamped, it is -0.133 -0.056 -0.003 -0.083 -0.004 0.402 GPa. The atoms relaxed away from where the strain put them. Taking half the difference between the two signs, the root mean square and the largest shift of each element are, in mÅ: O 20.2 and 37.8; Cl 21.8 and 32.2; Rb 21.6 and 31.2; Er 15.9 and 23.3.

### Checks

The energies give a second estimate of each strain's stiffness, ε·Cε/|ε|², which owes nothing to the stresses. It can be much noisier, since the number of plane waves changes in steps with the cell, and so is only a check against gross errors. The sag is the work done on a cell, by the trapezoid rule, less its rise in energy, as a mean over the two signs. It is near zero if the response is linear, and large if the atoms or electrons fell into another state.

| strain | stiffness from the stresses (GPa) | from the energies (GPa) | mean sag (meV/atom) | largest shift of an atom (mÅ) | largest stress that the fit misses (GPa) |
| --- | --- | --- | --- | --- | --- |
| 1 | 70.0 | 66.9 | 0.020 | 55.5 | 0.001 |
| 2 | 56.4 | 56.2 | 0.002 | 40.6 | 0.002 |
| 3 | 10.6 | 9.1 | 0.010 | 67.5 | 0.005 |
| 4 | 2.3 | 1.9 | 0.007 | 56.4 | 0.001 |
| 5 | 2.9 | 1.5 | 0.021 | 57.9 | 0.003 |
| 6 | 13.5 | 12.5 | 0.015 | 75.5 | 0.001 |

To test the k-mesh, strain 1's relaxed cells were calculated again on a 4×4×2 mesh, without relaxing further. Less the offset, the stress came out, in GPa, as:

```
strain 1          0.7110 0.0935 0.1363 0.0178 -0.0176 -0.0176
strain 1 reversed -0.6887 -0.1176 0.0560 -0.0086 -0.0200 0.0142
```

Divided by the strain's smallest component, 1%, the change in half their difference moves a constant by at most 0.01 GPa.

To test the strain's size, strain 6 was repeated at half of it.

For ε₆ = 0.75%, the points were:

```
point 1
DAV:  32    -0.466796956660E+03    0.48747E-06   -0.14351E-05  4184   0.199E-02
   1 F= -.46679696E+03 E0= -.46679696E+03  d E =-.135648E-13  mag=     7.9999
  in kB      -1.04756    -0.93076    -2.30200    -1.97889     0.33194     0.18770
  largest force 234.2 meV/Å
point 2
DAV:  11    -0.466798686343E+03   -0.29497E-07   -0.98761E-06  3792   0.169E-02
   1 F= -.46679869E+03 E0= -.46679869E+03  d E =-.517184E-16  mag=     8.0000
  in kB      -1.44541    -1.57743    -2.53200    -1.06354    -0.02381     0.12705
  largest force 26.3 meV/Å
point 3
DAV:  10    -0.466798740190E+03    0.10589E-05   -0.18429E-05  4536   0.189E-02
   1 F= -.46679874E+03 E0= -.46679874E+03  d E =-.116121E-15  mag=     8.0000
  in kB      -1.61561    -1.70651    -2.43966    -0.96880    -0.01635     0.12005
  largest force 21.5 meV/Å
point 4
DAV:  20    -0.466790594998E+03   -0.42409E-06   -0.44698E-06  3360   0.173E-02
   1 F= -.46679059E+03 E0= -.46679059E+03  d E =-.677158E-22  mag=     8.0000
  in kB      -2.32617    -2.23532    -1.70475    -0.57329     0.04749     0.05187
  largest force 209.9 meV/Å
point 5
DAV:  15    -0.466798637665E+03   -0.19128E-05   -0.10915E-05  4016   0.165E-02
   1 F= -.46679864E+03 E0= -.46679864E+03  d E =-.454209E-19  mag=     8.0000
  in kB      -1.69217    -1.72871    -2.35144    -0.97872    -0.00719     0.12102
  largest force 36.0 meV/Å
point 6
DAV:  14    -0.466798555835E+03    0.43105E-06   -0.22966E-06  2912   0.127E-02
   1 F= -.46679856E+03 E0= -.46679856E+03  d E =-.398412E-18  mag=     8.0000
  in kB      -1.73999    -1.72147    -2.38344    -1.00974     0.03282     0.09607
  largest force 26.4 meV/Å
point 7
DAV:  14    -0.466798772229E+03    0.15406E-05   -0.26350E-06  2864   0.118E-02
   1 F= -.46679877E+03 E0= -.46679877E+03  d E =-.122587E-17  mag=     8.0000
  in kB      -1.57023    -1.62800    -2.35001    -1.03961     0.01342     0.11579
  largest force 15.1 meV/Å
point 8
DAV:  14    -0.466798793412E+03   -0.10760E-06   -0.48072E-07  2400   0.730E-03
   1 F= -.46679879E+03 E0= -.46679879E+03  d E =-.216763E-17  mag=     8.0000
  in kB      -1.47880    -1.54722    -2.45095    -1.11016     0.04820     0.11389
  largest force 33.5 meV/Å
point 9
DAV:  14    -0.466798722736E+03    0.23383E-06   -0.38245E-06  3168   0.139E-02
   1 F= -.46679872E+03 E0= -.46679872E+03  d E =-.139376E-16  mag=     8.0000
  in kB      -1.48667    -1.58965    -2.61795    -1.09366     0.05524     0.11531
  largest force 43.7 meV/Å
point 10
DAV:  14    -0.466798924603E+03    0.31061E-07   -0.10977E-06  2400   0.109E-02
   1 F= -.46679892E+03 E0= -.46679892E+03  d E =-.177811E-16  mag=     8.0000
  in kB      -1.55815    -1.66890    -2.51806    -0.99838    -0.00974     0.12986
  largest force 6.9 meV/Å
point 11
DAV:  14    -0.466798924732E+03    0.14039E-07   -0.10335E-06  2760   0.804E-03
   1 F= -.46679892E+03 E0= -.46679892E+03  d E =-.113666E-19  mag=     8.0000
  in kB      -1.55884    -1.67023    -2.52770    -0.99801    -0.00954     0.13062
  largest force 7.5 meV/Å
point 12
DAV:  14    -0.466798908568E+03    0.92434E-07   -0.12334E-06  2820   0.973E-03
   1 F= -.46679891E+03 E0= -.46679891E+03  d E =-.444614E-18  mag=     8.0000
  in kB      -1.53558    -1.63308    -2.33032    -1.00679     0.00724     0.11227
  largest force 7.6 meV/Å
point 13
DAV:  14    -0.466798994461E+03    0.73487E-09   -0.69422E-07  2250   0.825E-03
   1 F= -.46679899E+03 E0= -.46679899E+03  d E =-.494887E-17  mag=     8.0000
  in kB      -1.54589    -1.64159    -2.37445    -1.00088    -0.02442     0.11277
  largest force 5.8 meV/Å
point 14
DAV:  14    -0.466798994565E+03   -0.12988E-07   -0.10523E-07  2250   0.367E-03
   1 F= -.46679899E+03 E0= -.46679899E+03  d E =-.138916E-16  mag=     8.0000
  in kB      -1.54640    -1.64226    -2.37470    -1.00052    -0.02461     0.11266
  largest force 3.9 meV/Å
```

For ε₆ = −0.75%, the points were:

```
point 1
DAV:  28    -0.466796856236E+03    0.14469E-05   -0.80448E-06  4224   0.164E-02
   1 F= -.46679686E+03 E0= -.46679686E+03  d E =-.470305E-22  mag=     8.0002
  in kB      -2.48481    -1.57843    -2.43845     2.03739    -0.49595     0.12945
  largest force 231.7 meV/Å
point 2
DAV:   5    -0.466798329317E+03   -0.28668E-06   -0.27372E-06  2784   0.173E-02
   1 F= -.46679833E+03 E0= -.46679833E+03  d E =-.571143E-13  mag=     8.0000
  in kB      -1.83621    -0.76143    -1.84286     1.12046    -0.14418     0.22639
  largest force 21.4 meV/Å
point 3
DAV:  13    -0.466798768487E+03    0.13129E-05   -0.42928E-06  3152   0.159E-02
   1 F= -.46679877E+03 E0= -.46679877E+03  d E =-.621118E-20  mag=     8.0000
  in kB      -1.75472    -0.72264    -2.23582     0.95010    -0.09670     0.20933
  largest force 28.2 meV/Å
point 4
DAV:  11    -0.466798773630E+03   -0.38326E-06   -0.40752E-06  3616   0.118E-02
   1 F= -.46679877E+03 E0= -.46679877E+03  d E =-.199532E-20  mag=     8.0000
  in kB      -1.82351    -0.80570    -2.42237     1.00226    -0.03586     0.16372
  largest force 23.5 meV/Å
point 5
DAV:  14    -0.466798771724E+03   -0.20173E-07   -0.54330E-07  2340   0.617E-03
   1 F= -.46679877E+03 E0= -.46679877E+03  d E =-.994051E-20  mag=     8.0000
  in kB      -1.82407    -0.80676    -2.40080     1.00160    -0.03589     0.16570
  largest force 23.2 meV/Å
point 6
DAV:  14    -0.466798836852E+03    0.73887E-08   -0.29498E-07  2250   0.547E-03
   1 F= -.46679884E+03 E0= -.46679884E+03  d E =-.256707E-17  mag=     8.0000
  in kB      -1.81076    -0.80955    -2.20604     1.05725    -0.16290     0.20377
  largest force 9.6 meV/Å
point 7
DAV:  14    -0.466798887539E+03   -0.13541E-07   -0.31370E-07  2250   0.548E-03
   1 F= -.46679889E+03 E0= -.46679889E+03  d E =-.385371E-17  mag=     8.0000
  in kB      -1.81256    -0.82886    -2.22229     1.07203    -0.14608     0.19105
  largest force 7.0 meV/Å
point 8
DAV:  14    -0.466798985120E+03    0.88796E-07   -0.44134E-07  2250   0.609E-03
   1 F= -.46679899E+03 E0= -.46679899E+03  d E =-.308569E-17  mag=     8.0000
  in kB      -1.82930    -0.86326    -2.34259     1.07134    -0.13452     0.18574
  largest force 4.9 meV/Å
point 9
DAV:  14    -0.466799030479E+03   -0.39450E-07   -0.72000E-07  2250   0.803E-03
   1 F= -.46679903E+03 E0= -.46679903E+03  d E =-.298309E-17  mag=     8.0000
  in kB      -1.87124    -0.87817    -2.43838     1.04017    -0.12608     0.17088
  largest force 10.8 meV/Å
point 10
DAV:  14    -0.466799063034E+03   -0.33269E-07   -0.47357E-07  2250   0.651E-03
   1 F= -.46679906E+03 E0= -.46679906E+03  d E =-.640179E-17  mag=     8.0000
  in kB      -1.84506    -0.88279    -2.36997     1.04299    -0.11467     0.19545
  largest force 5.8 meV/Å
point 11
DAV:  14    -0.466799063148E+03   -0.68394E-08   -0.81495E-08  2250   0.292E-03
   1 F= -.46679906E+03 E0= -.46679906E+03  d E =-.781895E-17  mag=     8.0000
  in kB      -1.84427    -0.88186    -2.37293     1.04302    -0.11446     0.19540
  largest force 3.5 meV/Å
```

Less the offset, the relaxed stress is 0.014 0.024 0.097 0.002 -0.011 0.100 GPa, and the opposite strain's 0.044 -0.052 0.097 0.011 -0.020 -0.104. Half their difference is -0.015 0.038 0.000 -0.004 0.004 0.102 GPa. Doubled, that is -0.030 0.076 0.000 -0.009 0.008 0.204 GPa, against the whole strain's -0.024 0.081 0.010 -0.012 0.004 0.203. The difference has a part of 0.0068 GPa that is common to the three normal stresses, and at most 0.0038 GPa besides. The first is read as noise in the pressure, which any strain would have, and over a normal strain of 1% it is 0.68 GPa in a constant. The second holds noise as well as any curvature, and over the whole strain's smallest component, 1.5%, it is 0.26 GPa.

### The tensor

A least-squares fit of a tensor with the crystal's symmetry to all these stresses has 15 to spare. It leaves at most 0.52 GPa unexplained in a constant, and a standard deviation of 0.19 GPa. With the atoms relaxed it is, in GPa:

```
    70.0     10.4      4.1      1.4      0.2     -1.6
    10.4     56.4      6.2      0.7     -0.7      5.4
     4.1      6.2     10.6      0.8     -1.6      0.7
     1.4      0.7      0.8      2.3      0.2     -0.8
     0.2     -0.7     -1.6      0.2      2.9      0.3
    -1.6      5.4      0.7     -0.8      0.3     13.5
```

With the atoms clamped it is:

```
   133.7     30.6     24.4     -1.4      4.6     -8.7
    30.6    143.8     37.8     13.2     -5.1     -3.7
    24.4     37.8     97.5      2.7    -15.6     -0.1
    -1.4     13.2      2.7     36.1     -1.0     -5.6
     4.6     -5.1    -15.6     -1.0     24.1     -0.3
    -8.7     -3.7     -0.1     -5.6     -0.3     26.8
```

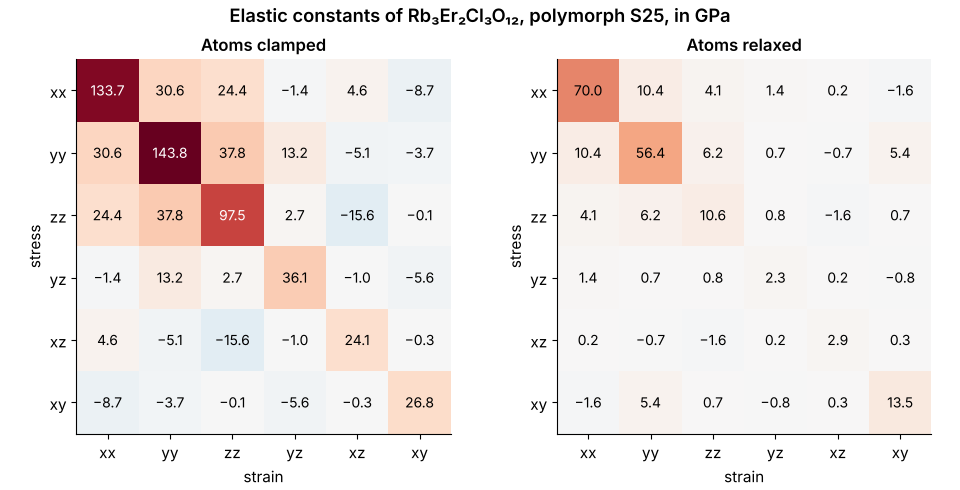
The elastic constants of polymorph S25 in GPa, with the atoms carried along by the strain (left) and after they relax (right). The atoms' own relaxation lowers the six diagonal constants by 48 to 94%.

The error bar of a constant is taken as the root of the summed squares of the fit's scatter, the change with the mesh and the change with the size of the strain, which is √(0.19² + 0.01² + 0.26²) = 0.32 GPa. A constant with an index of 1, 2 or 3 also has the noise in the pressure, which makes √(0.32² + 0.68²) = 0.75 GPa. It covers those alone, as far as the runs here test them. It leaves out the cutoff, the Fourier grids, the limit on forces, the stress left in the unstrained cell, the functional's error and the effect of temperature.

A crystal is mechanically stable if every strain costs energy, which needs all six eigenvalues to be positive in Kelvin's form, where each shear's row and column is multiplied by √2. They are 3.7, 5.5, 10.7, 24.9, 53.4 and 76.5 GPa. It is mechanically stable, since the tensor's least eigenvalue is 3.7 GPa, for a strain in the proportions ε₃ = −0.28, ε₄ = 1, ε₅ = −0.67, ε₆ = 0.11. This tests uniform strains only. The atoms relax within each strained cell's own size and symmetry, so an unstable vibration need not show.

In 4 of the 15 cells, the unstrained one among them, the relaxation stopped above the limit on forces, at up to 10 meV/Å.

This structure is barely a minimum, if it is one: in 3 of the 14 strained cells the atoms nearly settled and then slid towards a lower structure, which wasn't relaxed to its end. At −1% in yy, O moved by up to 0.6 Å and the energy fell by 0.37 meV per atom, against the 0.37 that the strain had stored. At −1% in zz, O moved by up to 1.0 Å and the energy fell by 0.97 meV per atom, against the 0.07 that the strain had stored. At −1.5% in xz, O moved by up to 0.6 Å and the energy fell by 0.52 meV per atom, against the 0.05 that the strain had stored.

The constants take those cells before the slide, and the largest shift of an atom leaves them out. Over the points before it with forces under 15 meV/Å, the stiffness along the strain is 57.0 to 58.7 GPa at −1% in yy; 5.9 to 11.9 GPa at −1% in zz; 3.2 to 3.5 GPa at −1.5% in xz, which the error bars don't cover.

As the unstrained cell was relaxed again, an atom of O moved by 0.73 Å, so this structure differs from the one in the polymorphs' ranking.

### A polycrystal's moduli

The compliance is the tensor's inverse. In 1/TPa it is:

```
   15.13    -2.52    -4.72    -5.58    -4.27     2.79
   -2.52    20.11    -9.82    -4.43     1.08    -8.06
   -4.72    -9.82   115.23   -41.93    65.67    -6.94
   -5.58    -4.43   -41.93   468.50   -65.61    34.01
   -4.27     1.08    65.67   -65.61   383.66   -18.21
    2.79    -8.06    -6.94    34.01   -18.21    80.36
```

Voigt's bound gives every grain the same strain. With A = C₁₁ + C₂₂ + C₃₃ = 137.1, B = C₁₂ + C₁₃ + C₂₃ = 20.7 and D = C₄₄ + C₅₅ + C₆₆ = 18.8 GPa, the bulk modulus is (A + 2B)/9 = 19.8 GPa and the shear modulus (A − B + 3D)/15 = 11.5 GPa. Reuss's bound gives every grain the same stress. The same sums of the compliance are A′ = 150.46, B′ = -17.07 and D′ = 932.52 per TPa, so the bulk modulus is 1/(A′ + 2B′) = 8.6 GPa and the shear modulus 15/(4A′ − 4B′ + 3D′) = 4.3 GPa.

Hill's means of the two bounds are K = 14.2 GPa and G = 7.9 GPa. Young's modulus is then 9KG/(3K + G) = 20.0 GPa, and Poisson's ratio (3K − 2G)/(6K + 2G) = 0.265. The universal index of anisotropy comes from the ratios of the bounds, as 5 × 11.516/4.326 + 19.837/8.596 − 6 = 9.62, where an isotropic solid has 0. The bounds are so far apart that the means are only a rough guide.

Pugh's ratio K/G is 1.79. The larger it is, the more easily the crystal shears for its resistance to compression.

### How it depends on direction

Written with four indices, C_ijkl is the entry of Voigt's matrix, and S_ijkl is that of the compliance above, halved for each of its two pairs of indices that is a shear. Along a unit vector n, Young's modulus is 1/(S_ijkl n_i n_j n_k n_l), and the linear compressibility, by which a pressure shortens that direction, is S_ijkk n_i n_j. The shear modulus and Poisson's ratio also depend on a second direction at right angles, so the table has their ranges. The squares of the three sound speeds are the eigenvalues of C_ijkl n_j n_l over the density. The directions are those of the conventional cell.

| direction | Young's modulus (GPa) | linear compressibility (1/TPa) | shear modulus (GPa) | Poisson's ratio | sound speeds (km/s) |
| --- | --- | --- | --- | --- | --- |
| [1 0 0] | 65.8 | 7.48 | 2.6 to 12.7 | 0.07 to 0.44 | 0.90, 1.93, 4.40 |
| [0 1 0] | 53.9 | 5.62 | 2.2 to 12.4 | 0.10 to 0.60 | 0.81, 1.87, 4.04 |
| [0 0 1] | 7.9 | 102.68 | 2.0 to 3.2 | 0.05 to 0.14 | 0.78, 1.06, 1.71 |
| [1 1 0] | 39.6 | 1.76 | 2.8 to 26.2 | 0.14 to 0.79 | 0.89, 2.73, 3.88 |
| [1 −1 0] | 32.2 | 13.06 | 2.0 to 26.5 | 0.11 to 0.47 | 0.79, 2.71, 3.54 |
| [1 0 1] | 6.1 | 105.32 | 2.2 to 5.5 | 0.04 to 0.33 | 0.98, 1.52, 1.98 |
| [1 0 −1] | 10.7 | 81.13 | 2.1 to 2.9 | 0.03 to 0.10 | 0.93, 1.11, 1.86 |
| [0 1 1] | 8.0 | 77.17 | 2.3 to 4.4 | 0.06 to 0.32 | 1.14, 1.43, 1.96 |
| [0 1 −1] | 6.4 | 110.77 | 2.7 to 3.0 | 0.05 to 0.25 | 0.96, 1.18, 1.68 |
| [1 1 1] | 6.9 | 79.97 | 2.5 to 6.8 | 0.06 to 0.39 | 1.28, 1.66, 2.28 |
| [1 1 −1] | 8.6 | 86.47 | 2.3 to 3.5 | -0.06 to 0.31 | 1.15, 1.34, 1.90 |
| [1 −1 1] | 5.0 | 116.15 | 2.9 to 5.1 | 0.08 to 0.33 | 1.16, 1.48, 1.82 |
| [1 −1 −1] | 9.4 | 61.85 | 2.6 to 3.4 | 0.04 to 0.38 | 1.18, 1.37, 1.99 |

Over all directions, given as Cartesian unit vectors, Young's modulus runs from 4.6 GPa along (0.39, -0.45, 0.80) to 66.9 GPa along (1.00, -0.05, 0.01), and the linear compressibility runs from -2.43 per TPa along (0.84, -0.41, -0.36) to 116.72 per TPa along (0.28, -0.24, 0.93). The shear modulus runs from 2.0 to 26.8 GPa, and Poisson's ratio from -0.43 to 1.01. For some directions of pull it widens sideways, with a negative Poisson's ratio.

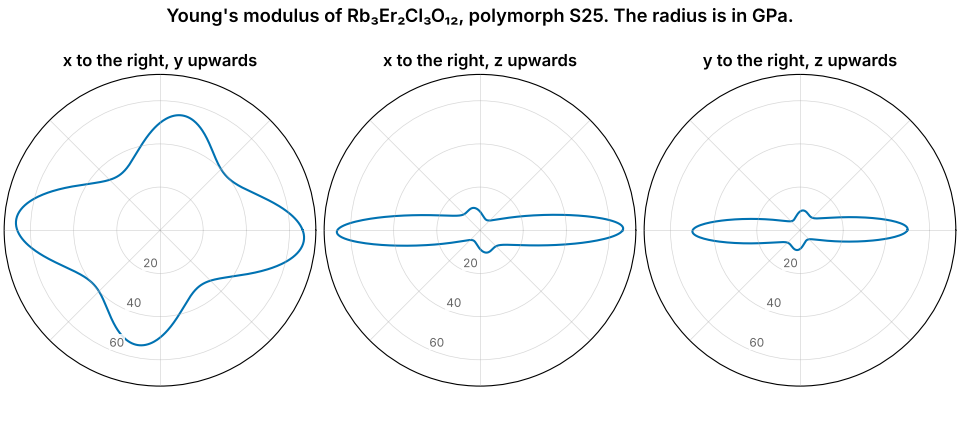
Young's modulus of polymorph S25 along each direction in the three Cartesian planes. An isotropic solid would give three equal circles. Over all directions, in these planes or not, it runs from 4.6 to 66.9 GPa.

### Sound and the Debye temperature

With the standard atomic masses, the cell's 1778.52 u in 817.28 Å³ make a density ρ of 3.614 g/cm³. In a polycrystal the longitudinal speed is √((K + 4G/3)/ρ) = 2.619 km/s and the transverse √(G/ρ) = 1.481 km/s. With these as v_l and v_t, Debye's mean speed is v = [(2/v_t³ + 1/v_l³)/3]^(−1/3) = 1.647 km/s. Averaging the single crystal's own 1/v³ over directions gives 1.328 km/s instead. With 40 atoms in the cell, Debye's wave number is k_D = (6π² N/V)^(1/3) = 1.4258 per Å, and the Debye temperature is ħ k_D v/k_B = 179 K. It governs the lattice's heat capacity at low temperatures, and ignores the optical branches.

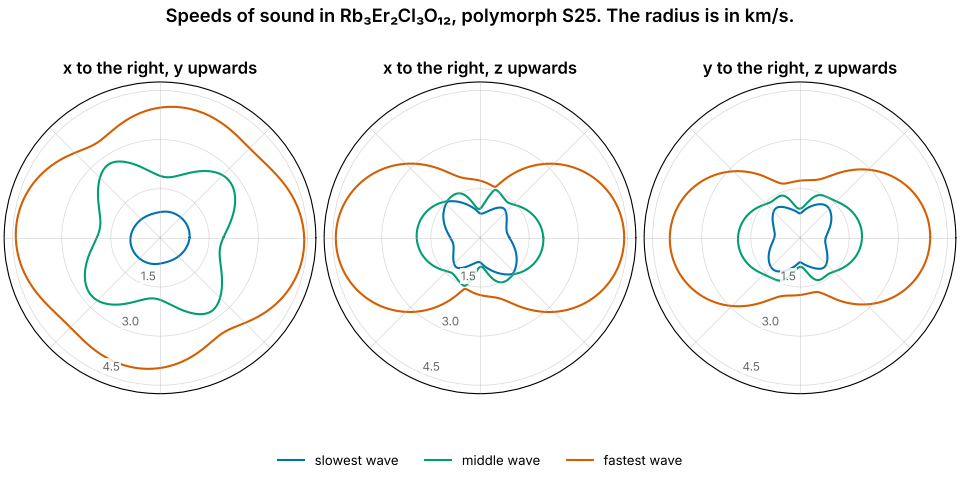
The phase speeds of the three sound waves of polymorph S25 along each direction in the three Cartesian planes. In these planes the slowest falls to 0.74 km/s, and the fastest reaches 4.41 km/s.

For error bars, the working above was repeated on 1,000 tensors. In each, every independent constant was shifted by a Gaussian draw with a standard deviation of 0.32 GPa. The noise in the pressure, 0.68 GPa, was drawn once for all the constants whose indices are both at most 3, and separately for each that has one such index. 1 of those tensors were unstable, and were left out. Half the range that holds the middle 68% of the results gives K = 14.2 ± 0.9 GPa, G = 7.9 ± 0.3 GPa, a Young's modulus of 20.0 ± 0.8 GPa, a Poisson's ratio of 0.265 ± 0.011, a longitudinal speed of 2.62 ± 0.06 km/s, a transverse speed of 1.48 ± 0.03 km/s and a Debye temperature of 179 ± 3 K. These leave out the uncertainty of Hill's mean itself, which the bounds put within ±5.6 GPa for K and ±3.6 GPa for G.

### Films

A film that is held to a substrate has an equal strain e in its plane and no stress on its faces. Its energy per volume is M e², where M is the plane's biaxial modulus, and its strain along the normal is proportional to e. The tensor gives these for the low-index planes:

| plane | biaxial modulus (GPa) | normal strain over e | energy at a misfit of 2% (meV/atom) |
| --- | --- | --- | --- |
| (1 0 0) | 37.4 | -0.29 | 1.9 |
| (0 1 0) | 41.5 | -0.27 | 2.1 |
| (0 0 1) | 68.1 | -1.02 | 3.5 |
| (1 1 0) | 23.8 | -0.59 | 1.2 |
| (1 0 1) | 40.4 | -0.21 | 2.1 |
| (1 0 −1) | 34.3 | -0.65 | 1.7 |
| (1 −1 0) | 28.8 | -0.64 | 1.5 |
| (0 1 1) | 38.2 | -0.59 | 1.9 |
| (0 1 −1) | 42.1 | -0.56 | 2.1 |
| (1 1 1) | 24.1 | -0.56 | 1.2 |
| (1 1 −1) | 23.2 | -0.75 | 1.2 |
| (1 −1 1) | 28.9 | -0.77 | 1.5 |
| (1 −1 −1) | 27.8 | -0.75 | 1.4 |

### How far to trust it

These are the constants of a perfect crystal at 0 K without vibrations. Warming usually softens a crystal, and pores soften a polycrystal much more. No error bar here covers the functional's own error. The cell has no centre of inversion, so a strain may polarise it. These constants are at zero electric field, and the sound speeds leave out the stiffening that such a polarisation would bring.

## Ideal strength of Rb3Er2Cl3O12, polymorph S25

The ideal strength is the highest stress that a perfect crystal bears before it gives way. A real one fails at its flaws far sooner, but the ideal strength sets the limit, and shows which bonds go first and whether shear or tension is the easier way to fail.

The runs' final points are from VASP's builds patched-r8 and patched-r9.

The settings and the unstrained structure are those of the elastic constants: VASP with plane waves up to 600 eV and r²SCAN+rVV10, in a cell of 40 atoms with a 3×3×1 k-mesh. There is no spin–orbit coupling. The 4f electrons of Er are frozen in the core, as in the trivalent ion, so any moment of theirs, its coupling to strain and any change of valence are left out. The spins are collinear and partly opposed, in an order that isn't the lowest found. A load is applied in steps, each to the last one's relaxed cell. One strain is imposed, and the other five and the atoms relax until those stresses match the unstrained cell's, to forces under 10 meV/Å, or 20 after eight points. A relaxation starts from a guess in the open learned potential PET-OMat, where that stays near the start. That guess could break a bond too soon, so where the stress falls by over 3% straight after its highest, the step is done again without it. A load ends once its stress has fallen by about 2% from its highest, or after twelve steps, or at a step that doesn't settle. So only the first peak is found, which may be a slip or a change of structure rather than a fracture. The first pull is across the most widely spaced planes. The shear slides the most widely spaced planes along their shortest repeat, in one sense only. The cell keeps whatever symmetry the load leaves it, so a weaker way of failing that breaks that symmetry, or needs a larger cell, would be missed. The numbers of k-points and of points in the Fourier grids stay as they were, so along a stretch the k-mesh gets finer and the grids coarser.

For each point the listings have VASP's last cycle, its energy in eV and its stress, and then the largest force. The stress is in kbar, in the order xx, yy, zz, xy, yz, zx, and is positive in compression. In the tables it is multiplied by −0.1 and resolved on the load. It is the true stress, and the strain is the engineering one. Normal stresses first have the finite basis's offset taken off, which is 0.141 GPa, with tension positive, times the unstrained volume over the cell's own. The unstrained cell keeps a stress of 0.031 -0.018 0.093 0.009 -0.016 -0.004 GPa, with tension positive and in the order xx, yy, zz, yz, xz, xy. Indices are the conventional cell's, and Cartesian directions refer to the Cartesian frame of the conventional cell's vectors. The unstrained cell's last point was:

```
DAV:  14    -0.466800651948E+03   -0.99826E-08   -0.59390E-08  2235   0.258E-03
   1 F= -.46680065E+03 E0= -.46680065E+03  d E =-.964617E-17  mag=     8.0000
  in kB      -1.71364    -1.22639    -2.33164     0.03582    -0.08697     0.16449
```

Gaps are followed on the k-mesh alone, whose points are in the calculated cell's reciprocal vectors, so the true one may be smaller.

The levels, in eV, are:

```
on the mesh  k = 0.3333 0.0000 0.0000  spin 2  highest filled 0.7350  lowest empty 1.1624
on the mesh  k = 0.3333 0.3333 0.0000  spin 2  highest filled 0.6636  lowest empty 1.1391
```

The gap is 1.1391 − 0.7350 = 0.4041 eV.

### The pull across (0 0 1)

In Cartesian axes the pull is along (0.01, -0.01, 1.00). Each step adds a strain of 4% to the last cell.

Step 1:

```
point 1
DAV:  29    -0.466424540141E+03   -0.62926E-06   -0.16391E-05  4560   0.204E-02
   1 F= -.46642454E+03 E0= -.46642454E+03  d E =-.450856E-10  mag=     8.0000
  in kB     -10.19372   -14.30710   -35.65994    -0.14406    -0.85755     5.46264
  largest force 2761.9 meV/Å
point 2
DAV:  22    -0.466730808872E+03    0.13321E-05   -0.97099E-06  4440   0.149E-02
   1 F= -.46673081E+03 E0= -.46673081E+03  d E =-.106700E-12  mag=     8.0000
  in kB      -1.13419    -1.02028    -6.14358     0.13424    -0.15915     0.04637
  largest force 180.0 meV/Å
point 3
DAV:  32    -0.466743322428E+03    0.99777E-06   -0.13186E-05  4440   0.190E-02
   1 F= -.46674332E+03 E0= -.46674332E+03  d E =-.984234E-15  mag=     8.0000
  in kB      -1.38784    -1.02146    -5.87220     0.10724    -0.15024     0.17795
  largest force 56.4 meV/Å
point 4
DAV:  16    -0.466745870440E+03    0.11815E-05   -0.21437E-06  2928   0.132E-02
   1 F= -.46674587E+03 E0= -.46674587E+03  d E =-.162788E-11  mag=     8.0000
  in kB      -1.71480    -1.27082    -5.86058     0.08328    -0.06743     0.31172
  largest force 106.0 meV/Å
point 5
DAV:  18    -0.466746345650E+03   -0.90713E-06   -0.18201E-05  4712   0.213E-02
   1 F= -.46674635E+03 E0= -.46674635E+03  d E =-.331816E-12  mag=     8.0000
  in kB      -1.87649    -1.24598    -4.79839     0.00109    -0.00766     0.12391
  largest force 70.7 meV/Å
point 6
DAV:  14    -0.466747080170E+03   -0.11208E-05   -0.72521E-06  3528   0.159E-02
   1 F= -.46674708E+03 E0= -.46674708E+03  d E =-.315526E-12  mag=     8.0000
  in kB      -1.82228    -1.33679    -5.42691     0.07456    -0.19077     0.22942
  largest force 113.9 meV/Å
point 7
DAV:  11    -0.466747564725E+03   -0.13183E-05   -0.19750E-05  4448   0.190E-02
   1 F= -.46674756E+03 E0= -.46674756E+03  d E =-.218081E-12  mag=     8.0000
  in kB      -1.57186    -1.13657    -5.57897     0.02638     0.09369     0.14280
  largest force 105.8 meV/Å
point 8
DAV:   5    -0.466747579501E+03   -0.18045E-06   -0.16350E-06  2835   0.118E-02
   1 F= -.46674758E+03 E0= -.46674758E+03  d E =-.267780E-12  mag=     8.0000
  in kB      -1.61371    -1.17733    -5.57312     0.02818     0.09916     0.15201
  largest force 100.5 meV/Å
point 9
DAV:   9    -0.466748019529E+03   -0.11425E-05   -0.17064E-05  5865   0.190E-02
   1 F= -.46674802E+03 E0= -.46674802E+03  d E =-.546312E-16  mag=     8.0000
  in kB      -1.67683    -1.20560    -5.45227     0.03996    -0.04398     0.18479
  largest force 15.0 meV/Å
point 10
DAV:  12    -0.466746893796E+03    0.41416E-06   -0.96048E-06  4830   0.148E-02
   1 F= -.46674689E+03 E0= -.46674689E+03  d E =-.110629E-15  mag=     8.0000
  in kB      -1.80010    -1.15998    -4.71472     0.07830    -0.43191     0.27201
  largest force 222.8 meV/Å
point 11
DAV:  13    -0.466748377818E+03    0.73800E-06   -0.27438E-06  3615   0.101E-02
   1 F= -.46674838E+03 E0= -.46674838E+03  d E =-.826007E-18  mag=     8.0000
  in kB      -1.69935    -1.19105    -5.31415     0.05335    -0.14281     0.17974
  largest force 41.0 meV/Å
point 12
DAV:   9    -0.466748818403E+03    0.12705E-05   -0.17192E-05  5790   0.205E-02
   1 F= -.46674882E+03 E0= -.46674882E+03  d E =-.277283E-19  mag=     8.0000
  in kB      -1.81871    -1.22234    -5.34655     0.07356    -0.20278     0.18413
  largest force 75.6 meV/Å
point 13
DAV:   9    -0.466749172560E+03   -0.63842E-06   -0.20921E-06  3690   0.869E-03
   1 F= -.46674917E+03 E0= -.46674917E+03  d E =-.237187E-19  mag=     8.0000
  in kB      -1.96448    -1.20665    -5.31445     0.11134    -0.19408     0.14354
  largest force 102.5 meV/Å
point 14
DAV:  11    -0.466749250742E+03    0.15386E-06   -0.22957E-06  3510   0.113E-02
   1 F= -.46674925E+03 E0= -.46674925E+03  d E =-.697638E-18  mag=     8.0000
  in kB      -2.36054    -1.19418    -5.29525     0.13873    -0.09056     0.04844
  largest force 306.2 meV/Å
point 15
DAV:   9    -0.466749601088E+03    0.14571E-05   -0.83597E-06  4995   0.144E-02
   1 F= -.46674960E+03 E0= -.46674960E+03  d E =-.155151E-16  mag=     8.0000
  in kB      -1.58671    -1.17552    -5.26151     0.00913     0.02905     0.13938
  largest force 67.5 meV/Å
point 16
DAV:  10    -0.466749895752E+03    0.74750E-06   -0.32903E-06  3735   0.964E-03
   1 F= -.46674990E+03 E0= -.46674990E+03  d E =-.206343E-17  mag=     8.0000
  in kB      -1.67836    -1.15459    -5.23488     0.02571     0.05229     0.14591
  largest force 77.2 meV/Å
point 17
DAV:  11    -0.466749952782E+03   -0.85272E-06   -0.25154E-06  3420   0.103E-02
   1 F= -.46674995E+03 E0= -.46674995E+03  d E =-.276321E-19  mag=     8.0000
  in kB      -2.14556    -1.19338    -5.31754     0.11826    -0.06521     0.07094
  largest force 226.2 meV/Å
point 18
DAV:   9    -0.466750170562E+03   -0.11262E-05   -0.82282E-06  4980   0.136E-02
   1 F= -.46675017E+03 E0= -.46675017E+03  d E =-.870979E-19  mag=     8.0000
  in kB      -1.76623    -1.19717    -5.28515     0.06430    -0.05824     0.12875
  largest force 39.8 meV/Å
point 19
DAV:  10    -0.466750351504E+03   -0.35036E-06   -0.89256E-07  2910   0.816E-03
   1 F= -.46675035E+03 E0= -.46675035E+03  d E =-.827835E-20  mag=     8.0000
  in kB      -1.83096    -1.24045    -5.31705     0.09090    -0.15560     0.14864
  largest force 46.3 meV/Å
```

The last point's cell, positions and forces are:

```
  volume of cell :      846.26
      direct lattice vectors                 reciprocal lattice vectors
     6.328692849  0.005306901 -0.005039049     0.158018542 -0.025194939 -0.016449602
     1.039793789  6.497264606  0.036992529    -0.000136525  0.153985694 -0.009294915
     2.341757750  1.244859402 20.588765408     0.000038920 -0.000282838  0.048582852

 POSITION                                       TOTAL-FORCE (eV/Angst)
 -----------------------------------------------------------------------------------
      2.56051      3.90746      0.13710        -0.000441     -0.002007      0.000134
      4.88524      3.12217      1.75710        -0.000660     -0.000291      0.000361
      2.15684      4.55267      1.44193        -0.000022     -0.000610      0.000854
      8.01725      2.85187     13.80467        -0.007940     -0.003932      0.020873
      7.60940      2.71424     14.93500         0.006390      0.002903     -0.019396
      8.31962      5.82166     20.41314         0.001349     -0.000996      0.004625
      1.38289      1.39749     10.01642         0.002873     -0.000804     -0.000593
      5.62157      4.91832     10.37948         0.000688     -0.002092     -0.001447
      5.66249      4.85222     13.63189        -0.043594      0.005401     -0.006261
      5.15665      0.95928     11.84688        -0.002743      0.007039      0.001508
      5.92975      3.88599      9.83127        -0.001631      0.002546      0.000523
      4.42512      2.45838     15.22424        -0.001147     -0.001184     -0.002192
      4.73962      1.46228     20.43695         0.000797      0.000139      0.001877
      4.90142      0.19770      1.44692        -0.000808     -0.000275      0.000332
      1.99863      0.86686      1.15163         0.000020      0.000007      0.000119
      8.08358      5.76128     15.17897        -0.009872     -0.021038      0.039485
      8.28246      6.35127     14.14485         0.008793      0.020707     -0.037589
      8.35063      2.89778     20.10781        -0.000746     -0.000709      0.005970
      5.10346      2.13341     12.12712         0.003683     -0.007341     -0.002062
      2.11497      4.94681     11.34698         0.014057     -0.022366     -0.037975
      4.59077      1.27321     15.05479         0.002473      0.004019      0.002370
      2.48305      0.97867     10.29052        -0.002797      0.001670     -0.000008
      2.48924      4.36841     10.35267        -0.012989      0.020349      0.034596
      4.47462      4.96166     13.43980         0.042102     -0.005488      0.001921
      3.82215      2.52842      7.42173        -0.001199      0.000854     -0.000448
      3.60051      7.10899     17.76006         0.001642      0.002144      0.003782
      7.44771      5.94002      7.07819        -0.002229     -0.002320      0.001074
      5.88443      3.56795     18.12044         0.000495     -0.000561      0.003920
      4.34594      5.37046      4.16289        -0.000643     -0.000038      0.000122
      1.01131      2.45172      3.77606        -0.000234      0.002489     -0.003787
      4.27140      5.77540      7.41548         0.002461     -0.001249      0.000557
      7.55172      5.78416      3.80508         0.000259      0.000980      0.000309
      2.76192      3.90543     17.75596         0.000311      0.000252     -0.002914
      7.00546      2.68231      7.03550         0.001464     -0.000841     -0.000268
      6.72531      6.73085     18.11827        -0.001188      0.001604     -0.001255
      4.12759      2.06133      4.10886         0.001547     -0.000611     -0.000557
      6.87745      2.90626      0.99835        -0.000306      0.000617     -0.002396
      4.00903      1.87122      0.27497        -0.000446      0.000522     -0.001699
      3.50351      7.32514     20.58142         0.000669      0.000206     -0.003667
      4.43481      5.18351      1.32892        -0.000434      0.000304     -0.000798
 -----------------------------------------------------------------------------------
    total drift:                               -0.000613     -0.001864     -0.015183
```

The levels, in eV, are:

```
on the mesh  k = 0.3333 0.0000 0.0000  spin 2  highest filled 0.5603  lowest empty 0.9971
on the mesh  k = 0.3333 0.3333 0.0000  spin 2  highest filled 0.4869  lowest empty 0.9597
```

The gap is 0.9597 − 0.5603 = 0.3994 eV.

The table follows the longest of each kind of bond that the unstrained crystal has, which are the contacts within 1.2 times an atom's nearest distance and under 1 Å longer than the sum of the covalent radii, or else under 1.1 times that sum, counting only a cation's distances to anions. Together, the steps are:

| strain (%) | stress (GPa) | energy (meV/atom) | volume (Å³/atom) | space group | gap on the mesh (eV) | cell's moment (μB) | largest atom's moment (μB) | longest Er–O (Å) | longest Rb–O (Å) |
| --- | --- | --- | --- | --- | --- | --- | --- | --- | --- |
| 0.00 | 0.092 | 0.00 | 20.432 | P1 | 0.404 | 8.00 | 0.59 | 2.602 | 3.585 |
| 4.00 | 0.395 | 1.26 | 21.156 | P1 | 0.399 | 8.00 | 0.59 | 2.593 | 3.713 |

At step 1 the atoms were still moving when the relaxation stopped, with a force of 46 meV/Å, so that row is no relaxed state. 

The crystal gave way or kept moving within the first step, so these steps don't measure its strength along this load.

### The shear on (0 0 −1) along [1 0 0]

In Cartesian axes the plane's normal is (-0.01, 0.01, -1.00), and the side that it faces slides along (1.00, 0.00, -0.01). Each step adds a strain of 5.3% to the last cell.

Step 1:

```
point 1
DAV:  30    -0.466615436211E+03    0.18955E-05   -0.71002E-06  3672   0.166E-02
   1 F= -.46661544E+03 E0= -.46661544E+03  d E =-.100755E-10  mag=     8.0000
  in kB       1.31303    -3.82315   -10.14088    -0.28457    -0.56145    13.52097
  largest force 1637.7 meV/Å
point 2
DAV:  28    -0.466767294150E+03   -0.17073E-05   -0.19459E-05  3168   0.191E-02
   1 F= -.46676729E+03 E0= -.46676729E+03  d E =-.369530E-13  mag=     8.0000
  in kB      -1.05709    -1.10537    -2.21693     0.07070    -0.15636     2.57747
  largest force 141.4 meV/Å
point 3
DAV:  17    -0.466774194787E+03   -0.73090E-06   -0.48033E-06  3400   0.112E-02
   1 F= -.46677419E+03 E0= -.46677419E+03  d E =-.359296E-17  mag=     8.0000
  in kB      -1.86812    -1.14752    -2.10313     0.01696     0.19219     1.98293
  largest force 99.2 meV/Å
point 4
DAV:  22    -0.466776389385E+03   -0.48327E-07   -0.21051E-06  2648   0.116E-02
   1 F= -.46677639E+03 E0= -.46677639E+03  d E =-.446528E-19  mag=     8.0000
  in kB      -1.88512    -1.44985    -2.70879     0.00342    -0.01863     2.07419
  largest force 98.0 meV/Å
point 5
DAV:  18    -0.466770692064E+03   -0.12897E-05   -0.10052E-05  3976   0.154E-02
   1 F= -.46677069E+03 E0= -.46677069E+03  d E =-.993009E-29  mag=     8.0000
  in kB      -1.80437    -2.51612    -4.63418     0.02780    -0.90244     1.80966
  largest force 834.8 meV/Å
point 6
DAV:  19    -0.466779004782E+03   -0.42695E-07   -0.50822E-06  3880   0.148E-02
   1 F= -.46677900E+03 E0= -.46677900E+03  d E =-.474988E-22  mag=     8.0000
  in kB      -1.63323    -1.37329    -2.57445    -0.02739     0.02103     1.85554
  largest force 58.6 meV/Å
point 7
DAV:  15    -0.466782402209E+03   -0.16721E-05   -0.74857E-06  3848   0.151E-02
   1 F= -.46678240E+03 E0= -.46678240E+03  d E =-.541348E-22  mag=     8.0000
  in kB      -1.64703    -1.49736    -2.57374     0.10426    -0.13606     1.53829
  largest force 62.8 meV/Å
point 8
DAV:   5    -0.466782401682E+03   -0.41715E-06   -0.29235E-06  2925   0.128E-02
   1 F= -.46678240E+03 E0= -.46678240E+03  d E =-.377925E-26  mag=     8.0000
  in kB      -1.62318    -1.47724    -2.53606     0.10578    -0.14025     1.54115
  largest force 62.7 meV/Å
point 9
DAV:  14    -0.466785815084E+03   -0.27561E-07   -0.41184E-07  2295   0.610E-03
   1 F= -.46678582E+03 E0= -.46678582E+03  d E =-.172705E-17  mag=     8.0000
  in kB      -1.81969    -1.32960    -2.50922     0.04776    -0.02122     1.50081
  largest force 19.8 meV/Å
point 10
DAV:  18    -0.466789923950E+03    0.17516E-05   -0.32815E-06  2970   0.137E-02
   1 F= -.46678992E+03 E0= -.46678992E+03  d E =-.356083E-16  mag=     8.0000
  in kB      -1.94205    -1.18964    -2.44804     0.00207     0.03617     1.31601
  largest force 53.1 meV/Å
point 11
DAV:  26    -0.466799725968E+03    0.38706E-06   -0.29976E-06  3675   0.109E-02
   1 F= -.46679973E+03 E0= -.46679973E+03  d E =-.584297E-15  mag=     8.0000
  in kB      -2.57191    -1.23890    -2.05998     0.18306    -0.02243     0.81747
  largest force 125.9 meV/Å
point 12
DAV:  15    -0.466809107795E+03    0.91846E-06   -0.18437E-05  5655   0.185E-02
   1 F= -.46680911E+03 E0= -.46680911E+03  d E =-.303619E-16  mag=     8.0000
  in kB      -3.16488    -1.75079    -2.04879     0.47534    -0.26839     0.53158
  largest force 281.2 meV/Å
point 13
DAV:  16    -0.466816604266E+03    0.17941E-05   -0.10326E-05  5070   0.139E-02
   1 F= -.46681660E+03 E0= -.46681660E+03  d E =-.785229E-23  mag=     8.0000
  in kB      -2.44061    -2.37820    -2.46505     0.37590    -0.60266     0.45911
  largest force 238.4 meV/Å
point 14
DAV:  27    -0.466818313885E+03    0.51636E-06   -0.92638E-06  4140   0.131E-02
   1 F= -.46681831E+03 E0= -.46681831E+03  d E =-.299247E-24  mag=     8.0000
  in kB      -1.05212    -1.74691    -2.82964     0.03162    -0.24487     0.53215
  largest force 165.5 meV/Å
point 15
DAV:  13    -0.466823229773E+03    0.18284E-05   -0.16099E-05  5400   0.173E-02
   1 F= -.46682323E+03 E0= -.46682323E+03  d E =-.100628E-23  mag=     8.0000
  in kB      -2.39586    -2.08118    -3.08508     0.48159    -0.34524     0.57686
  largest force 217.0 meV/Å
point 16
DAV:  25    -0.466821895886E+03    0.44161E-06   -0.14444E-05  5280   0.122E-02
   1 F= -.46682190E+03 E0= -.46682190E+03  d E =-.448242E-13  mag=     8.0000
  in kB      -3.77611    -2.77474    -3.49668     0.88486    -0.89155     0.78041
  largest force 537.0 meV/Å
point 17
DAV:  14    -0.466823994928E+03    0.11704E-05   -0.32107E-06  3630   0.117E-02
   1 F= -.46682399E+03 E0= -.46682399E+03  d E =-.811788E-13  mag=     8.0000
  in kB      -1.81650    -0.57706    -1.18492     0.14668     0.40866     0.14240
  largest force 241.3 meV/Å
point 18
DAV:  20    -0.466830206682E+03    0.72161E-06   -0.10740E-05  4815   0.125E-02
   1 F= -.46683021E+03 E0= -.46683021E+03  d E =-.419223E-17  mag=     8.0000
  in kB      -1.16316    -2.10836    -3.40164    -0.11350    -0.66942     0.18111
  largest force 430.9 meV/Å
point 19
DAV:  17    -0.466834896865E+03    0.41800E-06   -0.11116E-05  4695   0.129E-02
   1 F= -.46683490E+03 E0= -.46683490E+03  d E =-.365064E-19  mag=     8.0000
  in kB      -2.74198    -2.46064    -3.48736     0.24949    -0.14401     0.36152
  largest force 279.3 meV/Å
```

The last point's cell, positions and forces are:

```
  volume of cell :      801.95
      direct lattice vectors                 reciprocal lattice vectors
     6.339181255  0.007480566 -0.039960641     0.157729768 -0.025148951 -0.007771100
     1.043649314  6.528175548  0.056336404    -0.000247515  0.153312896 -0.010564713
     1.168522938  1.337888462 19.387778870     0.000325820 -0.000497327  0.051593566

 POSITION                                       TOTAL-FORCE (eV/Angst)
 -----------------------------------------------------------------------------------
      2.57628      3.85800      0.03344         0.004036      0.004920      0.000663
      4.90978      3.06633      1.64237        -0.000268     -0.000186     -0.006192
      2.18040      4.50893      1.33776        -0.001849      0.000352      0.001701
      6.89142      3.02038     12.58793        -0.042675     -0.018660      0.135021
      6.48727      2.80977     13.71030         0.042277      0.023596     -0.132609
      7.16902      5.87788     19.10512        -0.001880      0.002085      0.004972
      6.89613      1.46015      9.69002         0.116802     -0.037481      0.016995
      5.67614      5.21757     10.28441         0.021376     -0.155566     -0.088991
      4.33905      4.77374     13.29115        -0.251452      0.076215      0.053005
      4.30569      1.43072     10.89051        -0.032126      0.167298      0.049615
      5.74815      4.24101      9.57091        -0.019845      0.146195      0.099145
      3.22119      2.30095     14.15103         0.007231     -0.060342     -0.015296
      3.57133      1.48978     19.13352         0.002806      0.002823      0.001226
      4.91430      0.12610      1.32358        -0.000108     -0.000755     -0.004722
      2.01119      0.80113      1.05156        -0.001865      0.001701     -0.001865
      6.84998      5.92331     13.98797         0.035045      0.114406     -0.181102
      7.12810      6.49295     12.95677        -0.044786     -0.117201      0.180467
      7.19078      2.94038     18.79568        -0.002470      0.002080      0.009285
      4.06430      2.55468     11.26710         0.025171     -0.170616     -0.056553
      2.13067      4.97985     10.71637         0.023620      0.007374      0.047733
      3.28450      1.15089     13.78391        -0.005513      0.046581      0.015106
      1.72716      1.14159      9.70615        -0.101235      0.037600     -0.009712
      2.23926      4.31657      9.71147        -0.026138     -0.008573     -0.044850
      3.20059      5.08088     13.56473         0.263618     -0.065042     -0.065494
      3.74363      2.62323      7.25368        -0.001013      0.000273      0.000228
      2.38933      7.20228     16.50256         0.021197     -0.022305      0.007768
      7.36255      6.11971      6.87039         0.001357      0.004429     -0.015508
      4.72728      3.60696     16.81925        -0.019607      0.017962      0.009788
      4.39492      5.30409      4.05691        -0.002441      0.002152     -0.015758
      1.05622      2.41081      3.66293        -0.004739     -0.000236     -0.005562
      4.17995      5.90868      7.25146         0.001936     -0.004253      0.009666
      1.26866      5.76266      3.68776         0.000918      0.001260      0.008610
      1.59607      3.98284     16.49062        -0.001332     -0.004614     -0.007367
      6.92952      2.86219      6.81662         0.000345     -0.003976      0.010330
      5.52789      6.78763     16.83920        -0.003318      0.001097     -0.006530
      4.17333      1.98082      3.99438         0.000350     -0.000400      0.005294
      0.56224      2.85713      0.90981         0.002117     -0.001021      0.001851
      4.02329      1.80784      0.17351        -0.003163      0.004796     -0.006504
      2.33691      7.39109     19.30385         0.006125      0.002216     -0.003434
      4.45733      5.13224      1.22447        -0.008506      0.003818     -0.000420
 -----------------------------------------------------------------------------------
    total drift:                                0.007241     -0.003097      0.008571
```

The levels, in eV, are:

```
on the mesh  k = 0.3333 0.0000 0.0000  spin 2  highest filled 0.8400  lowest empty 1.2334
on the mesh  k = 0.3333 0.3333 0.0000  spin 2  highest filled 0.7646  lowest empty 1.2279
```

The gap is 1.2279 − 0.8400 = 0.3879 eV.

The table follows the longest of each kind of bond that the unstrained crystal has, which are the contacts within 1.2 times an atom's nearest distance and under 1 Å longer than the sum of the covalent radii, or else under 1.1 times that sum, counting only a cation's distances to anions. Together, the steps are:

| strain (%) | stress (GPa) | energy (meV/atom) | volume (Å³/atom) | space group | gap on the mesh (eV) | cell's moment (μB) | largest atom's moment (μB) | longest Er–O (Å) | longest Rb–O (Å) |
| --- | --- | --- | --- | --- | --- | --- | --- | --- | --- |
| 0.00 | 0.017 | 0.00 | 20.432 | P1 | 0.404 | 8.00 | 0.59 | 2.602 | 3.585 |
| 5.34 | 0.036 | -0.86 | 20.049 | P1 | 0.388 | 8.00 | 0.59 | 2.611 | 3.515 |

At step 1 the atoms were still moving when the relaxation stopped, with a force of 279 meV/Å, so that row is no relaxed state. 

The crystal gave way or kept moving within the first step, so these steps don't measure its strength along this load.

### All the loads

This structure is barely a minimum, if it is one, since its atoms slid towards a lower structure under a small strain for the elastic constants. As the unstrained cell was relaxed again, an atom of O moved by 0.73 Å, so this structure differs from the one in the polymorphs' ranking. In the pull across (0 0 1), the atoms were still moving when the last step stopped, with a force of 46 meV/Å. By then the volume had changed by +3.5% in that step, so the structure may have been changing into another. In the shear on (0 0 −1) along [1 0 0], the atoms were still moving when the last step stopped, with a force of 279 meV/Å. By then one Rb–O contact had come from 4.00 Å at rest to a bond's 3.51, so the structure may have been changing into another. These strengths are for a perfect crystal at 0 K, with its symmetry kept, and along these loads alone. The weakest direction may be another, and vibrations and flaws would lower them all. Their ranges come from the steps' size alone, and leave out the k-mesh and the functional's error.

## Optical properties of Rb3Er2Cl3O12 in polymorph S25

It is one ordered structure, in space group P1.

#### Set-up

The cell has 40 atoms, and these vectors in Å, which fix the axes x, y and z and all fractional coordinates: a₁ = (6.3499, 0.0117, -0.0235); a₂ = (1.0257, 6.5234, 0.0217); a₃ = (2.4290, 1.0627, 20.1036). The 4f electrons of Er are kept in the core, so their levels, moments and transitions are left out. The ground state is that of r²SCAN+rVV10 in VASP, at 600 eV on a 4×4×1 mesh, with 276 valence electrons. No Hubbard U is added. The spins are parallel, as in the relaxation, which need not be the lowest order.

```
       N       E                     dE             d eps       ncg     rms          rms(c)
DAV:   1     0.508021917049E+04    0.50802E+04   -0.10977E+05  7760   0.168E+03
DAV:   2     0.859226468831E+03   -0.42210E+04   -0.40268E+04 10598   0.796E+02
DAV:   3    -0.277150204271E+03   -0.11364E+04   -0.10627E+04 13058   0.356E+02
DAV:   4    -0.516862232058E+03   -0.23971E+03   -0.22675E+03 14464   0.221E+02
DAV:   5    -0.557859710337E+03   -0.40997E+02   -0.37366E+02 14368   0.676E+01
DAV:   6    -0.569294592861E+03   -0.11435E+02   -0.10383E+02 14488   0.382E+01    0.497E+02
DAV:   7    -0.468316698228E+03    0.10098E+03   -0.10564E+02 14008   0.356E+01    0.777E+01
DAV:   8    -0.468556211694E+03   -0.23951E+00   -0.36487E+01 14096   0.246E+01    0.579E+01
DAV:   9    -0.468593359731E+03   -0.37148E-01   -0.99704E+00 14368   0.102E+01    0.816E+01
DAV:  10    -0.467682775833E+03    0.91058E+00   -0.39537E+00 13104   0.874E+00    0.428E+01
DAV:  11    -0.467222391350E+03    0.46038E+00   -0.40136E+00 13808   0.806E+00    0.151E+01
DAV:  12    -0.467182250926E+03    0.40140E-01   -0.77040E-01 13984   0.367E+00    0.826E+00
DAV:  13    -0.467161619176E+03    0.20632E-01   -0.14255E-01 14560   0.163E+00    0.477E+00
DAV:  14    -0.467082365132E+03    0.79254E-01   -0.80051E-02 13968   0.150E+00    0.454E+00
DAV:  15    -0.466980862753E+03    0.10150E+00   -0.13556E-01 13984   0.188E+00    0.618E+00
DAV:  16    -0.466955725687E+03    0.25137E-01   -0.35212E-02 13784   0.965E-01    0.293E+00
DAV:  17    -0.466895952664E+03    0.59773E-01   -0.15812E-02 13376   0.757E-01    0.864E-01
DAV:  18    -0.466833037669E+03    0.62915E-01   -0.24784E-02 13728   0.934E-01    0.191E+00
DAV:  19    -0.466820543387E+03    0.12494E-01   -0.16137E-02 14256   0.424E-01    0.214E+00
DAV:  20    -0.466789039903E+03    0.31503E-01   -0.63247E-03 12752   0.595E-01    0.116E+00
DAV:  21    -0.466737463401E+03    0.51577E-01   -0.42051E-02 12904   0.131E+00    0.150E+00
DAV:  22    -0.466725226958E+03    0.12236E-01   -0.41008E-02 13488   0.953E-01    0.406E-01
DAV:  23    -0.466725779934E+03   -0.55298E-03   -0.13022E-02 13760   0.369E-01    0.300E-01
DAV:  24    -0.466725252903E+03    0.52703E-03   -0.15923E-03 13632   0.180E-01    0.333E-01
DAV:  25    -0.466725107606E+03    0.14530E-03   -0.74153E-04 14240   0.113E-01    0.428E-01
DAV:  26    -0.466724923052E+03    0.18455E-03   -0.45218E-04 12872   0.133E-01    0.360E-01
DAV:  27    -0.466724887412E+03    0.35640E-04   -0.46216E-04 13208   0.986E-02    0.356E-01
DAV:  28    -0.466724896672E+03   -0.92594E-05   -0.16571E-04 11536   0.563E-02    0.282E-01
DAV:  29    -0.466724890614E+03    0.60573E-05   -0.15688E-05  6680   0.352E-02
   1 F= -.46672489E+03 E0= -.46672489E+03  d E =-.167884E-11  mag=    16.0006
```

Its density was then held while many empty bands were found on other meshes. ε₂ is the sum of the squared dipoles of all the vertical transitions at each energy, broadened by Gaussians of 0.1 eV, since tetrahedra need too much memory in so large a cell. This treats electrons and holes as independent, so it has no excitons, no local fields and no transitions that need a phonon. These are the optical run's main settings.

```
ENCUT = 600
NBANDS = 383
ISMEAR = 0
SIGMA = 0.1
ISPIN = 2
METAGGA = R2SCAN
LUSE_VDW = True
BPARAM = 11.95
CPARAM = 0.0093
ICHARG = 11
LOPTICS = True
OMEGAMAX = 120
NEDOS = 12001
CSHIFT = 1e-06
```

#### Convergence

On the 3×3×1 mesh VASP's real part begins with the static tensor:

```
  frequency dependent      REAL DIELECTRIC FUNCTION (independent particle, no local field effects) density-density
     E(ev)        X           Y           Z
    0.000000    2.817138    2.819695    2.800304
```

On the 4×4×1 mesh VASP's real part begins with the static tensor:

```
  frequency dependent      REAL DIELECTRIC FUNCTION (independent particle, no local field effects) density-density
     E(ev)        X           Y           Z
    0.000000    2.830624    2.843946    2.782967
```

| Mesh | Distinct points | Bands | Complete to (eV) | Least direct gap (eV) | ε₁(0) along x | Along y | Along z | Mean |
| --- | --- | --- | --- | --- | --- | --- | --- | --- |
| 3×3×1 | 5 | 384 | 24.01 | 0.302 | 2.587 | 2.612 | 2.667 | 2.622 |
| 4×4×1 | 10 | 384 | 24.01 | 0.299 | 2.586 | 2.611 | 2.666 | 2.621 |

A run is complete up to its top band's lowest level, measured from the valence top. VASP rounds the number of bands up to suit its processors, so two meshes can have unlike numbers. The finer mesh is the one used from here on. As a check, the static limit was also summed directly from the dipoles at the mesh's points, as ε = 1 + (8π e²/V) Σ w r²/ΔE, where r² is the squared dipole as a mean over x, y and z, with e² = 14.400 eV Å, V = 832.71 Å³ and w each point's weight with its spins. That gives 2.621, against 2.819 from VASP. Up to 22 eV, where both runs are complete, this sum is 2.502 on the coarser mesh and 2.501 on the finer. The table shows how this sum and the oscillator strengths build up with the transitions' energy.

| Up to (eV) | ε₁(0) so far | Electrons' worth of strength |
| --- | --- | --- |
| 1 | 1.033 | 0.01 |
| 2 | 1.052 | 0.04 |
| 3 | 1.077 | 0.12 |
| 4 | 1.079 | 0.13 |
| 5 | 1.086 | 0.23 |
| 6 | 1.111 | 0.71 |
| 7 | 1.196 | 2.93 |
| 8 | 1.427 | 10.86 |
| 10 | 1.768 | 27.64 |
| 12 | 1.998 | 44.30 |
| 14 | 2.102 | 54.77 |
| 16 | 2.224 | 71.61 |
| 18 | 2.338 | 91.47 |
| 20 | 2.439 | 113.48 |
| 22 | 2.501 | 129.74 |
| 24 | 2.535 | 140.71 |
| 26 | 2.556 | 148.56 |
| 28 | 2.568 | 153.70 |
| 30 | 2.584 | 161.96 |
| all | 2.621 | 186.67 |

A complete set of bands would give about the cell's 276 electrons, so 89 are missing, all in transitions above 24.01 eV. One electron's strength at the energy ΔE adds (4π e² ħ²/mV)/ΔE² = 1.66 eV²/ΔE² to the static permittivity. So the permittivity here is too low, by at most 89 × 1.66/24.01² = 0.26, and by less as far as those transitions lie higher.

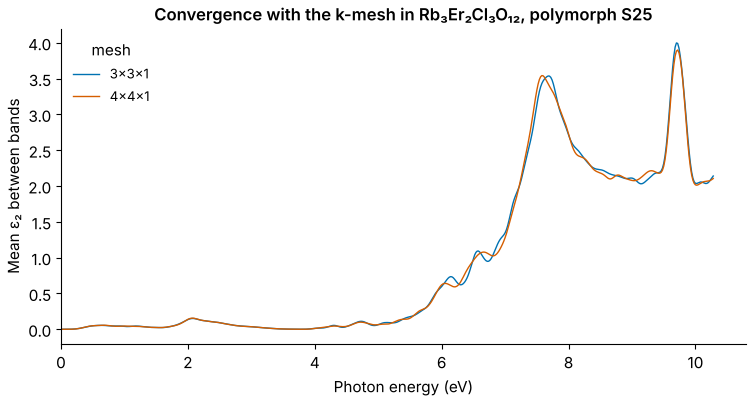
The mean ε₂ of transitions between bands on each k-mesh, as calculated, with no shift and no further smoothing.

#### The gap

The band edges were sought on the finer mesh and in a further run at the held density, at Γ and at the band edges' own points. These are VASP's levels in eV round the gap, where the edges and the least direct gap lie.

```
 spin component 2
 k-point     2 :       0.5000    0.0000    0.0000
  band No.  band energies     occupation
    129       0.4017      1.00000
    130       0.6339      1.00000
    131       0.9445      0.00000
    132       0.9891      0.00000
 spin component 2
 k-point     3 :       0.5000    0.5000    0.0000
  band No.  band energies     occupation
    129       0.3085      1.00000
    130       0.5872      1.00000
    131       0.9273      0.00000
    132       0.9593      0.00000
 spin component 2
 k-point     1 :       0.2500    0.0000    0.0000
  band No.  band energies     occupation
    129       0.3269      1.00000
    130       0.6330      1.00000
    131       0.9324      0.00000
    132       1.0163      0.00000
```

So r²SCAN+rVV10 has the valence top at (0.5, 0, 0), spin 2 and the conduction bottom at (0.5, 0.5, 0), spin 2, and its gap is 0.9273 − 0.6339 = 0.293 eV. The least direct gap is 0.299 eV, at (0.25, 0, 0), spin 2.

A semilocal functional tends to make gaps too narrow, so the levels were calculated again in the hybrid HSE06. A gap needs fewer k-points than a spectrum does. It was run at 500 eV on a 2×2×1 mesh, with the band edges' own points added at no weight where the mesh lacks them. r²SCAN was run first with the same settings and no rVV10, to give the starting orbitals and a gap to compare with.

```
 spin component 1
 k-point     1 :       0.0000    0.0000    0.0000
  band No.  band energies     occupation
    145       0.2171      1.00000
    146       0.6607      1.00000
    147       4.6792      0.00000
    148       4.8869      0.00000
 k-point     2 :       0.5000    0.0000    0.0000
  band No.  band energies     occupation
    145       0.4316      1.00000
    146       0.6622      1.00000
    147       4.7139      0.00000
    148       4.8248      0.00000
 k-point     3 :       0.0000    0.5000    0.0000
  band No.  band energies     occupation
    145       0.2949      1.00000
    146       0.5031      1.00000
    147       4.7149      0.00000
    148       4.8594      0.00000
 k-point     4 :       0.5000    0.5000    0.0000
  band No.  band energies     occupation
    145       0.3361      1.00000
    146       0.6157      1.00000
    147       4.8260      0.00000
    148       4.9349      0.00000
 spin component 2
 k-point     1 :       0.0000    0.0000    0.0000
  band No.  band energies     occupation
    129       0.2195      1.00000
    130       0.6626      1.00000
    131       0.9412      0.00000
    132       0.9979      0.00000
 k-point     2 :       0.5000    0.0000    0.0000
  band No.  band energies     occupation
    129       0.4337      1.00000
    130       0.6644      1.00000
    131       0.9407      0.00000
    132       0.9808      0.00000
 k-point     3 :       0.0000    0.5000    0.0000
  band No.  band energies     occupation
    129       0.2964      1.00000
    130       0.5057      1.00000
    131       0.9888      0.00000
    132       1.0265      0.00000
 k-point     4 :       0.5000    0.5000    0.0000
  band No.  band energies     occupation
    129       0.3388      1.00000
    130       0.6182      1.00000
    131       0.9232      0.00000
    132       0.9508      0.00000
```

Its gap is 0.9232 − 0.6644 = 0.259 eV, and its least direct gap among these few points 0.276 eV. The hybrid then took these settings and cycles.

```
ENCUT = 500
NBANDS = 160
ISPIN = 2
GGA = PE
LHFCALC = True
HFSCREEN = 0.20787
PRECFOCK = Fast
```

```
       N       E                     dE             d eps       ncg     rms          rms(c)
DAV:   1    -0.282241772493E+03   -0.28224E+03   -0.38962E+00  3632   0.917E+00    0.879E+00
DAV:   2    -0.282294147749E+03   -0.52375E-01   -0.41364E-01  4920   0.376E+00    0.791E+00
DAV:   3    -0.282294960484E+03   -0.81273E-03   -0.58744E-02  4656   0.107E+00    0.732E+00
DAV:   4    -0.282293304077E+03    0.16564E-02   -0.20372E-02  3136   0.561E-01    0.572E+00
DAV:   5    -0.282292402147E+03    0.90193E-03   -0.10989E-02  2408   0.484E-01    0.485E+00
DAV:   6    -0.282291943362E+03    0.45878E-03   -0.59961E-03  2280   0.399E-01    0.371E+00
DAV:   7    -0.282291752153E+03    0.19121E-03   -0.37388E-03  2152   0.405E-01
   1 F= -.28229175E+03 E0= -.28229175E+03  d E =-.151254E-27  mag=    16.0000
```

These are its levels at every point that was run.

```
 spin component 1
 k-point     1 :       0.0000    0.0000    0.0000
  band No.  band energies     occupation
    145      -0.5181      1.00000
    146      -0.0806      1.00000
    147       5.2892      0.00000
    148       5.5520      0.00000
 k-point     2 :       0.5000    0.0000    0.0000
  band No.  band energies     occupation
    145      -0.3018      1.00000
    146      -0.0811      1.00000
    147       5.4388      0.00000
    148       5.5995      0.00000
 k-point     3 :       0.0000    0.5000    0.0000
  band No.  band energies     occupation
    145      -0.4653      1.00000
    146      -0.2180      1.00000
    147       5.4483      0.00000
    148       5.6408      0.00000
 k-point     4 :       0.5000    0.5000    0.0000
  band No.  band energies     occupation
    145      -0.4160      1.00000
    146      -0.1099      1.00000
    147       5.6226      0.00000
    148       5.7547      0.00000
 spin component 2
 k-point     1 :       0.0000    0.0000    0.0000
  band No.  band energies     occupation
    129      -0.5166      1.00000
    130      -0.0800      1.00000
    131       1.6497      0.00000
    132       1.7130      0.00000
 k-point     2 :       0.5000    0.0000    0.0000
  band No.  band energies     occupation
    129      -0.3008      1.00000
    130      -0.0804      1.00000
    131       1.6571      0.00000
    132       1.6983      0.00000
 k-point     3 :       0.0000    0.5000    0.0000
  band No.  band energies     occupation
    129      -0.4649      1.00000
    130      -0.2169      1.00000
    131       1.7100      0.00000
    132       1.7518      0.00000
 k-point     4 :       0.5000    0.5000    0.0000
  band No.  band energies     occupation
    129      -0.4150      1.00000
    130      -0.1089      1.00000
    131       1.6360      0.00000
    132       1.6671      0.00000
```

The valence top lies at Γ in spin 2 and the conduction bottom at (0.5, 0.5, 0) in spin 2, so the gap is 1.6360 − (-0.0800) = 1.716 eV. Among these points the least direct gap is 1.730 eV, at Γ. At the same settings the hybrid thus changes the gap by +1.457 eV. Those settings, with no rVV10, a lower cutoff and fewer points, take the gap from r²SCAN+rVV10's 0.293 to 0.259 eV, which no error bar here covers. Against the gap of the spectrum's own bands, HSE06's lies 1.7160 − 0.2934 = 1.4226 eV higher. Moving all their empty levels up by that puts their least direct gap at 0.299 + 1.423 = 1.72 eV.

These are the gaps within each spin, from the levels of those two runs.

| Spin | r²SCAN (eV) | HSE06 (eV) | Change |
| --- | --- | --- | --- |
| 1 | 4.017 | 5.370 | +1.353 |
| 2 | 0.259 | 1.716 | +1.457 |

For an error bar both were run again on a 2×1×1 mesh. First r²SCAN, then HSE06:

```
 spin component 2
 k-point     2 :       0.5000    0.0000    0.0000
  band No.  band energies     occupation
    129       0.4294      1.00000
    130       0.6599      1.00000
    131       0.9449      0.00000
    132       0.9834      0.00000
 spin component 2
 k-point     3 :       0.5000    0.5000    0.0000
  band No.  band energies     occupation
    129       0.3334      1.00000
    130       0.6133      1.00000
    131       0.9270      0.00000
    132       0.9532      0.00000
```

```
 spin component 2
 k-point     3 :       0.5000    0.5000    0.0000
  band No.  band energies     occupation
    129      -0.3593      1.00000
    130      -0.0417      0.99952
    131       1.6309      0.00000
    132       1.6635      0.00000
```

Here the gaps are 0.9270 − 0.6599 = 0.267 eV and 1.6309 − (-0.0417) = 1.673 eV, so the hybrid's change is +1.405 eV. HSE06's gaps on the two meshes differ by |1.7160 − 1.6726| = 0.0434 eV.

Heavy atoms' orbitals make up part of the band edges, but the run with spin–orbit coupling gave no result, because the electrons didn't settle.

#### Which transitions are allowed

A transition's oscillator strength along an axis is f = ΔE |r|² / (ħ²/2m), with r the dipole between its two states, read from VASP's file WAVEDER. It is added up over degenerate levels, for one spin. ħ²/2m is 3.810 eV Å². Here and below, physical constants are CODATA's. V1 is the highest filled band and C1 the lowest empty one. Here a transition counts as allowed if f reaches 0.05 along some axis, as forbidden if it stays under 0.001, and as weak in between. These are the lowest at the points of the further run, among those from at most the 11 highest filled bands to at most the 7 lowest empty ones, with r²SCAN+rVV10's own energies.

At (0.25, 0, 0):

| ΔE (eV) | Spin | From | To | r² along x, y, z (Å²) | f along x | f along y | f along z | Kind |
| --- | --- | --- | --- | --- | --- | --- | --- | --- |
| 0.299 | 2 | V1 (O p 79%) | C1 (O p 97%) | 0.0002, 0.0005, 0.0128 | 0.0000 | 0.0000 | 0.0010 | weak |
| 0.383 | 2 | V1 (O p 79%) | C2 (O p 97%) | 0.0002, 0.0003, 0.0054 | 0.0000 | 0.0000 | 0.0005 | forbidden |
| 0.425 | 2 | V1 (O p 79%) | C3 (O p 97%) | 0.0004, 0.0002, 0.0102 | 0.0001 | 0.0000 | 0.0011 | weak |
| 0.446 | 2 | V1 (O p 79%) | C4 (O p 97%) | 0.0010, 0.0003, 0.0110 | 0.0001 | 0.0000 | 0.0013 | weak |
| 0.524 | 2 | V1 (O p 79%) | C5 (O p 97%) | 0.0006, 0.0001, 0.0005 | 0.0001 | 0.0000 | 0.0001 | forbidden |
| 0.580 | 2 | V1 (O p 79%) | C6 (O p 97%) | 0.0001, 0.0001, 0.0002 | 0.0000 | 0.0000 | 0.0000 | forbidden |
| 0.605 | 2 | V2 (O p 85%) | C1 (O p 97%) | 0.0005, 0.0033, 0.0320 | 0.0001 | 0.0005 | 0.0051 | weak |
| 0.631 | 2 | V1 (O p 79%) | C7 (O p 98%) | 0.0011, 0.0002, 0.0059 | 0.0002 | 0.0000 | 0.0010 | forbidden |
| 0.689 | 2 | V2 (O p 85%) | C2 (O p 97%) | 0.0002, 0.0003, 0.0057 | 0.0000 | 0.0001 | 0.0010 | weak |
| 0.732 | 2 | V2 (O p 85%) | C3 (O p 97%) | 0.0017, 0.0005, 0.0009 | 0.0003 | 0.0001 | 0.0002 | forbidden |
| 0.752 | 2 | V2 (O p 85%) | C4 (O p 97%) | 0.0007, 0.0014, 0.0012 | 0.0001 | 0.0003 | 0.0002 | forbidden |
| 0.831 | 2 | V2 (O p 85%) | C5 (O p 97%) | 0.0001, 0.0004, 0.0004 | 0.0000 | 0.0001 | 0.0001 | forbidden |

At (0.5, 0, 0):

| ΔE (eV) | Spin | From | To | r² along x, y, z (Å²) | f along x | f along y | f along z | Kind |
| --- | --- | --- | --- | --- | --- | --- | --- | --- |
| 0.311 | 2 | V1 (O p 78% and Er p 11%) | C1 (O p 97%) | 0.0001, 0.0000, 0.0210 | 0.0000 | 0.0000 | 0.0017 | weak |
| 0.355 | 2 | V1 (O p 78% and Er p 11%) | C2 (O p 97%) | 0.0002, 0.0000, 0.0005 | 0.0000 | 0.0000 | 0.0001 | forbidden |
| 0.418 | 2 | V1 (O p 78% and Er p 11%) | C3 (O p 97%) | 0.0000, 0.0000, 0.0002 | 0.0000 | 0.0000 | 0.0000 | forbidden |
| 0.465 | 2 | V1 (O p 78% and Er p 11%) | C4 (O p 97%) | 0.0010, 0.0002, 0.0246 | 0.0001 | 0.0000 | 0.0030 | weak |
| 0.530 | 2 | V1 (O p 78% and Er p 11%) | C5 (O p 97%) | 0.0006, 0.0000, 0.0001 | 0.0001 | 0.0000 | 0.0000 | forbidden |
| 0.543 | 2 | V2 (O p 86%) | C1 (O p 97%) | 0.0013, 0.0075, 0.0173 | 0.0002 | 0.0011 | 0.0025 | weak |
| 0.546 | 2 | V1 (O p 78% and Er p 11%) | C6 (O p 97%) | 0.0000, 0.0000, 0.0005 | 0.0000 | 0.0000 | 0.0001 | forbidden |
| 0.587 | 2 | V2 (O p 86%) | C2 (O p 97%) | 0.0001, 0.0000, 0.0012 | 0.0000 | 0.0000 | 0.0002 | forbidden |
| 0.633 | 2 | V1 (O p 78% and Er p 11%) | C7 (O p 97%) | 0.0006, 0.0000, 0.0004 | 0.0001 | 0.0000 | 0.0001 | forbidden |
| 0.650 | 2 | V2 (O p 86%) | C3 (O p 97%) | 0.0019, 0.0005, 0.0000 | 0.0003 | 0.0001 | 0.0000 | forbidden |
| 0.697 | 2 | V2 (O p 86%) | C4 (O p 97%) | 0.0003, 0.0028, 0.0000 | 0.0001 | 0.0005 | 0.0000 | forbidden |
| 0.762 | 2 | V2 (O p 86%) | C5 (O p 97%) | 0.0004, 0.0002, 0.0065 | 0.0001 | 0.0000 | 0.0013 | weak |

At (0.5, 0.5, 0):

| ΔE (eV) | Spin | From | To | r² along x, y, z (Å²) | f along x | f along y | f along z | Kind |
| --- | --- | --- | --- | --- | --- | --- | --- | --- |
| 0.340 | 2 | V1 (O p 85%) | C1 (O p 97%) | 0.0001, 0.0276, 0.0083 | 0.0000 | 0.0025 | 0.0007 | weak |
| 0.372 | 2 | V1 (O p 85%) | C2 (O p 97%) | 0.0003, 0.0002, 0.0074 | 0.0000 | 0.0000 | 0.0007 | forbidden |
| 0.430 | 2 | V1 (O p 85%) | C3 (O p 97%) | 0.0014, 0.0054, 0.0055 | 0.0002 | 0.0006 | 0.0006 | forbidden |
| 0.457 | 2 | V1 (O p 85%) | C4 (O p 97%) | 0.0000, 0.0026, 0.0024 | 0.0000 | 0.0003 | 0.0003 | forbidden |
| 0.482 | 2 | V1 (O p 85%) | C5 (O p 97%) | 0.0007, 0.0003, 0.0066 | 0.0001 | 0.0000 | 0.0008 | forbidden |
| 0.619 | 2 | V2 (O p 85%) | C1 (O p 97%) | 0.0036, 0.0019, 0.0052 | 0.0006 | 0.0003 | 0.0008 | forbidden |
| 0.651 | 2 | V2 (O p 85%) | C2 (O p 97%) | 0.0000, 0.0013, 0.0000 | 0.0000 | 0.0002 | 0.0000 | forbidden |
| 0.653 | 2 | V1 (O p 85%) | C6 (O p 97%) | 0.0001, 0.0006, 0.0012 | 0.0000 | 0.0001 | 0.0002 | forbidden |
| 0.686 | 2 | V1 (O p 85%) | C7 (O p 97%) | 0.0001, 0.0035, 0.0010 | 0.0000 | 0.0006 | 0.0002 | forbidden |
| 0.709 | 2 | V2 (O p 85%) | C3 (O p 97%) | 0.0007, 0.0015, 0.0007 | 0.0001 | 0.0003 | 0.0001 | forbidden |
| 0.736 | 2 | V2 (O p 85%) | C4 (O p 97%) | 0.0009, 0.0014, 0.0094 | 0.0002 | 0.0003 | 0.0018 | weak |
| 0.744 | 2 | V3 (O p 81%) | C1 (O p 97%) | 0.0015, 0.0000, 0.0000 | 0.0003 | 0.0000 | 0.0000 | forbidden |

At Γ:

| ΔE (eV) | Spin | From | To | r² along x, y, z (Å²) | f along x | f along y | f along z | Kind |
| --- | --- | --- | --- | --- | --- | --- | --- | --- |
| 0.311 | 2 | V1 (O p 79%) | C1 (O p 97%) | 0.0010, 0.0037, 0.0043 | 0.0001 | 0.0003 | 0.0003 | forbidden |
| 0.376 | 2 | V1 (O p 79%) | C2 (O p 97%) | 0.0004, 0.0003, 0.0024 | 0.0000 | 0.0000 | 0.0002 | forbidden |
| 0.404 | 2 | V1 (O p 79%) | C3 (O p 97%) | 0.0028, 0.0011, 0.0297 | 0.0003 | 0.0001 | 0.0032 | weak |
| 0.458 | 2 | V1 (O p 79%) | C4 (O p 97%) | 0.0000, 0.0000, 0.0000 | 0.0000 | 0.0000 | 0.0000 | forbidden |
| 0.587 | 2 | V1 (O p 79%) | C5 (O p 97%) | 0.0000, 0.0000, 0.0001 | 0.0000 | 0.0000 | 0.0000 | forbidden |
| 0.630 | 2 | V1 (O p 79%) | C6 (O p 98%) | 0.0001, 0.0000, 0.0017 | 0.0000 | 0.0000 | 0.0003 | forbidden |
| 0.636 | 2 | V1 (O p 79%) | C7 (O p 98%) | 0.0003, 0.0019, 0.0003 | 0.0000 | 0.0003 | 0.0001 | forbidden |
| 0.756 | 2 | V2 (O p 81%) | C1 (O p 97%) | 0.0002, 0.0010, 0.0385 | 0.0000 | 0.0002 | 0.0076 | weak |
| 0.821 | 2 | V2 (O p 81%) | C2 (O p 97%) | 0.0002, 0.0000, 0.0001 | 0.0000 | 0.0000 | 0.0000 | forbidden |
| 0.849 | 2 | V2 (O p 81%) | C3 (O p 97%) | 0.0018, 0.0008, 0.0006 | 0.0004 | 0.0002 | 0.0001 | forbidden |
| 0.860 | 2 | V3 (O p 80%) | C1 (O p 97%) | 0.0002, 0.0009, 0.0253 | 0.0001 | 0.0002 | 0.0057 | weak |
| 0.903 | 2 | V2 (O p 81%) | C4 (O p 97%) | 0.0016, 0.0000, 0.0002 | 0.0004 | 0.0000 | 0.0000 | forbidden |

The lowest transition, at (0.25, 0, 0), goes from O p 79% to O p 97%. It is weak, with f = 0.001 along z. None of the transitions listed is allowed.

#### The spectrum

These are rows of VASP's imaginary part, every 0.1 eV and then every 0.5, on the 4×4×1 mesh, from just under the gap, before any shift.

```
  frequency dependent IMAGINARY DIELECTRIC FUNCTION (independent particle, no local field effects) density-density
     E(ev)      X         Y         Z
    0.000000    0.000000   -0.000000   -0.000000
    0.100000    0.174826    0.163741    0.086516
    0.200000    0.060882    0.087940    0.056292
    0.300000    0.033558    0.040934    0.043968
    0.400000    0.030240    0.046503    0.082954
    0.500000    0.021516    0.070236    0.118197
    0.600000    0.023796    0.074905    0.122704
    0.700000    0.031317    0.050133    0.115580
    0.800000    0.023931    0.034532    0.095804
    0.900000    0.017460    0.026412    0.095725
    1.000000    0.018761    0.026855    0.101927
    1.100000    0.021874    0.022782    0.091748
    1.200000    0.020840    0.016785    0.088325
    1.300000    0.016741    0.013814    0.077817
    1.400000    0.012648    0.011092    0.063836
    1.500000    0.011619    0.011923    0.053084
    1.600000    0.013779    0.013606    0.048992
    1.700000    0.022811    0.018858    0.068326
    1.800000    0.038620    0.029125    0.095228
    1.900000    0.069747    0.049533    0.143621
    2.000000    0.107342    0.079547    0.229437
    2.100000    0.110260    0.082386    0.274165
    2.200000    0.096869    0.074422    0.219383
    2.300000    0.089899    0.069916    0.183916
    2.400000    0.079037    0.059778    0.172762
    2.500000    0.069033    0.050213    0.160821
    2.600000    0.053932    0.038687    0.132923
    2.700000    0.036264    0.028277    0.116668
    2.800000    0.023381    0.021697    0.096714
    2.900000    0.017728    0.017716    0.084740
    3.000000    0.014439    0.015530    0.077822
    3.100000    0.011464    0.014048    0.059186
    3.200000    0.007932    0.011711    0.040681
    3.300000    0.004837    0.007596    0.026664
    3.400000    0.002982    0.004553    0.014998
    3.500000    0.001634    0.002554    0.007526
    3.600000    0.000769    0.001274    0.003293
    3.700000    0.000337    0.000506    0.001522
    3.800000    0.000187    0.000373    0.000675
    3.900000    0.001914    0.003997    0.000734
    4.000000    0.010787    0.019586    0.002737
    4.100000    0.026860    0.032766    0.003601
    4.200000    0.041826    0.046942    0.009582
    4.300000    0.048301    0.062121    0.024993
    4.400000    0.028458    0.065527    0.022221
    4.500000    0.035200    0.069843    0.019094
    4.600000    0.063484    0.120009    0.024713
    4.700000    0.077740    0.184861    0.033385
    4.800000    0.083350    0.142054    0.045291
    4.900000    0.086811    0.070116    0.040933
    5.000000    0.076171    0.063685    0.055962
    5.100000    0.078534    0.054450    0.081548
    5.200000    0.083597    0.062710    0.102405
    5.300000    0.109699    0.107580    0.142946
    5.400000    0.126414    0.161259    0.131476
    5.500000    0.125288    0.179439    0.159247
    5.600000    0.164349    0.217603    0.287482
    5.700000    0.196103    0.261575    0.374328
    5.800000    0.251620    0.336274    0.433226
    5.900000    0.313021    0.495523    0.629718
    6.000000    0.379894    0.661185    0.820255
    6.100000    0.441815    0.622737    0.827762
    6.200000    0.495922    0.565434    0.708055
    6.300000    0.684686    0.582646    0.724054
    6.400000    0.928462    0.717063    0.845720
    6.500000    1.157190    0.754068    0.984253
    6.600000    1.310758    0.857661    1.012397
    6.700000    1.286256    1.041294    0.869235
    6.800000    1.210339    1.090765    0.773237
    6.900000    1.170762    1.231747    0.874231
    7.000000    1.373978    1.432074    1.027453
    7.100000    1.725156    1.832300    1.190216
    7.200000    2.178224    2.205741    1.361408
    7.300000    2.681271    2.660126    1.634306
    7.400000    3.009947    3.054398    2.267020
    7.500000    3.515442    3.481880    3.002272
    7.600000    3.623739    3.755353    3.234864
    7.700000    3.319334    3.742771    3.080167
    7.800000    3.005474    3.679356    2.981228
    7.900000    2.787571    3.335504    2.840899
    8.000000    2.602093    2.887407    2.687356
    8.100000    2.466796    2.511419    2.451534
    8.200000    2.484990    2.355230    2.378478
    8.300000    2.438107    2.255575    2.335583
    8.400000    2.274888    2.176936    2.220322
    8.500000    2.128464    2.235316    2.167777
    8.600000    2.045712    2.183927    2.149556
    8.700000    2.021598    2.122463    2.205113
    8.800000    2.062400    2.141251    2.228198
    8.900000    2.047222    2.071392    2.202972
    9.000000    2.033283    2.048181    2.169365
    9.100000    2.033876    2.069981    2.181408
    9.200000    2.061173    2.165651    2.248039
    9.300000    2.089516    2.270870    2.257557
    9.400000    1.972723    2.258427    2.315501
    9.500000    1.905605    2.323118    2.612546
    9.600000    2.125836    2.787143    4.369750
    9.700000    2.419099    3.146099    6.053493
    9.800000    2.329981    2.919684    5.190339
    9.900000    2.046287    2.344051    2.889467
   10.000000    2.020692    2.106284    1.912797
   10.100000    2.143091    2.119286    1.874543
   10.200000    2.177800    2.065568    1.965788
   10.500000    2.226970    2.200379    1.942932
   11.000000    2.473687    2.157825    1.753620
   11.500000    2.145502    1.879983    1.485459
   12.000000    1.642013    1.414664    1.254358
   12.500000    1.254217    1.125569    0.993813
   13.000000    1.067975    1.000555    0.886650
   13.500000    1.066797    0.922746    0.843614
   14.000000    0.898051    0.800360    0.945419
   14.500000    0.961590    0.977771    1.072036
   15.000000    1.307010    1.295224    1.328817
   15.500000    2.030238    2.221598    2.582473
   16.000000    1.734867    1.921612    1.649329
   16.500000    1.526025    1.590389    1.515257
   17.000000    1.566791    1.700967    1.399341
   17.500000    1.487818    1.583799    1.293104
   18.000000    1.399404    1.484102    1.290330
   18.500000    1.465744    1.601932    1.413567
   19.000000    1.662705    1.599082    1.428186
   19.500000    1.589175    1.557150    1.474944
   20.000000    1.282764    1.347400    1.444287
   20.500000    1.187590    1.192894    1.286423
   21.000000    0.998488    1.006308    1.042434
   21.500000    0.755582    0.790329    0.865650
   22.000000    0.697566    0.705084    0.736909
   22.500000    0.666556    0.642163    0.703239
   23.000000    0.597356    0.585680    0.639472
   23.500000    0.569323    0.540822    0.626803
```

Every transition under 30 eV was moved up by the 1.423 eV that brings the gap to HSE06's, with its dipole kept, and ε₁ was found again. That takes the mean static permittivity from 2.62 to 2.40, with principal values from 2.33 to 2.50.

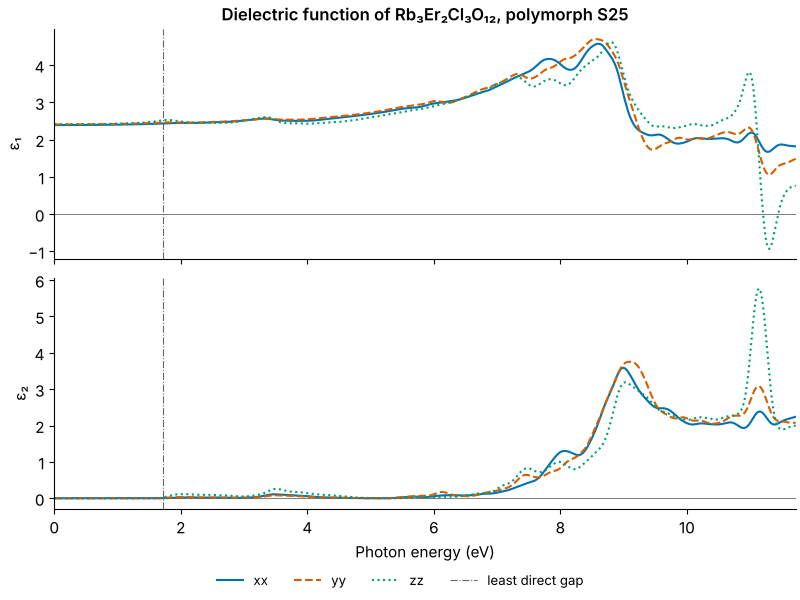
The real (top) and imaginary (bottom) diagonal parts of the dielectric tensor from independent transitions in r²SCAN+rVV10, moved up by 1.42 eV to HSE06's gap, smoothed by 0.05 eV.

The table gives the tensor that results, in the axes above, each value as a mean over 0.02 eV. The complex index is n + ik = √ε, the absorption coefficient is α = 4πk/λ, and the reflectance face on is |(√ε − 1)/(√ε + 1)|². In the table n, k and α are those of the mean of the tensor's diagonal, and R is the mean over its three principal polarisations.

| Energy (eV) | ε₁ xx | ε₁ yy | ε₁ zz | ε₁ xy | ε₁ xz | ε₁ yz | ε₂ xx | ε₂ yy | ε₂ zz | ε₂ xy | ε₂ xz | ε₂ yz | n | k | α (1/µm) | R (%) |
| --- | --- | --- | --- | --- | --- | --- | --- | --- | --- | --- | --- | --- | --- | --- | --- | --- |
| 0.0 | 2.39 | 2.41 | 2.41 | -0.07 | -0.04 | 0.05 | 0.00 | 0.00 | 0.00 | 0.00 | 0.00 | 0.00 | 1.550 | 0.000 | 0.00 | 4.6 |
| 0.5 | 2.39 | 2.41 | 2.41 | -0.07 | -0.04 | 0.05 | 0.00 | 0.00 | 0.00 | 0.00 | 0.00 | 0.00 | 1.551 | 0.000 | 0.00 | 4.7 |
| 0.8 | 2.40 | 2.42 | 2.42 | -0.07 | -0.04 | 0.05 | 0.00 | 0.00 | 0.00 | 0.00 | 0.00 | 0.00 | 1.553 | 0.000 | 0.00 | 4.7 |
| 0.9 | 2.40 | 2.42 | 2.42 | -0.07 | -0.03 | 0.05 | 0.00 | 0.00 | 0.00 | 0.00 | 0.00 | 0.00 | 1.554 | 0.000 | 0.00 | 4.7 |
| 1.0 | 2.40 | 2.42 | 2.43 | -0.07 | -0.03 | 0.05 | 0.00 | 0.00 | 0.00 | 0.00 | 0.00 | 0.00 | 1.555 | 0.000 | 0.00 | 4.7 |
| 1.1 | 2.40 | 2.42 | 2.43 | -0.07 | -0.03 | 0.05 | 0.00 | 0.00 | 0.00 | 0.00 | 0.00 | 0.00 | 1.556 | 0.000 | 0.00 | 4.7 |
| 1.2 | 2.41 | 2.43 | 2.44 | -0.07 | -0.03 | 0.05 | 0.00 | 0.00 | 0.00 | 0.00 | 0.00 | 0.00 | 1.557 | 0.000 | 0.00 | 4.7 |
| 1.3 | 2.41 | 2.43 | 2.45 | -0.07 | -0.03 | 0.05 | 0.00 | 0.00 | 0.00 | 0.00 | 0.00 | 0.00 | 1.559 | 0.000 | 0.00 | 4.8 |
| 1.4 | 2.42 | 2.44 | 2.46 | -0.07 | -0.03 | 0.05 | 0.00 | 0.00 | 0.00 | 0.00 | 0.00 | 0.00 | 1.561 | 0.000 | 0.00 | 4.8 |
| 1.5 | 2.42 | 2.44 | 2.47 | -0.07 | -0.03 | 0.04 | 0.00 | 0.00 | 0.00 | 0.00 | 0.00 | 0.00 | 1.563 | 0.000 | 0.00 | 4.8 |
| 1.6 | 2.43 | 2.45 | 2.49 | -0.07 | -0.03 | 0.04 | 0.00 | 0.00 | 0.00 | 0.00 | 0.00 | 0.00 | 1.567 | 0.000 | 0.00 | 4.9 |
| 1.7 | 2.43 | 2.46 | 2.52 | -0.07 | -0.03 | 0.03 | 0.00 | 0.00 | 0.00 | 0.00 | 0.00 | 0.00 | 1.572 | 0.000 | 0.00 | 4.9 |
| 1.8 | 2.44 | 2.47 | 2.53 | -0.07 | -0.03 | 0.03 | 0.01 | 0.02 | 0.06 | 0.00 | 0.01 | -0.01 | 1.575 | 0.009 | 0.17 | 5.0 |
| 1.9 | 2.44 | 2.46 | 2.51 | -0.07 | -0.03 | 0.04 | 0.01 | 0.03 | 0.10 | 0.00 | 0.00 | -0.03 | 1.573 | 0.015 | 0.29 | 5.0 |
| 2.0 | 2.45 | 2.46 | 2.49 | -0.07 | -0.03 | 0.05 | 0.01 | 0.03 | 0.11 | 0.00 | 0.00 | -0.04 | 1.570 | 0.017 | 0.34 | 4.9 |
| 2.1 | 2.45 | 2.45 | 2.46 | -0.07 | -0.03 | 0.07 | 0.02 | 0.03 | 0.11 | 0.00 | 0.02 | -0.03 | 1.567 | 0.018 | 0.38 | 4.9 |
| 2.2 | 2.44 | 2.45 | 2.45 | -0.07 | -0.04 | 0.07 | 0.02 | 0.02 | 0.10 | 0.00 | 0.01 | -0.01 | 1.565 | 0.015 | 0.34 | 4.9 |
| 2.3 | 2.45 | 2.46 | 2.46 | -0.07 | -0.04 | 0.06 | 0.01 | 0.02 | 0.09 | 0.00 | 0.00 | -0.01 | 1.567 | 0.013 | 0.31 | 4.9 |
| 2.4 | 2.46 | 2.46 | 2.46 | -0.07 | -0.03 | 0.07 | 0.01 | 0.02 | 0.10 | 0.00 | 0.00 | -0.02 | 1.569 | 0.014 | 0.34 | 4.9 |
| 2.5 | 2.47 | 2.47 | 2.45 | -0.07 | -0.03 | 0.07 | 0.02 | 0.02 | 0.09 | 0.00 | 0.01 | -0.02 | 1.569 | 0.014 | 0.34 | 4.9 |
| 2.6 | 2.47 | 2.48 | 2.45 | -0.06 | -0.03 | 0.08 | 0.02 | 0.02 | 0.09 | 0.00 | 0.02 | -0.01 | 1.570 | 0.013 | 0.34 | 4.9 |
| 2.7 | 2.47 | 2.48 | 2.45 | -0.06 | -0.04 | 0.08 | 0.02 | 0.01 | 0.08 | 0.00 | 0.02 | -0.01 | 1.571 | 0.012 | 0.32 | 4.9 |
| 2.8 | 2.48 | 2.49 | 2.46 | -0.06 | -0.04 | 0.08 | 0.01 | 0.01 | 0.06 | 0.00 | 0.01 | 0.00 | 1.574 | 0.009 | 0.26 | 5.0 |
| 2.9 | 2.50 | 2.51 | 2.48 | -0.06 | -0.04 | 0.08 | 0.01 | 0.01 | 0.05 | 0.00 | 0.00 | 0.00 | 1.579 | 0.008 | 0.23 | 5.0 |
| 3.0 | 2.51 | 2.52 | 2.51 | -0.06 | -0.03 | 0.08 | 0.01 | 0.01 | 0.05 | 0.00 | 0.00 | 0.00 | 1.585 | 0.007 | 0.23 | 5.1 |
| 3.1 | 2.53 | 2.53 | 2.54 | -0.05 | -0.02 | 0.08 | 0.02 | 0.02 | 0.06 | 0.00 | 0.01 | 0.00 | 1.593 | 0.010 | 0.31 | 5.2 |
| 3.2 | 2.55 | 2.55 | 2.57 | -0.04 | -0.02 | 0.09 | 0.03 | 0.03 | 0.08 | 0.01 | 0.01 | 0.00 | 1.599 | 0.015 | 0.48 | 5.3 |
| 3.3 | 2.57 | 2.57 | 2.60 | -0.03 | 0.00 | 0.10 | 0.06 | 0.04 | 0.12 | 0.03 | 0.02 | 0.01 | 1.606 | 0.024 | 0.79 | 5.4 |
| 3.4 | 2.56 | 2.57 | 2.61 | -0.04 | -0.01 | 0.09 | 0.10 | 0.07 | 0.21 | 0.06 | 0.06 | 0.04 | 1.606 | 0.040 | 1.36 | 5.4 |
| 3.5 | 2.53 | 2.54 | 2.52 | -0.07 | -0.04 | 0.06 | 0.11 | 0.08 | 0.27 | 0.06 | 0.06 | 0.04 | 1.592 | 0.049 | 1.73 | 5.3 |
| 3.6 | 2.51 | 2.54 | 2.45 | -0.09 | -0.05 | 0.06 | 0.10 | 0.07 | 0.23 | 0.06 | 0.06 | 0.03 | 1.581 | 0.042 | 1.55 | 5.1 |
| 3.7 | 2.51 | 2.53 | 2.44 | -0.10 | -0.06 | 0.05 | 0.09 | 0.07 | 0.19 | 0.05 | 0.06 | 0.03 | 1.579 | 0.037 | 1.39 | 5.1 |
| 3.8 | 2.50 | 2.53 | 2.44 | -0.11 | -0.07 | 0.05 | 0.08 | 0.06 | 0.17 | 0.05 | 0.05 | 0.03 | 1.579 | 0.033 | 1.28 | 5.1 |
| 3.9 | 2.50 | 2.54 | 2.43 | -0.12 | -0.08 | 0.04 | 0.07 | 0.05 | 0.17 | 0.03 | 0.05 | 0.02 | 1.579 | 0.030 | 1.20 | 5.1 |
| 4.0 | 2.51 | 2.55 | 2.43 | -0.12 | -0.09 | 0.04 | 0.06 | 0.04 | 0.14 | 0.02 | 0.04 | 0.01 | 1.579 | 0.025 | 1.00 | 5.1 |
| 4.1 | 2.51 | 2.56 | 2.43 | -0.12 | -0.09 | 0.05 | 0.04 | 0.03 | 0.12 | 0.02 | 0.03 | 0.00 | 1.582 | 0.020 | 0.82 | 5.1 |
| 4.2 | 2.53 | 2.58 | 2.44 | -0.12 | -0.10 | 0.05 | 0.03 | 0.02 | 0.10 | 0.01 | 0.02 | 0.00 | 1.586 | 0.016 | 0.66 | 5.1 |
| 4.3 | 2.55 | 2.59 | 2.46 | -0.12 | -0.09 | 0.06 | 0.02 | 0.02 | 0.09 | 0.01 | 0.01 | 0.00 | 1.592 | 0.013 | 0.56 | 5.2 |
| 4.4 | 2.57 | 2.61 | 2.47 | -0.11 | -0.09 | 0.06 | 0.02 | 0.02 | 0.08 | 0.00 | 0.01 | 0.00 | 1.597 | 0.012 | 0.52 | 5.3 |
| 4.5 | 2.59 | 2.63 | 2.48 | -0.11 | -0.08 | 0.06 | 0.01 | 0.01 | 0.06 | 0.00 | 0.00 | 0.00 | 1.601 | 0.009 | 0.43 | 5.3 |
| 4.6 | 2.61 | 2.64 | 2.49 | -0.11 | -0.08 | 0.06 | 0.01 | 0.01 | 0.04 | 0.00 | 0.00 | 0.00 | 1.606 | 0.007 | 0.32 | 5.4 |
| 4.7 | 2.62 | 2.66 | 2.51 | -0.11 | -0.08 | 0.06 | 0.01 | 0.01 | 0.03 | 0.00 | 0.00 | 0.00 | 1.612 | 0.004 | 0.21 | 5.5 |
| 4.8 | 2.64 | 2.68 | 2.54 | -0.11 | -0.08 | 0.06 | 0.00 | 0.01 | 0.02 | 0.00 | 0.00 | 0.00 | 1.619 | 0.003 | 0.13 | 5.6 |
| 4.9 | 2.67 | 2.70 | 2.57 | -0.11 | -0.08 | 0.06 | 0.00 | 0.00 | 0.01 | 0.00 | 0.00 | 0.00 | 1.626 | 0.001 | 0.07 | 5.7 |
| 5.0 | 2.69 | 2.73 | 2.60 | -0.11 | -0.08 | 0.06 | 0.00 | 0.00 | 0.00 | 0.00 | 0.00 | 0.00 | 1.634 | 0.001 | 0.03 | 5.8 |
| 5.1 | 2.71 | 2.75 | 2.62 | -0.11 | -0.08 | 0.06 | 0.00 | 0.00 | 0.00 | 0.00 | 0.00 | 0.00 | 1.642 | 0.000 | 0.01 | 5.9 |
| 5.2 | 2.74 | 2.78 | 2.65 | -0.11 | -0.08 | 0.06 | 0.00 | 0.00 | 0.00 | 0.00 | 0.00 | 0.00 | 1.650 | 0.000 | 0.01 | 6.0 |
| 5.3 | 2.77 | 2.81 | 2.68 | -0.11 | -0.08 | 0.06 | 0.00 | 0.00 | 0.00 | 0.00 | 0.00 | 0.00 | 1.659 | 0.000 | 0.02 | 6.1 |
| 5.4 | 2.80 | 2.85 | 2.71 | -0.11 | -0.08 | 0.06 | 0.01 | 0.02 | 0.00 | 0.01 | 0.00 | -0.01 | 1.669 | 0.003 | 0.14 | 6.3 |
| 5.5 | 2.83 | 2.88 | 2.74 | -0.12 | -0.08 | 0.06 | 0.02 | 0.03 | 0.00 | 0.02 | -0.01 | -0.01 | 1.678 | 0.006 | 0.33 | 6.4 |
| 5.6 | 2.85 | 2.90 | 2.77 | -0.13 | -0.08 | 0.06 | 0.04 | 0.04 | 0.01 | 0.02 | 0.00 | -0.01 | 1.686 | 0.009 | 0.51 | 6.5 |
| 5.7 | 2.86 | 2.92 | 2.80 | -0.14 | -0.08 | 0.07 | 0.05 | 0.06 | 0.02 | 0.02 | -0.01 | -0.03 | 1.692 | 0.013 | 0.74 | 6.6 |
| 5.8 | 2.88 | 2.95 | 2.82 | -0.15 | -0.07 | 0.09 | 0.03 | 0.07 | 0.02 | 0.01 | 0.00 | -0.02 | 1.698 | 0.012 | 0.70 | 6.7 |
| 5.9 | 2.93 | 2.98 | 2.86 | -0.15 | -0.08 | 0.08 | 0.03 | 0.07 | 0.02 | 0.02 | 0.01 | -0.01 | 1.710 | 0.011 | 0.66 | 6.9 |
| 6.0 | 2.97 | 3.04 | 2.90 | -0.19 | -0.08 | 0.07 | 0.06 | 0.10 | 0.02 | 0.01 | 0.01 | -0.02 | 1.724 | 0.018 | 1.07 | 7.1 |
| 6.1 | 2.99 | 3.03 | 2.94 | -0.19 | -0.09 | 0.07 | 0.08 | 0.18 | 0.03 | -0.02 | 0.01 | -0.05 | 1.729 | 0.027 | 1.69 | 7.1 |
| 6.2 | 3.02 | 2.97 | 2.98 | -0.18 | -0.09 | 0.11 | 0.08 | 0.16 | 0.04 | -0.05 | 0.02 | -0.07 | 1.729 | 0.027 | 1.72 | 7.1 |
| 6.3 | 3.04 | 3.00 | 3.02 | -0.16 | -0.10 | 0.14 | 0.09 | 0.08 | 0.04 | -0.05 | 0.02 | -0.05 | 1.737 | 0.020 | 1.30 | 7.3 |
| 6.4 | 3.07 | 3.08 | 3.08 | -0.15 | -0.11 | 0.14 | 0.08 | 0.06 | 0.05 | -0.05 | 0.02 | -0.03 | 1.755 | 0.018 | 1.16 | 7.5 |
| 6.5 | 3.12 | 3.14 | 3.13 | -0.14 | -0.13 | 0.15 | 0.08 | 0.06 | 0.08 | -0.03 | 0.01 | -0.04 | 1.770 | 0.020 | 1.33 | 7.7 |
| 6.6 | 3.18 | 3.23 | 3.19 | -0.15 | -0.13 | 0.16 | 0.08 | 0.06 | 0.09 | -0.02 | 0.00 | -0.02 | 1.789 | 0.021 | 1.44 | 8.0 |
| 6.7 | 3.24 | 3.31 | 3.24 | -0.16 | -0.14 | 0.17 | 0.10 | 0.10 | 0.14 | -0.01 | 0.01 | -0.02 | 1.808 | 0.031 | 2.10 | 8.3 |
| 6.8 | 3.29 | 3.37 | 3.28 | -0.19 | -0.14 | 0.19 | 0.13 | 0.15 | 0.14 | -0.02 | 0.00 | -0.02 | 1.820 | 0.038 | 2.63 | 8.5 |
| 6.9 | 3.35 | 3.42 | 3.40 | -0.19 | -0.16 | 0.22 | 0.12 | 0.17 | 0.14 | -0.03 | 0.01 | -0.02 | 1.841 | 0.040 | 2.78 | 8.8 |
| 7.0 | 3.44 | 3.50 | 3.52 | -0.19 | -0.20 | 0.26 | 0.15 | 0.21 | 0.26 | -0.04 | -0.01 | 0.01 | 1.867 | 0.055 | 3.92 | 9.2 |
| 7.1 | 3.51 | 3.57 | 3.53 | -0.20 | -0.22 | 0.28 | 0.19 | 0.25 | 0.37 | -0.03 | -0.06 | 0.04 | 1.882 | 0.071 | 5.14 | 9.4 |
| 7.2 | 3.60 | 3.68 | 3.60 | -0.25 | -0.22 | 0.33 | 0.23 | 0.31 | 0.41 | -0.05 | -0.10 | 0.09 | 1.906 | 0.083 | 6.08 | 9.8 |
| 7.3 | 3.67 | 3.78 | 3.70 | -0.24 | -0.20 | 0.35 | 0.30 | 0.45 | 0.57 | -0.13 | -0.15 | 0.21 | 1.931 | 0.115 | 8.51 | 10.2 |
| 7.4 | 3.75 | 3.73 | 3.63 | -0.17 | -0.15 | 0.26 | 0.37 | 0.64 | 0.79 | -0.17 | -0.18 | 0.35 | 1.931 | 0.155 | 11.61 | 10.4 |
| 7.5 | 3.82 | 3.63 | 3.47 | -0.09 | -0.09 | 0.06 | 0.43 | 0.64 | 0.85 | -0.12 | -0.20 | 0.39 | 1.914 | 0.167 | 12.66 | 10.3 |
| 7.6 | 3.94 | 3.66 | 3.41 | -0.09 | -0.03 | -0.06 | 0.48 | 0.58 | 0.73 | -0.04 | -0.14 | 0.23 | 1.922 | 0.155 | 11.95 | 10.3 |
| 7.7 | 4.11 | 3.80 | 3.53 | -0.14 | -0.05 | 0.00 | 0.62 | 0.57 | 0.71 | -0.02 | -0.12 | 0.13 | 1.959 | 0.162 | 12.62 | 10.8 |
| 7.8 | 4.17 | 3.92 | 3.63 | -0.13 | 0.00 | 0.05 | 0.88 | 0.69 | 0.81 | -0.01 | -0.13 | 0.15 | 1.986 | 0.200 | 15.80 | 11.3 |
| 7.9 | 4.16 | 3.95 | 3.62 | -0.18 | 0.05 | 0.03 | 1.10 | 0.75 | 0.96 | 0.07 | -0.04 | 0.19 | 1.991 | 0.235 | 18.78 | 11.5 |
| 8.0 | 4.03 | 4.10 | 3.50 | -0.27 | -0.03 | -0.05 | 1.29 | 0.81 | 1.02 | 0.07 | 0.06 | 0.17 | 1.987 | 0.262 | 21.27 | 11.6 |
| 8.1 | 3.88 | 4.19 | 3.44 | -0.36 | -0.13 | -0.09 | 1.31 | 1.01 | 0.91 | 0.05 | 0.04 | 0.09 | 1.977 | 0.272 | 22.34 | 11.5 |
| 8.2 | 3.87 | 4.21 | 3.59 | -0.38 | -0.14 | -0.05 | 1.23 | 1.09 | 0.78 | -0.05 | 0.00 | -0.02 | 1.988 | 0.260 | 21.57 | 11.6 |
| 8.3 | 4.03 | 4.36 | 3.84 | -0.37 | -0.16 | 0.05 | 1.16 | 1.19 | 0.84 | 0.02 | 0.02 | -0.06 | 2.036 | 0.261 | 21.95 | 12.3 |
| 8.4 | 4.33 | 4.53 | 3.98 | -0.56 | -0.24 | 0.16 | 1.31 | 1.37 | 1.00 | 0.01 | 0.03 | -0.03 | 2.090 | 0.294 | 24.99 | 13.2 |
| 8.5 | 4.51 | 4.71 | 4.12 | -0.66 | -0.33 | 0.21 | 1.65 | 1.73 | 1.16 | -0.17 | -0.07 | 0.09 | 2.138 | 0.354 | 30.51 | 14.1 |
| 8.6 | 4.60 | 4.69 | 4.22 | -0.67 | -0.28 | 0.11 | 2.06 | 2.13 | 1.33 | -0.29 | -0.18 | 0.18 | 2.165 | 0.424 | 36.96 | 15.0 |
| 8.7 | 4.48 | 4.64 | 4.47 | -0.73 | -0.28 | 0.05 | 2.59 | 2.55 | 1.54 | -0.47 | -0.18 | 0.11 | 2.189 | 0.509 | 44.85 | 16.0 |
| 8.8 | 4.23 | 4.42 | 4.68 | -0.66 | -0.33 | 0.09 | 2.93 | 2.98 | 2.10 | -0.69 | -0.28 | 0.08 | 2.193 | 0.609 | 54.28 | 16.9 |
| 8.9 | 3.91 | 4.14 | 4.43 | -0.54 | -0.26 | 0.13 | 3.42 | 3.38 | 2.86 | -0.91 | -0.47 | 0.14 | 2.170 | 0.742 | 66.90 | 17.9 |
| 9.0 | 3.17 | 3.59 | 3.72 | -0.25 | 0.02 | 0.04 | 3.64 | 3.74 | 3.24 | -1.05 | -0.55 | 0.18 | 2.057 | 0.860 | 78.48 | 18.3 |
| 9.1 | 2.58 | 3.03 | 3.18 | 0.01 | 0.18 | 0.02 | 3.41 | 3.75 | 3.12 | -1.04 | -0.34 | 0.07 | 1.929 | 0.889 | 81.95 | 17.6 |
| 9.2 | 2.30 | 2.50 | 2.88 | 0.26 | 0.14 | 0.11 | 3.07 | 3.72 | 3.01 | -0.96 | -0.23 | 0.09 | 1.831 | 0.892 | 83.18 | 16.9 |
| 9.3 | 2.18 | 2.02 | 2.65 | 0.45 | 0.12 | 0.08 | 2.83 | 3.42 | 2.86 | -0.74 | -0.18 | 0.14 | 1.744 | 0.871 | 82.06 | 16.1 |
| 9.4 | 2.11 | 1.73 | 2.44 | 0.40 | 0.10 | 0.06 | 2.64 | 3.00 | 2.74 | -0.52 | -0.15 | 0.12 | 1.671 | 0.836 | 79.66 | 15.0 |
| 9.5 | 2.13 | 1.73 | 2.33 | 0.36 | 0.10 | 0.08 | 2.47 | 2.57 | 2.49 | -0.52 | -0.13 | 0.11 | 1.630 | 0.771 | 74.21 | 13.5 |
| 9.6 | 2.14 | 1.87 | 2.37 | 0.42 | 0.12 | 0.09 | 2.48 | 2.37 | 2.39 | -0.46 | -0.10 | 0.11 | 1.634 | 0.738 | 71.82 | 13.0 |
| 9.7 | 2.01 | 1.91 | 2.33 | 0.42 | 0.09 | 0.11 | 2.46 | 2.28 | 2.34 | -0.40 | -0.02 | 0.12 | 1.618 | 0.730 | 71.76 | 12.7 |
| 9.8 | 1.90 | 2.01 | 2.30 | 0.47 | 0.01 | 0.11 | 2.32 | 2.18 | 2.25 | -0.34 | -0.03 | 0.17 | 1.600 | 0.702 | 69.76 | 12.1 |
| 9.9 | 1.89 | 2.07 | 2.34 | 0.47 | -0.01 | 0.06 | 2.16 | 2.23 | 2.18 | -0.27 | -0.06 | 0.20 | 1.602 | 0.683 | 68.56 | 11.8 |
| 10.0 | 1.94 | 1.99 | 2.37 | 0.53 | 0.03 | -0.01 | 2.06 | 2.21 | 2.15 | -0.20 | -0.07 | 0.20 | 1.597 | 0.670 | 67.93 | 11.6 |
| 10.1 | 2.03 | 2.03 | 2.44 | 0.51 | 0.03 | -0.08 | 2.01 | 2.11 | 2.18 | -0.05 | 0.01 | 0.09 | 1.610 | 0.653 | 66.87 | 11.3 |
| 10.2 | 2.05 | 2.04 | 2.39 | 0.41 | -0.05 | 0.01 | 2.07 | 2.16 | 2.24 | 0.05 | 0.03 | -0.03 | 1.613 | 0.667 | 68.98 | 11.4 |
| 10.3 | 2.02 | 2.00 | 2.37 | 0.31 | -0.10 | 0.14 | 2.05 | 2.09 | 2.21 | 0.07 | 0.01 | 0.00 | 1.602 | 0.660 | 68.94 | 11.2 |
| 10.4 | 2.02 | 2.08 | 2.38 | 0.27 | -0.16 | 0.15 | 2.03 | 2.04 | 2.18 | 0.08 | -0.01 | 0.04 | 1.605 | 0.649 | 68.37 | 11.0 |
| 10.5 | 2.03 | 2.14 | 2.48 | 0.20 | -0.20 | 0.20 | 2.03 | 2.06 | 2.16 | 0.10 | -0.08 | 0.02 | 1.622 | 0.642 | 68.32 | 11.0 |
| 10.6 | 2.04 | 2.21 | 2.55 | 0.16 | -0.18 | 0.24 | 2.06 | 2.14 | 2.24 | 0.06 | -0.13 | 0.06 | 1.642 | 0.653 | 70.19 | 11.4 |
| 10.7 | 1.98 | 2.19 | 2.62 | 0.16 | -0.17 | 0.29 | 2.10 | 2.26 | 2.26 | 0.11 | -0.11 | 0.02 | 1.647 | 0.671 | 72.74 | 11.8 |
| 10.8 | 1.90 | 2.13 | 2.84 | 0.03 | -0.25 | 0.48 | 2.01 | 2.27 | 2.30 | 0.16 | -0.08 | -0.02 | 1.652 | 0.664 | 72.66 | 11.8 |
| 10.9 | 2.02 | 2.24 | 3.37 | -0.14 | -0.47 | 0.89 | 1.90 | 2.28 | 2.47 | 0.11 | -0.10 | 0.10 | 1.721 | 0.644 | 71.20 | 12.4 |
| 11.0 | 2.23 | 2.39 | 4.09 | -0.35 | -0.78 | 1.32 | 2.04 | 2.66 | 3.84 | -0.17 | -0.56 | 0.91 | 1.866 | 0.763 | 85.07 | 14.7 |
| 11.1 | 2.10 | 1.94 | 2.60 | -0.10 | -0.31 | 0.53 | 2.38 | 3.13 | 5.90 | -0.62 | -1.32 | 2.08 | 1.818 | 1.045 | 117.60 | 17.4 |
| 11.2 | 1.74 | 1.27 | -0.12 | 0.43 | 0.67 | -0.97 | 2.38 | 3.01 | 5.59 | -0.59 | -1.24 | 1.96 | 1.541 | 1.188 | 134.91 | 19.9 |
| 11.3 | 1.64 | 0.99 | -1.19 | 0.63 | 1.01 | -1.59 | 2.09 | 2.45 | 3.34 | -0.18 | -0.42 | 0.75 | 1.255 | 1.047 | 119.87 | 22.1 |
| 11.4 | 1.82 | 1.22 | -0.30 | 0.47 | 0.64 | -1.12 | 2.00 | 2.12 | 2.00 | 0.09 | 0.00 | -0.04 | 1.255 | 0.814 | 94.00 | 19.3 |
| 11.5 | 1.88 | 1.35 | 0.41 | 0.29 | 0.44 | -0.67 | 2.13 | 2.12 | 1.86 | 0.14 | -0.01 | -0.16 | 1.339 | 0.760 | 88.63 | 14.3 |
| 11.6 | 1.83 | 1.38 | 0.69 | 0.20 | 0.39 | -0.46 | 2.18 | 2.08 | 1.95 | 0.07 | 0.04 | -0.09 | 1.368 | 0.755 | 88.79 | 12.8 |
| 11.7 | 1.82 | 1.49 | 0.77 | 0.20 | 0.30 | -0.43 | 2.24 | 2.07 | 2.00 | 0.02 | 0.09 | -0.04 | 1.390 | 0.757 | 89.73 | 12.6 |
| 12.0 | 1.68 | 1.43 | 0.77 | 0.29 | 0.15 | -0.26 | 2.25 | 2.26 | 1.89 | 0.14 | 0.03 | -0.16 | 1.377 | 0.775 | 94.27 | 12.5 |
| 12.5 | 1.13 | 0.92 | 0.70 | 0.05 | 0.10 | -0.09 | 2.46 | 2.08 | 1.64 | 0.22 | 0.03 | -0.11 | 1.259 | 0.818 | 103.62 | 12.8 |
| 13.0 | 0.76 | 0.62 | 0.81 | -0.10 | 0.12 | -0.15 | 2.11 | 1.77 | 1.47 | 0.09 | -0.06 | 0.05 | 1.153 | 0.774 | 102.03 | 11.9 |
| 13.5 | 0.57 | 0.68 | 0.75 | -0.06 | 0.13 | -0.09 | 1.59 | 1.39 | 1.21 | 0.02 | 0.04 | -0.04 | 1.053 | 0.663 | 90.75 | 9.6 |
| 14.0 | 0.76 | 0.84 | 0.89 | -0.01 | 0.08 | -0.07 | 1.22 | 1.13 | 0.96 | 0.00 | 0.05 | -0.05 | 1.051 | 0.525 | 74.55 | 6.2 |
| 14.5 | 0.93 | 0.98 | 1.07 | -0.03 | 0.05 | -0.08 | 1.04 | 0.99 | 0.86 | 0.03 | 0.03 | -0.04 | 1.090 | 0.441 | 64.77 | 4.5 |
| 15.0 | 1.00 | 1.09 | 1.31 | -0.06 | 0.03 | 0.01 | 1.05 | 0.89 | 0.83 | 0.00 | 0.00 | -0.06 | 1.139 | 0.406 | 61.77 | 4.0 |
| 15.5 | 1.23 | 1.39 | 1.46 | -0.07 | 0.06 | 0.01 | 0.91 | 0.80 | 0.93 | -0.03 | 0.00 | 0.00 | 1.219 | 0.361 | 56.64 | 3.6 |
| 16.0 | 1.53 | 1.72 | 1.69 | -0.05 | 0.06 | 0.02 | 0.99 | 1.04 | 1.09 | -0.04 | 0.04 | -0.03 | 1.339 | 0.389 | 63.06 | 4.8 |
| 16.5 | 1.86 | 2.01 | 1.97 | -0.07 | 0.04 | -0.05 | 1.44 | 1.42 | 1.45 | 0.03 | 0.06 | -0.06 | 1.478 | 0.486 | 81.26 | 7.3 |
| 17.0 | 1.21 | 1.29 | 1.04 | -0.20 | -0.16 | -0.05 | 1.94 | 2.11 | 2.44 | 0.17 | 0.26 | 0.00 | 1.349 | 0.802 | 138.17 | 12.5 |
| 17.5 | 0.84 | 0.95 | 0.79 | -0.20 | -0.12 | 0.06 | 1.64 | 1.84 | 1.61 | -0.26 | 0.00 | 0.02 | 1.175 | 0.722 | 128.02 | 10.6 |
| 18.0 | 0.92 | 0.87 | 0.73 | -0.06 | -0.08 | 0.02 | 1.52 | 1.54 | 1.48 | -0.13 | -0.03 | 0.04 | 1.133 | 0.668 | 121.90 | 9.3 |
| 18.5 | 0.84 | 0.89 | 0.78 | -0.04 | -0.01 | 0.02 | 1.57 | 1.73 | 1.41 | -0.30 | -0.06 | 0.04 | 1.144 | 0.685 | 128.52 | 9.6 |
| 19.0 | 0.74 | 0.73 | 0.76 | 0.11 | 0.02 | 0.02 | 1.46 | 1.61 | 1.29 | -0.32 | -0.04 | 0.06 | 1.089 | 0.666 | 128.23 | 9.4 |
| 19.5 | 0.74 | 0.74 | 0.91 | 0.27 | 0.01 | -0.02 | 1.39 | 1.47 | 1.32 | -0.17 | -0.01 | 0.07 | 1.095 | 0.637 | 125.86 | 8.9 |
| 20.0 | 0.81 | 0.63 | 0.78 | 0.20 | 0.00 | -0.03 | 1.50 | 1.57 | 1.41 | -0.02 | 0.00 | 0.03 | 1.098 | 0.681 | 137.98 | 9.9 |
| 20.5 | 0.51 | 0.46 | 0.66 | 0.13 | 0.00 | -0.03 | 1.66 | 1.57 | 1.44 | 0.06 | -0.07 | 0.02 | 1.046 | 0.743 | 154.46 | 11.8 |
| 21.0 | 0.24 | 0.24 | 0.50 | 0.04 | 0.03 | -0.04 | 1.56 | 1.54 | 1.47 | 0.01 | -0.05 | 0.03 | 0.970 | 0.785 | 167.04 | 13.8 |
| 21.5 | 0.13 | 0.09 | 0.28 | 0.12 | 0.04 | -0.08 | 1.25 | 1.32 | 1.43 | -0.02 | -0.07 | -0.01 | 0.869 | 0.768 | 167.28 | 15.0 |
| 22.0 | 0.09 | 0.03 | 0.12 | 0.05 | 0.03 | -0.06 | 1.21 | 1.15 | 1.25 | 0.03 | -0.04 | -0.01 | 0.802 | 0.749 | 167.10 | 15.9 |
| 22.5 | -0.05 | -0.05 | 0.06 | 0.06 | 0.04 | -0.04 | 0.95 | 0.95 | 1.02 | 0.01 | -0.04 | -0.01 | 0.692 | 0.702 | 160.08 | 17.6 |
| 23.0 | 0.10 | 0.10 | 0.10 | 0.02 | 0.05 | -0.04 | 0.75 | 0.79 | 0.84 | 0.01 | -0.01 | 0.00 | 0.670 | 0.592 | 138.07 | 14.7 |
| 23.5 | 0.17 | 0.15 | 0.18 | 0.05 | 0.03 | -0.03 | 0.69 | 0.70 | 0.73 | -0.01 | -0.01 | -0.02 | 0.669 | 0.529 | 125.89 | 12.8 |
| 24.0 | 0.19 | 0.17 | 0.23 | 0.07 | 0.06 | -0.02 | 0.64 | 0.64 | 0.70 | 0.02 | -0.01 | -0.04 | 0.667 | 0.494 | 120.27 | 12.0 |
| 24.5 | 0.23 | 0.20 | 0.27 | 0.06 | 0.04 | -0.01 | 0.58 | 0.58 | 0.64 | 0.01 | 0.01 | -0.02 | 0.661 | 0.454 | 112.73 | 11.0 |
| 25.0 | 0.29 | 0.25 | 0.27 | 0.05 | 0.05 | -0.02 | 0.57 | 0.53 | 0.63 | 0.04 | 0.02 | -0.02 | 0.673 | 0.428 | 108.53 | 9.9 |

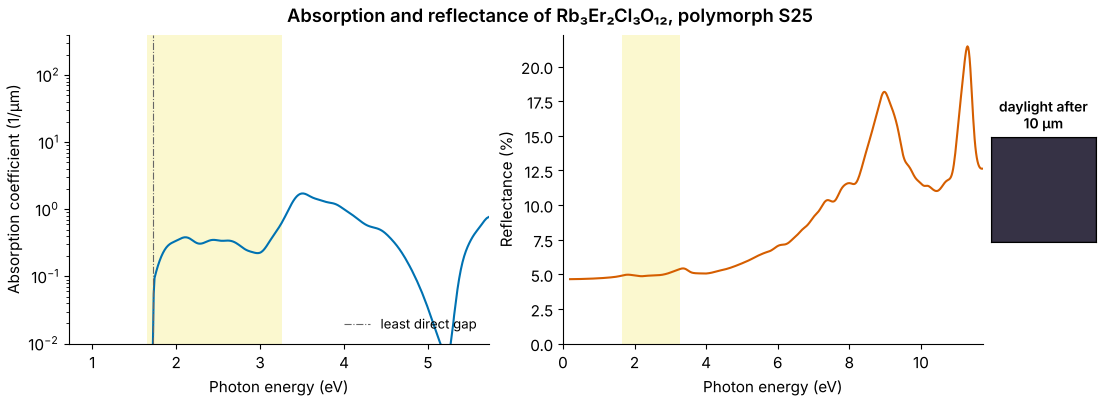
The absorption coefficient of the mean permittivity (left), and the reflectance face on as a mean over polarisations, smoothed by 0.05 eV (middle), moved up by 1.42 eV to HSE06's gap. Yellow marks the visible range. The square is the colour of daylight after 10 µm of the crystal, with no loss to reflection.

Daylight that has passed 10 µm of the crystal has the CIELAB coordinates L* 22, a* 7, b* -11, which is dark violet. With no shift it has L* 1, a* 12, b* -17, which is dark violet. Daylight and the eye are the CIE's standards, D65 and the observer of 1931.

These are the most prominent peaks of the mean ε₂ between bands below 12 eV, after smoothing by 0.1 eV. The shares are those of the transitions within 0.25 eV of each, by the shells on which they start and end.

| Energy (eV) | ε₂ | Largest shares |
| --- | --- | --- |
| 3.52 | 0.14 | Cl p → O p 53% and O p → O p 28% |
| 9.06 | 3.40 | O p → O p 48% and O p → Er d 12% |
| 11.14 | 3.42 | O p → O p 26%, O p → Er d 13% and Cl p → Er d 9% |

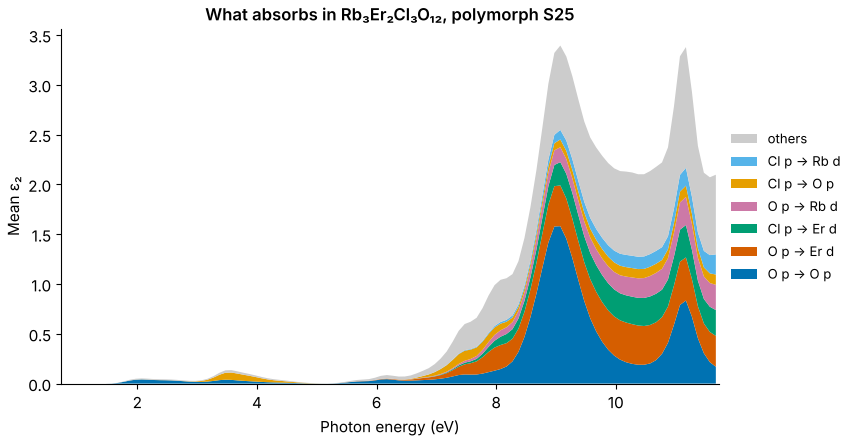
The mean ε₂, moved up by 1.42 eV to HSE06's gap, smoothed by 0.1 eV and split by the shells on which its transitions start and end. The shares are those at the coarser mesh's points, by the states' weights in the atoms' spheres.

#### Energy loss and films

A fast electron loses energy in proportion to −Im(1/ε), which peaks at a plasmon, where ε₁ passes through zero. A peak at which ε₁ stays far from zero comes from transitions between bands, and the main plasmon can lie above the range shown. Local fields, which are left out, move such peaks, and transitions above 30 eV count here only by their static part. The curve is highest near the end of its range, and isn't reliable there, since local fields can damp such a rise strongly and the calculated bands are running out.

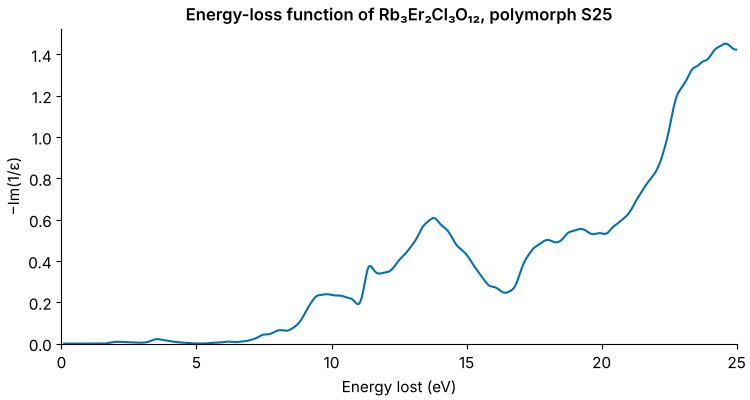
The loss function of the mean permittivity, as fast electrons would see it at small angles, moved up by 1.42 eV to HSE06's gap, smoothed by 0.1 eV.

| Peak (eV) | −Im(1/ε) | ε₁ there | ε₂ there |
| --- | --- | --- | --- |
| 13.78 | 0.61 | 0.70 | 1.22 |

A free-standing film of thickness d passes the share |(1 − r²) e^(iδ) / (1 − r² e^(2iδ))|² of the light, with r = (√ε − 1)/(√ε + 1) and δ = 2π √ε d/λ. The table gives it in %, for the mean permittivity.

| Wavelength (nm) | 50 nm | 200 nm | 1000 nm |
| --- | --- | --- | --- |
| 193 | 91.3 | 62.6 | 25.8 |
| 248 | 83.1 | 81.7 | 90.0 |
| 355 | 75.2 | 65.6 | 16.4 |
| 405 | 81.8 | 78.2 | 72.3 |
| 486 | 84.8 | 82.1 | 60.2 |
| 589 | 87.3 | 91.0 | 59.7 |
| 656 | 89.1 | 93.9 | 70.1 |
| 1064 | 96.0 | 83.7 | 98.9 |
| 1550 | 98.1 | 84.2 | 100.0 |
| 2500 | 99.2 | 90.8 | 91.2 |

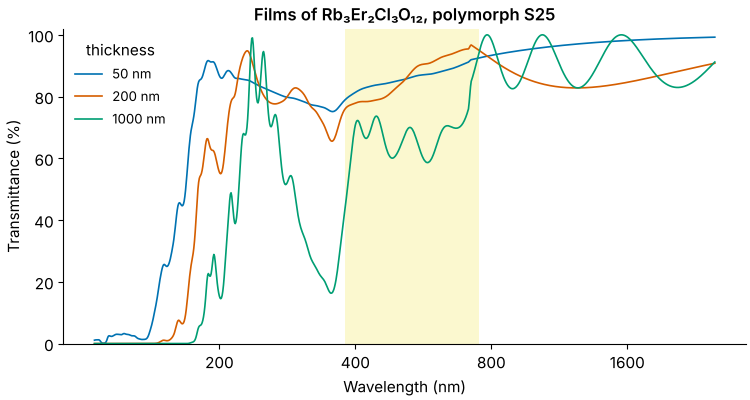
The transmittance of free-standing films of fine grains, with their interference fringes, moved up by 1.42 eV to HSE06's gap. Yellow marks the visible range.

#### Refractive index

Under the gap the principal indices are the roots of the tensor's eigenvalues, and the birefringence is the greatest less the least. The lattice's part, which lowers the index in the infrared, is left out.

| Wavelength (nm) | Least | Middle | Greatest | Mean | Birefringence |
| --- | --- | --- | --- | --- | --- |
| 1064 | 1.532 | 1.549 | 1.589 | 1.557 | 0.057 |
| 1550 | 1.529 | 1.543 | 1.585 | 1.553 | 0.056 |
| 2500 | 1.527 | 1.541 | 1.583 | 1.551 | 0.056 |
| 5000 | 1.527 | 1.540 | 1.583 | 1.550 | 0.056 |

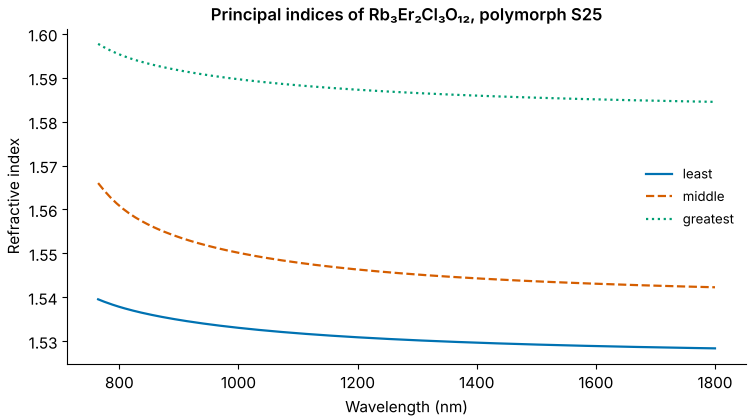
The three principal refractive indices where the crystal doesn't absorb by direct transitions, moved up by 1.42 eV to HSE06's gap. The lattice's part is left out.

Up to 1.29 eV the mean permittivity fits Sellmeier's form n² = 2.2528 + 0.1486 λ²/(λ² − 0.14568), with λ in µm, and misses by 3.1e-05 as a root mean square. From it come the group index, n − λ dn/dλ, and the dispersion of the group velocity, λ³/(2πc²) d²n/dλ². The lattice's part, which turns the dispersion negative in the infrared, is left out.

| Wavelength (nm) | Index | Group index | Dispersion (fs²/mm) |
| --- | --- | --- | --- |
| 1064 | 1.557 | 1.573 | 109 |
| 1550 | 1.553 | 1.559 | 59 |
| 2500 | 1.551 | 1.553 | 32 |

#### As a solar absorber

A film of thickness d with a mirror behind it absorbs the share 1 − exp(−2αd) of each energy in the standard spectrum AM1.5G (ASTM G173, 1000 W/m²), which gives its short-circuit current J. Its dark current is taken as the emission of a perfect absorber with its gap of 1.7160 eV, without spin–orbit coupling, at 300 K: J₀ = 2πq (kT)³ (x² + 2x + 2) exp(−x)/(h³c²) = 1.85e-23 mA/cm², with q the electron's charge and x the gap over kT. So a weak edge lowers the current, and isn't allowed to raise the open-circuit voltage, V = kT ln(J/J₀ + 1)/q. The efficiency is the greatest power on the diode's curve, J × V × the fill factor, over the sunlight's. All the sunlight above the gap would give 22.0 mA/cm² and 28.7%, which is Shockley and Queisser's limit. Defects, reflection and transport are left out.

| Thickness (nm) | J (mA/cm²) | Share of the light above the gap (%) | V (V) | Fill factor | Efficiency (%) |
| --- | --- | --- | --- | --- | --- |
| 50 | 0.72 | 3 | 1.345 | 0.906 | 0.9 |
| 100 | 1.40 | 6 | 1.362 | 0.907 | 1.7 |
| 200 | 2.68 | 12 | 1.379 | 0.908 | 3.4 |
| 500 | 5.93 | 27 | 1.399 | 0.909 | 7.5 |
| 1000 | 9.97 | 45 | 1.413 | 0.910 | 12.8 |
| 2000 | 14.97 | 68 | 1.423 | 0.910 | 19.4 |
| 5000 | 20.12 | 91 | 1.431 | 0.911 | 26.2 |

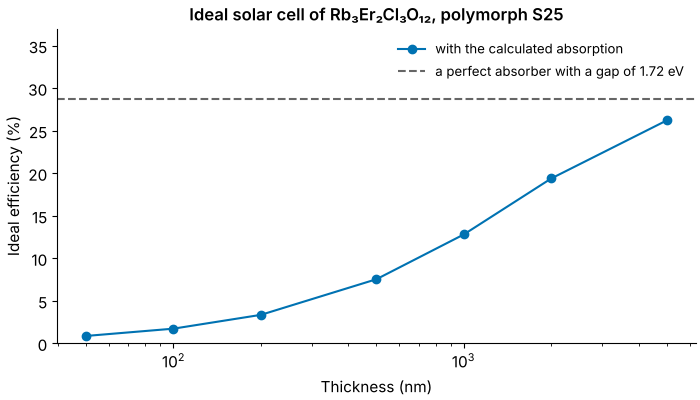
An ideal solar cell's efficiency against the film's thickness, with two passes of the light and a perfect absorber's dark current.

#### Error bars

Each value was found again from the coarser mesh's spectrum, and with the gap raised by its own error bar. Its error bar is the root of the sum of the two changes' squares. That covers the sampling of the Brillouin zone alone, and not along a₃, where both meshes have the same count. The last column has each value with r²SCAN+rVV10's own gap, and so shows how much it hangs on the functional. Neither covers excitons, local fields or the lattice's motion.

|  | Finer mesh | Coarser mesh | Gap raised by its error bar | ± | With no shift |
| --- | --- | --- | --- | --- | --- |
| Mean electronic permittivity after the shift | 2.401 | 2.402 | 2.396 | 0.005 | 2.621 |
| Least principal permittivity | 2.330 | 2.331 | 2.325 | 0.005 | 2.521 |
| Greatest principal permittivity | 2.504 | 2.505 | 2.499 | 0.006 | 2.729 |
| Mean index at 1064 nm | 1.5565 | 1.5568 | 1.5546 | 0.0019 | – |
| Birefringence at 1064 nm without local fields | 0.0565 | 0.0565 | 0.0563 | 0.0002 | – |
| Energy at which absorption first reaches 1 per µm (eV) | 3.341 | 3.334 | 3.382 | 0.041 | 2.075 |
| Absorption 0.5 eV above the least direct gap (1/µm) | 0.33 | 0.33 | 0.33 | 0.01 | 0.11 |
| Absorption 1 eV above the least direct gap (1/µm) | 0.31 | 0.31 | 0.32 | 0.01 | 0.14 |
| Ideal solar efficiency of a 500 nm film (%) | 7.54 | 7.52 | 7.42 | 0.13 | – |
| Ideal solar efficiency of a 2 µm film (%) | 19.39 | 19.34 | 19.00 | 0.39 | – |
| Solar limit of a perfect absorber with the same gap (%) | 28.74 | 28.74 | 27.94 | 0.80 | – |
| Reflectance at 589 nm (%) | 4.88 | 4.88 | 4.89 | 0.01 | 5.70 |

The error bar of HSE06's gaps is the 0.0434 eV between its two meshes, and covers the mesh alone.

#### Limits

The run with spin–orbit coupling gave no result, because the electrons didn't settle.

The shift rests on HSE06. Another hybrid can give another gap, which the error bars don't cover.

Local fields differ between the axes, so they can change the birefringence by far more than its error bar here. A self-consistent response to a field includes them, and this spectrum doesn't.

Gaussians at a few k-points give the absorption just above the edge as separate bumps, and what they spill under the least direct gap is cut from ε₂ but kept in ε₁. So the onset and any thin film's efficiency are rough.

Transitions within an open shell (d–d or f–f), which are weak but can set a crystal's colour, aren't described by independent electrons. Nor are the multiplets and the pull of a hole left in such a shell, so an edge that starts on one is rough.

Further known sources of error: the limited number of empty bands; the electrons' incomplete convergence.

## Carrier masses of Rb3Er2Cl3O12 (S25)

The bands are VASP's, in r²SCAN, with a Hubbard U where the polymorph has one.

The values are those of state S25, which stands for the polymorph.

### The bands

The cell, in Å, is the one relaxed in r²SCAN+rVV10, with 40 atoms. Tensors below are in its Cartesian frame, directions in square brackets are the nearest short multiples of its vectors, within 8°, and k-points are fractions of its reciprocal vectors.

```
    6.3499     0.0117    -0.0235
    1.0257     6.5234     0.0217
    2.4290     1.0627    20.1036
```

The density was found in r²SCAN without spin–orbit coupling, in VASP, with plane waves to 500 eV on a 4×4×2 mesh. rVV10, which serves the forces, is left out. The density didn't settle in a first try, of 55 steps. The energy was then minimised directly in 64 steps, and the iterations shown are a restart from those orbitals. No Hubbard term is added. The moments were started parallel, which needn't be the lowest order, and the cell ended with 16.0 μB. That state is kept at every temperature. That parts the two spins' edges by 2 meV for holes and over 1.2 eV for electrons. Once heat disorders the moments both spins would count alike, which can double a band's effective density of states and add up to (k/e) ln 2 to the size of its Seebeck coefficient.

VASP printed these iterations, with the energy, its change and the residuals:

```
       N       E                     dE             d eps       ncg     rms          rms(c)
DAV:   1    -0.475648865032E+03   -0.47565E+03   -0.45924E-05 14400   0.543E-02    0.260E-02
DAV:   2    -0.475648868117E+03   -0.30851E-05   -0.17288E-05 13665   0.382E-02    0.279E-02
DAV:   3    -0.475648869806E+03   -0.16889E-05   -0.11476E-05 13905   0.320E-02    0.340E-02
DAV:   4    -0.475648870460E+03   -0.65461E-06   -0.86351E-06 13350   0.276E-02    0.245E-02
DAV:   5    -0.475648870606E+03   -0.14543E-06   -0.72034E-06 12615   0.242E-02
   1 F= -.47564887E+03 E0= -.47564887E+03  d E =-.342102E-10  mag=    16.0000
```

Transport needs the bands' slopes within a few kT of each edge, which a uniform mesh smooths over where a valley is narrow. So the levels were found on an 8×6×2 mesh. No band bends sharply enough near an edge to need a finer spacing there. The mesh has 52 distinct k-points. 16 valence and 16 conduction levels come within 1.2 eV of the edges, and BoltzTraP2 fitted each by a Fourier series that reaches 92 Å in real space. The density, the levels and the fit took 6079 s on 60 CPUs (AMD EPYC).

These are the levels in eV that VASP returned at those k-points, beginning with the nearest to either edge. V1 is the highest valence level and C1 the lowest conduction level.

| k | V3 | V2 | V1 | C1 | C2 | C3 |
| --- | --- | --- | --- | --- | --- | --- |
| (0.5, 0, 0.5) | 0.4338 | 0.6624 | 0.6646 | 0.9404 | 0.9802 | 1.0430 |
| (0.5, 0, 0) | 0.4337 | 0.6624 | 0.6645 | 0.9402 | 0.9803 | 1.0430 |
| (0.375, 0, 0) | 0.4160 | 0.6621 | 0.6641 | 0.9343 | 0.9917 | 1.0430 |
| (0.375, 0, 0.5) | 0.4160 | 0.6621 | 0.6641 | 0.9345 | 0.9916 | 1.0430 |
| (0.25, 0, 0) | 0.3591 | 0.6620 | 0.6639 | 0.9285 | 1.0062 | 1.0507 |
| (0.25, 0, 0.5) | 0.3591 | 0.6620 | 0.6639 | 0.9289 | 1.0062 | 1.0506 |
| (0.125, 0, 0) | 0.2768 | 0.6615 | 0.6633 | 0.9338 | 1.0020 | 1.0410 |
| (0.125, 0, 0.5) | 0.2767 | 0.6615 | 0.6633 | 0.9343 | 1.0020 | 1.0409 |
| (0, 0, 0) | 0.2196 | 0.6609 | 0.6627 | 0.9407 | 0.9975 | 1.0307 |
| (0, 0, 0.5) | 0.2195 | 0.6609 | 0.6627 | 0.9413 | 0.9973 | 1.0305 |
| (0.25, 0.167, 0) | 0.4351 | 0.6254 | 0.6274 | 0.9198 | 0.9793 | 1.0380 |
| (0.25, 0.167, 0.5) | 0.4352 | 0.6253 | 0.6274 | 0.9201 | 0.9794 | 1.0379 |
| (0.375, 0.167, 0) | 0.4703 | 0.6167 | 0.6188 | 0.9204 | 0.9688 | 1.0349 |
| (0.375, 0.167, 0.5) | 0.4704 | 0.6167 | 0.6189 | 0.9204 | 0.9689 | 1.0349 |
| (0.375, 0.333, 0) | 0.4100 | 0.5964 | 0.5987 | 0.9209 | 0.9575 | 1.0221 |
| (0.375, 0.333, 0.5) | 0.4100 | 0.5964 | 0.5987 | 0.9209 | 0.9576 | 1.0222 |
| (0.5, 0.5, 0) | 0.3391 | 0.6159 | 0.6183 | 0.9227 | 0.9503 | 1.0085 |
| (0.5, 0.5, 0.5) | 0.3392 | 0.6159 | 0.6184 | 0.9228 | 0.9505 | 1.0085 |
| (0.5, 0.333, 0) | 0.4279 | 0.5791 | 0.5812 | 0.9277 | 0.9513 | 1.0204 |
| (0.5, 0.333, 0.5) | 0.4280 | 0.5790 | 0.5813 | 0.9277 | 0.9512 | 1.0203 |
| (0.375, 0.5, 0) | 0.3198 | 0.6061 | 0.6085 | 0.9299 | 0.9727 | 1.0104 |
| (0.375, 0.5, 0.5) | 0.3199 | 0.6061 | 0.6086 | 0.9300 | 0.9728 | 1.0103 |
| (0.25, 0.333, 0.5) | 0.3892 | 0.5920 | 0.5944 | 0.9359 | 0.9804 | 1.0274 |
| (0.25, 0.333, 0) | 0.3892 | 0.5920 | 0.5944 | 0.9360 | 0.9804 | 1.0275 |
| (0.5, 0.167, 0) | 0.4728 | 0.6061 | 0.6083 | 0.9362 | 0.9665 | 1.0370 |
| (0.5, 0.167, 0.5) | 0.4729 | 0.6061 | 0.6083 | 0.9363 | 0.9664 | 1.0369 |
| (0.125, 0.167, 0) | 0.3821 | 0.6245 | 0.6264 | 0.9385 | 0.9911 | 1.0243 |
| (0.125, 0.167, 0.5) | 0.3821 | 0.6244 | 0.6263 | 0.9388 | 0.9909 | 1.0242 |
| (0.375, −0.333, 0) | 0.4343 | 0.5462 | 0.5483 | 0.9427 | 0.9823 | 1.0311 |
| (0.375, −0.333, 0.5) | 0.4343 | 0.5462 | 0.5483 | 0.9427 | 0.9823 | 1.0310 |
| (0.375, −0.167, 0) | 0.4370 | 0.6023 | 0.6043 | 0.9485 | 0.9906 | 1.0471 |
| (0.375, −0.167, 0.5) | 0.4370 | 0.6022 | 0.6043 | 0.9486 | 0.9904 | 1.0470 |
| (0.25, −0.167, 0) | 0.3654 | 0.6056 | 0.6075 | 0.9534 | 1.0256 | 1.0527 |
| (0.25, −0.167, 0.5) | 0.3653 | 0.6056 | 0.6074 | 0.9536 | 1.0256 | 1.0526 |
| (0, 0.167, 0) | 0.3252 | 0.6184 | 0.6201 | 0.9560 | 1.0110 | 1.0313 |
| (0.125, −0.167, 0) | 0.3029 | 0.6119 | 0.6137 | 0.9562 | 1.0334 | 1.0497 |
| (0, 0.167, 0.5) | 0.3251 | 0.6183 | 0.6201 | 0.9563 | 1.0109 | 1.0314 |
| (0.25, 0.5, 0) | 0.2958 | 0.5751 | 0.5776 | 0.9563 | 1.0064 | 1.0278 |
| (0.25, 0.5, 0.5) | 0.2958 | 0.5751 | 0.5775 | 0.9563 | 1.0063 | 1.0280 |
| (0.125, −0.167, 0.5) | 0.3028 | 0.6119 | 0.6136 | 0.9564 | 1.0332 | 1.0498 |
| (0.25, −0.333, 0.5) | 0.4304 | 0.5100 | 0.5120 | 0.9639 | 1.0225 | 1.0482 |
| (0.25, −0.333, 0) | 0.4305 | 0.5101 | 0.5120 | 0.9641 | 1.0224 | 1.0484 |
| (0.125, 0.333, 0.5) | 0.3798 | 0.5658 | 0.5680 | 0.9687 | 1.0050 | 1.0289 |
| (0.125, 0.333, 0) | 0.3797 | 0.5658 | 0.5680 | 0.9688 | 1.0049 | 1.0288 |
| (0.125, −0.333, 0.5) | 0.3976 | 0.5077 | 0.5094 | 0.9779 | 1.0342 | 1.0665 |
| (0.125, −0.333, 0) | 0.3977 | 0.5076 | 0.5094 | 0.9781 | 1.0340 | 1.0665 |
| (0.125, 0.5, 0.5) | 0.2938 | 0.5298 | 0.5323 | 0.9819 | 1.0256 | 1.0474 |
| (0.125, 0.5, 0) | 0.2939 | 0.5299 | 0.5324 | 0.9820 | 1.0255 | 1.0474 |
| (0, 0.333, 0.5) | 0.3801 | 0.5312 | 0.5330 | 0.9821 | 1.0344 | 1.0459 |
| (0, 0.333, 0) | 0.3801 | 0.5312 | 0.5330 | 0.9822 | 1.0341 | 1.0459 |
| (0, 0.5, 0.5) | 0.2964 | 0.5031 | 0.5057 | 0.9882 | 1.0262 | 1.0754 |
| (0, 0.5, 0) | 0.2965 | 0.5032 | 0.5058 | 0.9883 | 1.0260 | 1.0754 |

BoltzTraP2 returned 0.6646 eV for the valence band's top and 0.9172 eV for the conduction band's bottom. Their difference is a gap of 0.253 eV, against 0.290 eV in the run that relaxed the cell, which had rVV10 and other settings. The gap is left as it is, with no hybrid's correction.

A series can swing between its points, so 40 further k-points beside the edges were calculated and kept out of the fit:

| k | V1 calculated | V1 fitted | C1 calculated | C1 fitted |
| --- | --- | --- | --- | --- |
| (0.12, 0.005, −0.035) | 0.6634 | 0.6631 | 0.9339 | 0.9339 |
| (0.139, −0.026, −0.026) | 0.6613 | 0.6628 | 0.9351 | 0.9352 |
| (0.09, −0.016, 0.096) | 0.6622 | 0.6629 | 0.9375 | 0.9376 |
| (0.153, −0.068, 0.176) | 0.6528 | 0.6569 | 0.9396 | 0.9400 |
| (0.245, 0.171, −0.035) | 0.6257 | 0.6260 | 0.9205 | 0.9205 |
| (0.264, 0.14, −0.026) | 0.6373 | 0.6349 | 0.9188 | 0.9185 |
| (0.215, 0.15, 0.096) | 0.6344 | 0.6332 | 0.9227 | 0.9228 |
| (0.278, 0.099, 0.176) | 0.6513 | 0.6467 | 0.9197 | 0.9194 |
| (0.245, 0.171, 0.464) | 0.6256 | 0.6260 | 0.9206 | 0.9208 |
| (0.264, 0.14, 0.474) | 0.6373 | 0.6349 | 0.9190 | 0.9188 |
| (0.215, 0.15, −0.404) | 0.6344 | 0.6331 | 0.9232 | 0.9231 |
| (0.278, 0.099, −0.323) | 0.6513 | 0.6467 | 0.9200 | 0.9196 |
| (0.37, 0.005, −0.035) | 0.6642 | 0.6639 | 0.9334 | 0.9334 |
| (0.389, −0.026, −0.026) | 0.6620 | 0.6630 | 0.9379 | 0.9380 |
| (0.34, −0.016, 0.096) | 0.6628 | 0.6640 | 0.9338 | 0.9340 |
| (0.403, −0.068, 0.176) | 0.6528 | 0.6535 | 0.9420 | 0.9422 |
| (0.37, 0.005, 0.464) | 0.6642 | 0.6639 | 0.9335 | 0.9336 |
| (0.389, −0.026, 0.474) | 0.6620 | 0.6630 | 0.9380 | 0.9382 |
| (0.34, −0.016, −0.404) | 0.6628 | 0.6639 | 0.9340 | 0.9342 |
| (0.403, −0.068, −0.323) | 0.6528 | 0.6534 | 0.9421 | 0.9423 |
| (0.37, 0.171, −0.035) | 0.6170 | 0.6177 | 0.9197 | 0.9198 |
| (0.389, 0.14, −0.026) | 0.6302 | 0.6270 | 0.9231 | 0.9232 |
| (0.34, 0.15, 0.096) | 0.6292 | 0.6272 | 0.9187 | 0.9185 |
| (0.403, 0.099, 0.176) | 0.6472 | 0.6420 | 0.9276 | 0.9277 |
| (0.37, 0.171, 0.464) | 0.6171 | 0.6178 | 0.9198 | 0.9198 |
| (0.389, 0.14, 0.474) | 0.6302 | 0.6270 | 0.9231 | 0.9232 |
| (0.34, 0.15, −0.404) | 0.6292 | 0.6272 | 0.9188 | 0.9186 |
| (0.403, 0.099, −0.323) | 0.6472 | 0.6421 | 0.9277 | 0.9278 |
| (0.37, 0.338, −0.035) | 0.5999 | 0.5996 | 0.9213 | 0.9212 |
| (0.389, 0.307, −0.026) | 0.5922 | 0.5951 | 0.9202 | 0.9203 |
| (0.34, 0.317, 0.096) | 0.5976 | 0.5990 | 0.9214 | 0.9213 |
| (0.403, 0.265, 0.176) | 0.5846 | 0.5935 | 0.9204 | 0.9208 |
| (0.495, 0.005, −0.035) | 0.6645 | 0.6644 | 0.9401 | 0.9402 |
| (−0.486, −0.026, −0.026) | 0.6631 | 0.6625 | 0.9396 | 0.9396 |
| (0.465, −0.016, 0.096) | 0.6638 | 0.6637 | 0.9402 | 0.9402 |
| (−0.472, −0.068, 0.176) | 0.6552 | 0.6519 | 0.9373 | 0.9373 |
| (0.495, 0.005, 0.464) | 0.6645 | 0.6645 | 0.9403 | 0.9403 |
| (−0.486, −0.026, 0.474) | 0.6632 | 0.6625 | 0.9398 | 0.9398 |
| (0.465, −0.016, −0.404) | 0.6638 | 0.6638 | 0.9403 | 0.9403 |
| (−0.472, −0.068, −0.323) | 0.6552 | 0.6519 | 0.9372 | 0.9373 |

Over all the bands, weighted by how near each level is to its edge, the root mean square miss is 1.9 meV. The series overshoots the calculated edges by 3 meV at most.

### Valleys and band edges

A valley is a minimum of a band's distance from the gap. Minima with a barrier of under 15 meV between them count as one valley, which is placed at a point of symmetry if it holds one, and its depth is that of its lowest point. These lie within 0.3 eV of their edge. Copies are those that symmetry makes, less any that are joined in that way, and more copies or bands hold more carriers at the same energy. Each band here holds one electron to a cell, since the two spins are counted apart.

| Carriers | k | Depth (eV) | Copies | Bands |
| --- | --- | --- | --- | --- |
| holes | (0.5, 0, 0.5) | 0.000 | 1 | 2 |
| holes | (0.5, 0.5, 0.5) | 0.046 | 1 | 1 |
| holes | (0.5, 0.5, 0) | 0.049 | 1 | 1 |
| holes | (0.467, 0.2, 0.5) | 0.186 | 2 | 1 |
| holes | (0.467, 0.2, 0) | 0.188 | 2 | 1 |
| electrons | (0.5, 0.5, 0) | 0.000 | 1 | 1 |
| electrons | (0.5, 0.5, 0) | 0.032 | 1 | 1 |
| electrons | (0.5, 0.5, 0.5) | 0.091 | 1 | 1 |
| electrons | (0.5, 0.5, 0.5) | 0.119 | 1 | 1 |
| electrons | (0.5, 0.5, 0) | 0.142 | 1 | 1 |
| electrons | (0.5, 0, 0) | 0.249 | 1 | 1 |

The highest valence band is 0.16 eV wide among the calculated points, and the lowest conduction band 0.07 eV.

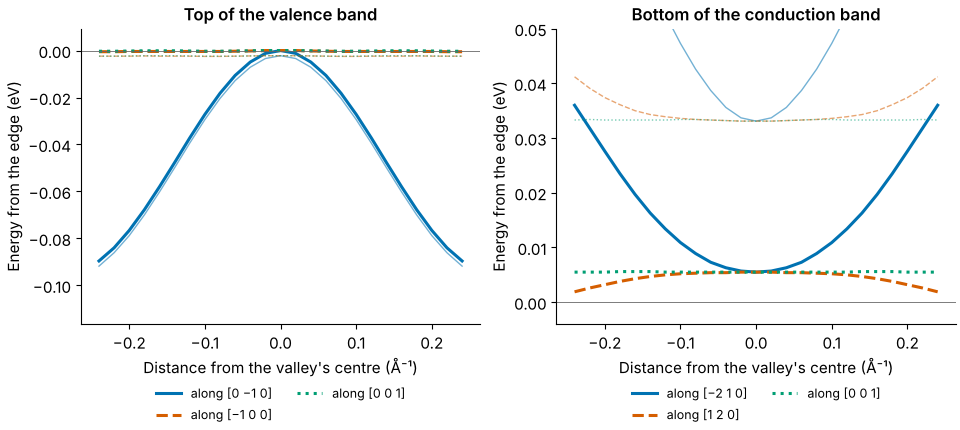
The interpolated bands of Rb3Er2Cl3O12 (S25) near each edge, in r²SCAN, along the three principal axes of that side's conductivity. Thick lines are the band at the edge, and thin ones any of the next three that come into view. The two panels have their own scales.

The band at the holes' edge, in eV from that edge, through k = (0.5, 0, 0.5):

| Distance (Å⁻¹) | Along [0 −1 0] | Along [−1 0 0] | Along [0 0 1] |
| --- | --- | --- | --- |
| −0.24 | −0.0896 | −0.0005 | −0.0003 |
| −0.22 | −0.0840 | −0.0005 | −0.0003 |
| −0.20 | −0.0766 | −0.0004 | −0.0002 |
| −0.18 | −0.0678 | −0.0004 | −0.0001 |
| −0.16 | −0.0580 | −0.0004 | −0.0001 |
| −0.14 | −0.0477 | −0.0004 | −0.0001 |
| −0.12 | −0.0372 | −0.0004 | −0.0002 |
| −0.10 | −0.0272 | −0.0004 | −0.0003 |
| −0.08 | −0.0182 | −0.0004 | −0.0003 |
| −0.06 | −0.0106 | −0.0003 | −0.0002 |
| −0.04 | −0.0049 | −0.0002 | −0.0001 |
| −0.02 | −0.0012 | 0.0000 | 0.0000 |
| 0.00 | 0.0000 | 0.0000 | 0.0000 |
| 0.02 | −0.0012 | 0.0000 | 0.0000 |
| 0.04 | −0.0049 | −0.0002 | −0.0001 |
| 0.06 | −0.0106 | −0.0003 | −0.0002 |
| 0.08 | −0.0182 | −0.0004 | −0.0003 |
| 0.10 | −0.0272 | −0.0004 | −0.0003 |
| 0.12 | −0.0372 | −0.0004 | −0.0002 |
| 0.14 | −0.0477 | −0.0004 | −0.0001 |
| 0.16 | −0.0580 | −0.0004 | −0.0001 |
| 0.18 | −0.0678 | −0.0004 | −0.0001 |
| 0.20 | −0.0766 | −0.0004 | −0.0002 |
| 0.22 | −0.0840 | −0.0005 | −0.0003 |
| 0.24 | −0.0896 | −0.0005 | −0.0003 |

Its rise is its mean move away from the gap at ±0.04 Å⁻¹, and a parabola has m/mₑ = 3.81 eV Å² × k² over that rise. These masses are the fitted series' at this one point, and the next section's average over all the warm carriers.

| Along | Rise (meV) | Mass (mₑ) |
| --- | --- | --- |
| [0 −1 0] | 4.90 | 1.2 |
| [−1 0 0] | 0.20 | flat |
| [0 0 1] | 0.10 | flat |

The band at the electrons' edge, in eV from that edge, through k = (0.5, 0.5, 0):

| Distance (Å⁻¹) | Along [−2 1 0] | Along [1 2 0] | Along [0 0 1] |
| --- | --- | --- | --- |
| −0.24 | 0.0360 | 0.0019 | 0.0055 |
| −0.22 | 0.0318 | 0.0026 | 0.0055 |
| −0.20 | 0.0276 | 0.0032 | 0.0055 |
| −0.18 | 0.0235 | 0.0038 | 0.0056 |
| −0.16 | 0.0197 | 0.0043 | 0.0056 |
| −0.14 | 0.0163 | 0.0047 | 0.0056 |
| −0.12 | 0.0134 | 0.0050 | 0.0055 |
| −0.10 | 0.0109 | 0.0052 | 0.0055 |
| −0.08 | 0.0089 | 0.0053 | 0.0055 |
| −0.06 | 0.0073 | 0.0054 | 0.0055 |
| −0.04 | 0.0063 | 0.0054 | 0.0055 |
| −0.02 | 0.0057 | 0.0055 | 0.0055 |
| 0.00 | 0.0055 | 0.0055 | 0.0055 |
| 0.02 | 0.0057 | 0.0055 | 0.0055 |
| 0.04 | 0.0063 | 0.0054 | 0.0055 |
| 0.06 | 0.0073 | 0.0054 | 0.0055 |
| 0.08 | 0.0089 | 0.0053 | 0.0055 |
| 0.10 | 0.0109 | 0.0052 | 0.0055 |
| 0.12 | 0.0134 | 0.0050 | 0.0055 |
| 0.14 | 0.0163 | 0.0047 | 0.0056 |
| 0.16 | 0.0197 | 0.0043 | 0.0056 |
| 0.18 | 0.0235 | 0.0038 | 0.0056 |
| 0.20 | 0.0276 | 0.0032 | 0.0055 |
| 0.22 | 0.0318 | 0.0026 | 0.0055 |
| 0.24 | 0.0360 | 0.0019 | 0.0055 |

Its rises and masses are found in the same way. A rise that is smaller than the fit's miss gives only a rough mass.

| Along | Rise (meV) | Mass (mₑ) |
| --- | --- | --- |
| [−2 1 0] | 0.80 | 7.6 |
| [1 2 0] | −0.10 | flat |
| [0 0 1] | 0.00 | flat |

### Effective masses

The mass that counts for conduction averages over every valley and band that the carriers occupy. With one time τ between collisions, σ = ne²τ/m, so the calculated σ/τ and n give the tensor 1/m without any knowledge of τ.

For holes at 300 K, BoltzTraP2 returned these densities and conductivities, with σ/τ in 10¹⁶ S/(m s):

| Fermi level into the band (eV) | Holes per cm³ | xx | xy | xz | yy | yz | zz |
| --- | --- | --- | --- | --- | --- | --- | --- |
| −0.280 | 1.05×10¹⁶ | 0.0006 | 0.0014 | 0.0000 | 0.0120 | 0.0000 | 0.0000 |
| −0.260 | 2.27×10¹⁶ | 0.0014 | 0.0029 | 0.0000 | 0.0261 | 0.0001 | 0.0000 |
| −0.240 | 4.91×10¹⁶ | 0.0029 | 0.0064 | 0.0000 | 0.0565 | 0.0002 | 0.0000 |
| −0.220 | 1.06×10¹⁷ | 0.0063 | 0.0138 | 0.0000 | 0.1224 | 0.0004 | 0.0000 |
| −0.200 | 2.31×10¹⁷ | 0.0138 | 0.0300 | 0.0001 | 0.2653 | 0.0009 | 0.0000 |
| −0.180 | 5.00×10¹⁷ | 0.0298 | 0.0649 | 0.0001 | 0.5749 | 0.0020 | 0.0000 |
| −0.160 | 1.08×10¹⁸ | 0.0646 | 0.1406 | 0.0003 | 1.2451 | 0.0043 | 0.0000 |
| −0.140 | 2.35×10¹⁸ | 0.1399 | 0.3041 | 0.0007 | 2.6941 | 0.0094 | 0.0001 |
| −0.120 | 5.07×10¹⁸ | 0.3027 | 0.6561 | 0.0014 | 5.8178 | 0.0203 | 0.0002 |
| −0.100 | 1.09×10¹⁹ | 0.6531 | 1.4073 | 0.0031 | 12.5087 | 0.0436 | 0.0004 |
| −0.080 | 2.33×10¹⁹ | 1.4017 | 2.9828 | 0.0065 | 26.6470 | 0.0930 | 0.0009 |
| −0.060 | 4.91×10¹⁹ | 2.9759 | 6.1663 | 0.0131 | 55.6888 | 0.1946 | 0.0018 |

Between those rows, the 4.3×10¹⁸ holes per cm³ of a net doping of 10¹⁷ have this σ/τ, in the same unit:

```
    0.257134     0.557706     0.001231
    0.557706     4.944334     0.017243
    0.001231     0.017243     0.000162
```

Dividing by ne²/mₑ = 12.13, also in that unit, gives 1/m in 1/mₑ:

```
    0.02119     0.04596     0.00010
    0.04596     0.40747     0.00142
    0.00010     0.00142     0.00001
```

Its principal masses are 2.4 along [0 1 0], over 30 along [1 0 0] and over 30 along [0 0 1]. The conductivity mass of grains side by side is their harmonic mean, 7.00 mₑ. The Fermi level lies 0.124 eV from the edge, inside the gap, where one parabolic band of free electrons would hold 2.05×10¹⁷ per cm³. The density-of-states mass is therefore (4.31×10¹⁸/2.05×10¹⁷)^(2/3) = 7.62 mₑ.

With four different tenths of the k-points left out of the fit, though never the two at the edges, the conductivity mass is 7.000, 7.010, 6.943 and 6.993. Its largest change, 0.056 mₑ, is taken as the error from the sampling.

For electrons at 300 K, BoltzTraP2 returned these densities and conductivities, with σ/τ in 10¹⁶ S/(m s):

| Fermi level into the band (eV) | Electrons per cm³ | xx | xy | xz | yy | yz | zz |
| --- | --- | --- | --- | --- | --- | --- | --- |
| −0.283 | 1.08×10¹⁶ | 0.0020 | −0.0008 | 0.0000 | 0.0012 | 0.0000 | 0.0000 |
| −0.263 | 2.35×10¹⁶ | 0.0044 | −0.0017 | 0.0000 | 0.0026 | 0.0000 | 0.0000 |
| −0.243 | 5.09×10¹⁶ | 0.0094 | −0.0037 | 0.0000 | 0.0057 | 0.0000 | 0.0000 |
| −0.223 | 1.10×10¹⁷ | 0.0204 | −0.0080 | −0.0001 | 0.0124 | 0.0001 | 0.0000 |
| −0.203 | 2.39×10¹⁷ | 0.0443 | −0.0173 | −0.0002 | 0.0269 | 0.0002 | 0.0000 |
| −0.183 | 5.18×10¹⁷ | 0.0960 | −0.0374 | −0.0005 | 0.0583 | 0.0004 | 0.0000 |
| −0.163 | 1.12×10¹⁸ | 0.2079 | −0.0811 | −0.0011 | 0.1262 | 0.0008 | 0.0000 |
| −0.143 | 2.43×10¹⁸ | 0.4500 | −0.1755 | −0.0024 | 0.2731 | 0.0017 | 0.0001 |
| −0.123 | 5.25×10¹⁸ | 0.9723 | −0.3789 | −0.0051 | 0.5899 | 0.0037 | 0.0002 |
| −0.103 | 1.13×10¹⁹ | 2.0927 | −0.8145 | −0.0109 | 1.2693 | 0.0080 | 0.0005 |
| −0.083 | 2.43×10¹⁹ | 4.4682 | −1.7343 | −0.0233 | 2.7082 | 0.0170 | 0.0010 |
| −0.063 | 5.15×10¹⁹ | 9.3819 | −3.6200 | −0.0489 | 5.6779 | 0.0356 | 0.0021 |

Between those rows, the 4.3×10¹⁸ electrons per cm³ of a net doping of 10¹⁷ have this σ/τ, in the same unit:

```
    0.797161    -0.310731    -0.004163
   -0.310731     0.483691     0.003040
   -0.004163     0.003040     0.000184
```

Dividing by ne²/mₑ = 12.13, also in that unit, gives 1/m in 1/mₑ:

```
    0.06569    -0.02561    -0.00034
   -0.02561     0.03986     0.00025
   -0.00034     0.00025     0.00002
```

Its principal masses are 12 along [2 −1 0], over 30 along [1 2 0] and over 30 along [0 0 1]. The conductivity mass of grains side by side is their harmonic mean, 28.4 mₑ. The Fermi level lies 0.128 eV from the edge, inside the gap, where one parabolic band of free electrons would hold 1.79×10¹⁷ per cm³. The density-of-states mass is therefore (4.31×10¹⁸/1.79×10¹⁷)^(2/3) = 8.35 mₑ.

With four different tenths of the k-points left out of the fit, though never the two at the edges, the conductivity mass is 28.68, 28.51, 28.44 and 28.48. Its largest change, 0.26 mₑ, is taken as the error from the sampling. BoltzTraP2's four fits and sums, for both carriers, took 11 s on 4 CPUs (Intel Xeon).

Hotter carriers reach further from the edge, where a band is no longer a parabola and other valleys begin:

| Carriers | T (K) | Lightest | Middle | Heaviest | Conductivity mass | Density-of-states mass |
| --- | --- | --- | --- | --- | --- | --- |
| holes | 300 | 2.42 | over 30 | over 30 | 7.00 | 7.62 |
| holes | 600 | 3.73 | over 30 | over 30 | 10.2 | 5.38 |
| holes | 900 | 5.15 | over 30 | over 30 | 13.4 | 4.33 |
| electrons | 300 | 12.3 | over 30 | over 30 | 28.4 | 8.35 |
| electrons | 600 | 20.4 | over 30 | over 30 | over 30 | 6.72 |
| electrons | 900 | 28.1 | over 30 | over 30 | over 30 | 5.89 |

### The undoped crystal

A band holds carriers as N = 2(m kT/2πħ²)^(3/2) levels at its edge would, with m the density-of-states mass above. Heat then excites nᵢ = √(N_c N_v) exp(−E_g/2kT) of each kind. The gap is 0.253 eV, as these bands have it, with no hybrid's correction, which may make nᵢ too high, and is kept at its value for atoms at rest.

| T (K) | N_c (per cm³) | N_v (per cm³) | E_g/2kT | nᵢ (per cm³) | Fermi level above the valence top (eV) |
| --- | --- | --- | --- | --- | --- |
| 300 | 6.05×10²⁰ | 5.28×10²⁰ | 4.89 | 4.27×10¹⁸ | 0.125 |
| 600 | 1.24×10²¹ | 8.87×10²⁰ | 2.44 | 9.10×10¹⁹ | 0.118 |
| 900 | 1.86×10²¹ | 1.18×10²¹ | 1.63 | 2.90×10²⁰ | 0.108 |

### Limits

A mass's error bar is its largest change when a tenth of the k-points is left out of the fit. That covers the sampling alone, and not the functional or the model. Heat excites so many carriers across this gap that a net doping of 10¹⁷ means 4.3×10¹⁸ holes or 4.3×10¹⁸ electrons per cm³ at 300 K, and the masses are for those. Spin–orbit coupling is left out of S25, though heavy elements make up much of a band edge in the run that relaxed the cell, so that side's mass is uncertain. Any open shell's filling is the one in which the run settled, and wasn't compared with others. The 4f electrons are held in the core, so their levels and moments, which may trap or scatter carriers, are left out. No Boltzmann mobility is given. Moments that heat has disordered would scatter the carriers and change their bands, which this calculation leaves out. Whether the crystal can be doped is a question for its defects.

## Field gradients and hyperfine fields at the nuclei of Rb3Er2Cl3O12, polymorph S25

A nucleus with a spin above 1/2 isn't spherical, so its energy depends on its direction in the gradient of the electric field at its site. That gradient is a traceless tensor, zero at a cubic site, and comes mostly from the atom's own p and d electrons close to the nucleus. It is therefore a sensitive mark of how a site is bonded. Its principal values are ordered so that |Vxx| ≤ |Vyy| ≤ |Vzz|, and it is described by Vzz and the asymmetry η = |Vxx − Vyy|/|Vzz|. The sign of Vzz means little where η is near 1.

VASP finds the tensor from the all-electron density that the PAW method rebuilds inside each atom. The structures are held as they were relaxed in r²SCAN+rVV10, and the dispersion term, which hardly touches the density, is left out here. Each run is made in r²SCAN and again in LAK, a meta-GGA of another design, and the difference is the error bar. Each functional has its own zero of total energy, so the two energies can't be compared. The bar shows how far a value hangs on the functional, and leaves out the error of the structure, vibrations and spin–orbit coupling. Like atoms' values are averaged. A gradient under 0.005×10²¹ V/m² is within the numerical noise, and gets no η or coupling.

The coupling C_Q = eQVzz/h sets the levels of H = h C_Q [3Iz² − I(I + 1) + η(Ix² − Iy²)]/(4I(2I − 1)), whose transitions in no magnetic field are the lines of quadrupole resonance. Nuclear constants, which are inputs: ¹⁷O, spin 5/2, Q = -25.6 mb; ³⁵Cl, spin 3/2, Q = -81.7 mb; ⁸⁷Rb, spin 3/2, Q = 133.5 mb.

In a magnet, the spin density at and around a nucleus gives it a field. The contact part has a share from the valence electrons and one from the core, which their exchange polarises. VASP estimates the core's share afterwards, and in PBE whatever the valence's functional. The field at an ion with a large moment also hangs strongly on how exchange is treated, so it is far less sure than the change between two meta-GGAs says. The core here is only what the PAW file freezes, so a semicore s shell that the file treats as valence counts in the valence share. The two shares have opposite signs at an ion with a large moment. The dipolar part, from the spin density round the nucleus, is a traceless tensor, of which the principal value of largest size is given. The orbital part is left out.

Polymorph S25 has the space group P1 and 40 atoms in its cell. The 4f shell of Er is frozen in the core, without spin.

Spins in S25 are parallel (ferromagnetic), as relaxed, which need not be the lowest order; in O2 are parallel (ferromagnetic), as relaxed, which need not be the lowest order. No phase here has a Hubbard U.

They made up the lowest mixture of competing phases at 0 K in the learned potential of the structure search. DFT may favour another mixture, so a sample that split could hold other phases, with other spectra.

Values at Er are in VASP's tables but aren't used, since they hang on shells that this calculation treats poorly.

### Rb3Er2Cl3O12, polymorph S25

Within 0.02 Å its space group is P1, and its cell of 40 atoms has these vectors in Å, which fix x, y and z: a₁ = (6.3499, 0.0117, -0.0235); a₂ = (1.0257, 6.5234, 0.0217); a₃ = (2.4290, 1.0627, 20.1036). Each atom's number in VASP's tables for this cell (a supercell has its own), its site and its fractional coordinates are:

```
  1 O1    0.29961 0.60746 0.00626
  2 O2    0.65880 0.47310 0.08670
  3 O3    0.19694 0.69692 0.07091
  4 O4    0.01360 0.22572 0.63778
  5 O5    0.91502 0.30304 0.68655
  6 O6    0.82925 0.71252 0.99099
  7 O7    0.04479 0.11234 0.48904
  8 O8    0.59293 0.65016 0.49562
  9 O9    0.54751 0.62110 0.65010
 10 O10   0.62638 0.03656 0.56503
 11 O11   0.68342 0.47561 0.49159
 12 O12   0.36329 0.25273 0.73462
 13 O13   0.37058 0.04085 0.99344
 14 O14   0.73827 0.02435 0.07250
 15 O15   0.26887 0.13142 0.05792
 16 O16   0.84719 0.72485 0.74254
 17 O17   0.91044 0.82520 0.69420
 18 O18   0.91140 0.26376 0.97696
 19 O19   0.51637 0.17709 0.59339
 20 O20   0.01609 0.64202 0.55411
 21 O21   0.48784 0.09576 0.73960
 22 O22   0.21572 0.02525 0.50429
 23 O23   0.13521 0.56177 0.50933
 24 O24   0.36154 0.66694 0.64019
 25 Cl1   0.41973 0.32523 0.36685
 26 Cl2   0.09541 0.93186 0.85868
 27 Cl3   0.90714 0.84976 0.35047
 28 Cl4   0.53933 0.38240 0.87834
 29 Cl5   0.47466 0.79817 0.20483
 30 Cl6   0.02849 0.35459 0.18685
 31 Rb1   0.40415 0.82557 0.36404
 32 Rb2   0.97716 0.86593 0.18799
 33 Rb3   0.04410 0.43792 0.85981
 34 Rb4   0.92499 0.34914 0.34886
 35 Rb5   0.59118 0.86760 0.87860
 36 Rb6   0.52536 0.28811 0.20293
 37 Er1   0.99155 0.44686 0.04930
 38 Er2   0.57733 0.29077 0.01408
 39 Er3   0.02612 0.94376 0.99875
 40 Er4   0.54239 0.79271 0.06500
```

| Site | Atoms in the cell | Neighbours (within 1.2 times either atom's nearest, as they are or scaled by covalent radii, with no atom but hydrogen between; a cation among anions lists only those) |
| --- | --- | --- |
| O1 | 1 | 1 O at 1.51 Å; 4 Er at 2.41–2.60 Å; 1 Cl at 3.19 Å |
| O2 | 1 | 3 Er at 2.13–2.15 Å; 1 Rb at 2.68 Å; 2 Cl at 3.25–3.32 Å |
| O3 | 1 | 1 O at 1.51 Å; 3 Er at 2.33–2.36 Å; 1 Rb at 2.82 Å; 1 Cl at 3.34 Å |
| O4 | 1 | 1 O at 1.21 Å |
| O5 | 1 | 1 O at 1.21 Å |
| O6 | 1 | 3 Er at 2.14–2.24 Å; 1 Rb at 2.92 Å; 1 Cl at 3.36 Å |
| O7 | 1 | 1 O at 1.21 Å; 1 Rb at 3.25 Å; 2 Cl at 3.60–3.66 Å |
| O8 | 1 | 1 O at 1.21 Å; 1 Rb at 3.12 Å; 1 Cl at 3.64 Å |
| O9 | 1 | 1 O at 1.21 Å |
| O10 | 1 | 1 O at 1.21 Å |
| O11 | 1 | 1 O at 1.21 Å; 1 Rb at 3.22 Å; 1 Cl at 3.47 Å |
| O12 | 1 | 1 O at 1.21 Å |
| O13 | 1 | 1 O at 1.51 Å; 3 Er at 2.33–2.36 Å; 1 Rb at 2.80 Å; 1 Cl at 3.33 Å |
| O14 | 1 | 3 Er at 2.14–2.24 Å; 1 Rb at 2.97 Å; 1 Cl at 3.37 Å |
| O15 | 1 | 1 O at 1.51 Å; 4 Er at 2.42–2.61 Å; 1 Cl at 3.20 Å |
| O16 | 1 | 1 O at 1.21 Å; 2 Rb at 3.16–3.18 Å |
| O17 | 1 | 1 O at 1.21 Å |
| O18 | 1 | 3 Er at 2.12–2.16 Å; 1 Rb at 2.67 Å; 2 Cl at 3.24–3.35 Å |
| O19 | 1 | 1 O at 1.21 Å |
| O20 | 1 | 1 O at 1.21 Å |
| O21 | 1 | 1 O at 1.21 Å; 1 Rb at 3.18 Å |
| O22 | 1 | 1 O at 1.21 Å; 1 Rb at 3.24 Å; 1 Cl at 3.54 Å |
| O23 | 1 | 1 O at 1.21 Å; 1 Cl at 3.55 Å; 1 Rb at 3.69 Å |
| O24 | 1 | 1 O at 1.21 Å |
| Cl1 | 1 | 4 O at 3.47–3.60 Å |
| Cl2 | 1 | 2 O at 3.35–3.36 Å |
| Cl3 | 1 | 2 O at 3.64–3.66 Å |
| Cl4 | 1 | 3 O at 3.19–3.33 Å |
| Cl5 | 1 | 2 O at 3.32–3.37 Å |
| Cl6 | 1 | 3 O at 3.20–3.34 Å |
| Rb1 | 1 | 2 O at 3.12–3.24 Å; 1 O at 3.69 Å |
| Rb2 | 1 | 2 O at 2.82–2.97 Å |
| Rb3 | 1 | 1 O at 2.67 Å; 1 O at 3.18 Å |
| Rb4 | 1 | 2 O at 3.22–3.25 Å |
| Rb5 | 1 | 4 O at 2.80–3.18 Å |
| Rb6 | 1 | 1 O at 2.68 Å |
| Er1 | 1 | 6 O at 2.12–2.52 Å |
| Er2 | 1 | 6 O at 2.13–2.52 Å |
| Er3 | 1 | 7 O at 2.14–2.60 Å |
| Er4 | 1 | 7 O at 2.14–2.61 Å |

The main run is in r²SCAN, on a 4×4×1 mesh of k-points. Its settings, its last cycles and its gradients are:

```
ENCUT = 600
LASPH = True
EDIFF = 8e-06
ISMEAR = 0
SIGMA = 0.03
ISPIN = 2
METAGGA = R2SCAN
LEFG = True
LHYPERFINE = True
NGYROMAG = 1 1 1 1

       N       E                     dE             d eps       ncg     rms          rms(c)
DAV:  28    -0.475685900111E+03    0.50847E-04   -0.47888E-04 13528   0.998E-02    0.437E-01
DAV:  29    -0.475685907492E+03   -0.73814E-05   -0.15479E-04 11784   0.578E-02    0.257E-01
DAV:  30    -0.475685905974E+03    0.15185E-05   -0.48279E-05  8520   0.405E-02
   1 F= -.47568591E+03 E0= -.47568591E+03  d E =-.163968E-10  mag=    16.0001

Electric field gradients (V/A^2)
---------------------------------------------------------------------
 ion       V_xx      V_yy      V_zz      V_xy      V_xz      V_yz
---------------------------------------------------------------------
   1    -117.060   -67.340   184.400   -46.171  -105.807   176.538
   2      13.017    -2.359   -10.657     7.888     3.921    10.098
   3    -103.227   -63.123   166.351   -48.416  -107.395   175.520
   4     -44.329   -26.927    71.256   -34.548   -62.588    81.067
   5     -44.735   -26.737    71.472   -35.018   -62.085    81.182
   6       8.328   -13.380     5.052   -16.836    10.825    -7.177
   7      85.207   -28.924   -56.283   -85.173    47.441   -22.069
   8     -53.858   122.366   -68.508   -66.379    -7.688    13.010
   9     125.916   -59.551   -66.365   -48.702    33.300    -8.043
  10     -36.779    60.205   -23.427   -67.589   -41.129    80.743
  11     -51.642   120.946   -69.303   -65.623    -3.039    16.091
  12     -11.779    81.808   -70.029   -98.187     9.387   -13.528
  13    -104.123   -60.935   165.059   -48.129  -105.430   177.117
  14       7.455   -14.011     6.556   -16.595    10.356    -7.775
  15    -118.857   -64.849   183.707   -46.254  -104.245   179.223
  16     -50.464   -18.188    68.652    34.045   -56.821   -88.187
  17     -50.394   -16.458    66.852    31.886   -57.714   -87.697
  18      12.771    -2.063   -10.707     8.198     2.732     9.340
  19     -37.240    60.067   -22.827   -67.870   -41.202    81.009
  20     -25.249   -23.028    48.277   -46.409   -75.813    75.921
  21     -11.583    82.427   -70.844   -98.281     8.103   -15.156
  22      86.546   -28.767   -57.780   -85.449    45.439   -24.560
  23     -25.658   -23.403    49.062   -47.555   -75.896    75.556
  24     126.225   -59.623   -66.602   -48.670    33.217    -8.221
  25       1.555     1.919    -3.474     9.865     2.031     2.135
  26      -9.260   -17.844    27.104     1.731     5.007     4.497
  27      -4.368     3.821     0.547    10.026     2.630    -2.871
  28     -23.135    -4.756    27.891     3.235     1.081    -5.982
  29     -12.510   -18.460    30.971     0.094     4.408     2.948
  30     -25.635    -7.869    33.504     2.852     0.543    -4.238
  31     -37.292    -2.380    39.672   -25.161    -4.315    -7.369
  32     -17.456    20.086    -2.631    -4.280   -19.228    14.848
  33     -11.342    -1.070    12.412   -29.058    27.675    25.472
  34     -37.139    -5.561    42.700   -23.394     6.692     1.446
  35     -36.477     2.023    34.454    -3.335   -22.118    17.442
  36      11.976    14.210   -26.186   -27.966    35.960    17.577
  37    -109.007    36.012    72.995   -37.725   -47.916   -61.403
  38    -100.301    43.427    56.874   -37.409   -54.267   -54.457
  39     -24.339  -155.655   179.993   -70.600    52.967    71.517
  40     -25.068  -157.754   182.822   -72.263    51.431    72.820
```

For an error bar it is repeated in LAK, on a 4×4×1 mesh of k-points. Its settings, its last cycles and its gradients are:

```
ENCUT = 600
LASPH = True
EDIFF = 8e-06
ISMEAR = 0
SIGMA = 0.03
ISPIN = 2
METAGGA = LAK
LEFG = True
LHYPERFINE = True
NGYROMAG = 1 1 1 1

       N       E                     dE             d eps       ncg     rms          rms(c)
DAV:  27     0.145185138153E+03   -0.53966E-04   -0.18828E-05  7256   0.343E-02    0.657E-03
DAV:  28     0.145185179772E+03    0.41619E-04   -0.85513E-06  6384   0.329E-02    0.440E-03
DAV:  29     0.145185175916E+03   -0.38560E-05   -0.63478E-06  5920   0.273E-02
   1 F= 0.14518518E+03 E0= 0.14518518E+03  d E =-.408657E-14  mag=    16.0000

Electric field gradients (V/A^2)
---------------------------------------------------------------------
 ion       V_xx      V_yy      V_zz      V_xy      V_xz      V_yz
---------------------------------------------------------------------
   1    -117.417   -67.088   184.505   -45.655  -105.272   175.081
   2      13.459    -2.680   -10.779     8.244     3.817    10.236
   3    -103.824   -62.540   166.364   -48.687  -106.607   174.147
   4     -43.832   -26.662    70.494   -33.995   -61.786    79.962
   5     -44.127   -26.295    70.422   -34.526   -61.245    80.207
   6       8.197   -13.288     5.091   -16.576    10.380    -6.850
   7      84.198   -28.587   -55.611   -84.177    46.693   -21.947
   8     -53.349   120.689   -67.340   -65.652    -7.147    12.973
   9     124.476   -58.812   -65.664   -48.081    32.945    -7.782
  10     -36.290    59.612   -23.322   -66.627   -40.631    79.759
  11     -50.962   119.382   -68.420   -64.759    -3.412    15.711
  12     -11.634    80.616   -68.982   -96.927     9.102   -13.562
  13    -104.600   -60.528   165.128   -48.344  -104.624   175.725
  14       7.405   -13.954     6.549   -16.306     9.971    -7.460
  15    -119.134   -64.648   183.782   -45.679  -103.710   177.754
  16     -49.713   -17.799    67.512    33.139   -56.263   -86.977
  17     -50.039   -16.210    66.248    31.787   -56.916   -86.544
  18      13.156    -2.350   -10.806     8.630     2.608     9.479
  19     -36.809    59.222   -22.412   -66.887   -40.627    80.032
  20     -24.888   -22.709    47.597   -45.756   -74.770    74.838
  21     -11.497    81.316   -69.819   -97.125     8.161   -14.820
  22      85.273   -28.272   -57.001   -84.379    45.027   -23.847
  23     -25.352   -23.004    48.356   -47.000   -75.055    74.581
  24     124.734   -58.934   -65.800   -47.904    32.797    -8.310
  25       0.018     1.773    -1.791     9.198     1.887     1.923
  26      -9.342   -16.544    25.886     0.793     5.138     3.881
  27      -5.758     3.903     1.855     9.524     2.445    -2.718
  28     -23.065    -3.762    26.827     2.843    -0.175    -5.162
  29     -11.855   -16.545    28.400    -0.255     4.591     2.473
  30     -24.877    -6.445    31.323     2.692    -0.323    -3.247
  31     -40.609    -2.003    42.612   -25.653    -4.320    -7.556
  32     -19.238    22.056    -2.818    -3.887   -20.406    14.911
  33     -13.244    -0.840    14.085   -30.355    29.335    27.293
  34     -40.717    -5.328    46.044   -23.985     6.759     1.190
  35     -39.552     3.021    36.531    -2.743   -23.567    17.590
  36      11.186    15.758   -26.944   -29.069    37.631    19.327
  37    -118.096    35.938    82.158   -44.774   -49.824   -64.033
  38    -108.961    44.608    64.353   -44.374   -56.673   -56.464
  39     -30.047  -167.016   197.063   -74.933    53.343    81.044
  40     -30.519  -169.101   199.621   -76.787    51.569    82.408
```

In r²SCAN, every nucleus was given a gyromagnetic ratio of 1 MHz/T, so a coupling in MHz, times half of the cell's moment of 16.000 μB, is a field in tesla.

```
Fermi contact (isotropic) hyperfine coupling parameter (MHz)
 -------------------------------------------------------------
  ion      A_pw      A_1PS     A_1AE     A_1c      A_tot
 -------------------------------------------------------------
   1       0.000     0.000    -0.000    -0.000    -0.000
   2       0.000     0.000     0.000    -0.000     0.000
   3       0.000     0.000    -0.000    -0.000    -0.000
   4       1.653     1.654     2.986    -1.648     2.985
   5       1.655     1.655     3.025    -1.647     3.025
   6       0.003     0.003     0.006    -0.003     0.006
   7       1.656     1.656     3.029    -1.648     3.029
   8       1.640     1.640     2.990    -1.632     2.990
   9       1.659     1.659     3.018    -1.652     3.017
  10       1.662     1.663     3.041    -1.655     3.041
  11       1.651     1.651     2.979    -1.646     2.978
  12       1.649     1.649     2.976    -1.643     2.976
  13       0.000     0.000     0.001    -0.000     0.001
  14       0.001     0.001     0.002    -0.002     0.002
  15       0.000     0.000     0.000    -0.000     0.000
  16       1.613     1.614     2.947    -1.605     2.947
  17       1.680     1.680     3.043    -1.675     3.043
  18       0.004     0.004     0.008    -0.003     0.008
  19       1.649     1.649     2.989    -1.642     2.988
  20       1.649     1.650     2.989    -1.643     2.989
  21       1.640     1.640     2.963    -1.634     2.963
  22       1.638     1.638     2.943    -1.633     2.942
  23       1.653     1.653     3.007    -1.646     3.007
  24       1.650     1.651     3.016    -1.643     3.016
  25      -0.002    -0.002     0.002    -0.003     0.002
  26      -0.002    -0.001    -0.001    -0.002    -0.001
  27      -0.002    -0.002     0.020    -0.003     0.020
  28      -0.000    -0.000    -0.009    -0.001    -0.009
  29      -0.000    -0.000     0.001    -0.000     0.001
  30      -0.000    -0.000    -0.000    -0.000    -0.000
  31       0.001     0.001     0.103    -0.000     0.103
  32      -0.000    -0.000    -0.009    -0.000    -0.009
  33      -0.000    -0.000     0.023    -0.001     0.023
  34       0.001     0.000     0.071    -0.000     0.071
  35       0.000     0.000     0.064    -0.001     0.065
  36      -0.000    -0.000    -0.020    -0.000    -0.020
  37      -0.000    -0.000     0.001     0.000     0.001
  38      -0.000    -0.000    -0.008     0.000    -0.008
  39      -0.000    -0.000    -0.011     0.000    -0.011
  40      -0.000    -0.000    -0.000     0.000    -0.000

Dipolar hyperfine coupling parameters (MHz)
 ---------------------------------------------------------------------
  ion      A_xx      A_yy      A_zz      A_xy      A_xz      A_yz
 ---------------------------------------------------------------------
   1      -0.009    -0.009     0.018     0.000     0.000    -0.000
   2      -0.009    -0.009     0.019     0.000     0.000    -0.000
   3      -0.009    -0.009     0.018     0.000     0.000    -0.000
   4       0.667     0.395    -1.062     0.506     0.881    -1.155
   5       0.665     0.392    -1.057     0.494     0.891    -1.160
   6      -0.009    -0.012     0.021     0.000     0.003     0.000
   7      -1.204     0.402     0.802     1.206    -0.647     0.379
   8       0.712    -1.687     0.975     0.941     0.021    -0.217
   9      -1.791     0.879     0.913     0.705    -0.469     0.105
  10       0.560    -0.851     0.291     0.981     0.586    -1.147
  11       0.727    -1.695     0.969     0.952     0.111    -0.195
  12       0.164    -1.149     0.985     1.383    -0.112     0.214
  13      -0.009    -0.010     0.019    -0.000     0.000    -0.000
  14      -0.010    -0.009     0.019     0.001    -0.001    -0.000
  15      -0.009    -0.009     0.019     0.000     0.000    -0.000
  16       0.701     0.263    -0.964    -0.450     0.792     1.215
  17       0.743     0.297    -1.040    -0.523     0.783     1.257
  18      -0.011    -0.011     0.022     0.001    -0.001    -0.003
  19       0.541    -0.840     0.300     0.964     0.584    -1.149
  20       0.373     0.365    -0.738     0.686     1.081    -1.077
  21       0.171    -1.141     0.970     1.373    -0.149     0.184
  22      -1.171     0.383     0.789     1.213    -0.658     0.320
  23       0.374     0.363    -0.737     0.682     1.084    -1.083
  24      -1.780     0.864     0.915     0.693    -0.471     0.123
  25       0.007    -0.024     0.017    -0.007     0.036    -0.005
  26       0.008    -0.004    -0.003     0.010     0.010     0.011
  27      -0.019    -0.017     0.035     0.003     0.004     0.016
  28      -0.004    -0.009     0.013    -0.007     0.008    -0.006
  29      -0.010    -0.010     0.021    -0.000    -0.000     0.001
  30      -0.010    -0.010     0.020    -0.000    -0.000    -0.000
  31      -0.026    -0.027     0.052    -0.005     0.012    -0.010
  32      -0.010    -0.010     0.020     0.000     0.000    -0.001
  33      -0.026    -0.017     0.042    -0.011    -0.005    -0.002
  34      -0.024    -0.021     0.045    -0.007    -0.001     0.003
  35      -0.030    -0.024     0.054    -0.008    -0.001    -0.011
  36      -0.010    -0.010     0.019     0.000    -0.001     0.000
  37      -0.010    -0.009     0.019    -0.000     0.001    -0.000
  38      -0.009    -0.010     0.019    -0.000     0.001     0.000
  39      -0.010    -0.008     0.017     0.001    -0.000    -0.000
  40      -0.009    -0.009     0.019     0.000    -0.000     0.000
```

In LAK, every nucleus was given a gyromagnetic ratio of 1 MHz/T, so a coupling in MHz, times half of the cell's moment of 16.000 μB, is a field in tesla.

```
Fermi contact (isotropic) hyperfine coupling parameter (MHz)
 -------------------------------------------------------------
  ion      A_pw      A_1PS     A_1AE     A_1c      A_tot
 -------------------------------------------------------------
   1       0.000     0.000    -0.000    -0.000    -0.000
   2       0.000     0.000     0.001    -0.000     0.001
   3       0.000     0.000    -0.000    -0.000    -0.000
   4       1.664     1.662     3.360    -1.640     3.361
   5       1.666     1.664     3.408    -1.640     3.410
   6       0.003     0.003     0.007    -0.003     0.007
   7       1.667     1.665     3.412    -1.640     3.414
   8       1.650     1.648     3.368    -1.624     3.370
   9       1.670     1.668     3.406    -1.644     3.408
  10       1.673     1.671     3.428    -1.646     3.430
  11       1.662     1.660     3.351    -1.638     3.353
  12       1.658     1.656     3.344    -1.634     3.346
  13       0.000     0.000     0.001    -0.000     0.001
  14       0.001     0.001     0.003    -0.001     0.003
  15       0.000     0.000     0.000    -0.000     0.000
  16       1.624     1.622     3.316    -1.597     3.319
  17       1.692     1.690     3.427    -1.668     3.429
  18       0.003     0.003     0.009    -0.003     0.009
  19       1.660     1.658     3.370    -1.635     3.372
  20       1.659     1.657     3.360    -1.635     3.362
  21       1.651     1.649     3.336    -1.627     3.338
  22       1.648     1.646     3.310    -1.626     3.312
  23       1.665     1.663     3.397    -1.639     3.399
  24       1.662     1.661     3.404    -1.636     3.405
  25      -0.001    -0.001     0.008    -0.002     0.008
  26      -0.001    -0.001     0.008    -0.002     0.008
  27      -0.002    -0.002     0.036    -0.003     0.036
  28      -0.000    -0.000    -0.008    -0.000    -0.008
  29      -0.000    -0.000     0.002    -0.000     0.002
  30      -0.000    -0.000     0.002    -0.000     0.002
  31       0.001     0.001     0.117    -0.000     0.117
  32       0.000     0.000     0.004     0.000     0.004
  33       0.000     0.000     0.065    -0.001     0.065
  34       0.001     0.000     0.086    -0.000     0.086
  35       0.001     0.000     0.097    -0.001     0.097
  36      -0.000    -0.000    -0.003    -0.000    -0.003
  37      -0.000    -0.000     0.001     0.000     0.001
  38      -0.000    -0.000    -0.010     0.000    -0.010
  39      -0.000    -0.000    -0.015     0.000    -0.015
  40      -0.000    -0.000    -0.001     0.000    -0.001

Dipolar hyperfine coupling parameters (MHz)
 ---------------------------------------------------------------------
  ion      A_xx      A_yy      A_zz      A_xy      A_xz      A_yz
 ---------------------------------------------------------------------
   1      -0.009    -0.009     0.018     0.000     0.000    -0.000
   2      -0.009    -0.009     0.019     0.000     0.000    -0.000
   3      -0.009    -0.009     0.019     0.000     0.000    -0.000
   4       0.664     0.391    -1.055     0.501     0.876    -1.148
   5       0.661     0.389    -1.050     0.492     0.885    -1.154
   6      -0.009    -0.012     0.021    -0.000     0.003     0.000
   7      -1.196     0.399     0.797     1.199    -0.644     0.374
   8       0.709    -1.676     0.968     0.934     0.025    -0.214
   9      -1.779     0.872     0.907     0.699    -0.466     0.105
  10       0.556    -0.846     0.290     0.974     0.581    -1.140
  11       0.722    -1.684     0.962     0.945     0.107    -0.195
  12       0.164    -1.139     0.976     1.374    -0.113     0.212
  13      -0.009    -0.010     0.019    -0.000     0.000    -0.000
  14      -0.010    -0.009     0.019     0.000    -0.001    -0.000
  15      -0.009    -0.009     0.019     0.000     0.000    -0.000
  16       0.698     0.261    -0.959    -0.449     0.787     1.207
  17       0.739     0.294    -1.033    -0.517     0.779     1.248
  18      -0.011    -0.011     0.021     0.001    -0.001    -0.003
  19       0.538    -0.835     0.297     0.958     0.581    -1.143
  20       0.371     0.362    -0.733     0.681     1.074    -1.070
  21       0.170    -1.133     0.963     1.365    -0.146     0.184
  22      -1.164     0.381     0.783     1.205    -0.654     0.320
  23       0.372     0.360    -0.733     0.677     1.077    -1.076
  24      -1.770     0.861     0.909     0.689    -0.468     0.122
  25       0.008    -0.023     0.015    -0.008     0.036    -0.008
  26       0.007    -0.003    -0.004     0.008     0.010     0.010
  27      -0.018    -0.017     0.035     0.002     0.004     0.016
  28      -0.004    -0.008     0.012    -0.008     0.008    -0.007
  29      -0.010    -0.010     0.020    -0.000    -0.000     0.001
  30      -0.010    -0.010     0.020    -0.000    -0.000    -0.000
  31      -0.030    -0.031     0.061    -0.004     0.015    -0.012
  32      -0.010    -0.010     0.020     0.000     0.000    -0.001
  33      -0.030    -0.018     0.048    -0.013    -0.007    -0.001
  34      -0.028    -0.023     0.051    -0.009    -0.000     0.004
  35      -0.034    -0.028     0.062    -0.010    -0.001    -0.014
  36      -0.009    -0.009     0.019    -0.000    -0.001     0.000
  37      -0.010    -0.009     0.019    -0.000     0.001    -0.001
  38      -0.009    -0.010     0.019    -0.000     0.001     0.000
  39      -0.009    -0.008     0.017     0.000    -0.000    -0.000
  40      -0.009    -0.009     0.019     0.000    -0.000     0.000
```

At Rb6, atom 36 of the table, the tensor's principal values are 15.58, 44.34 and -59.92 V/Å². As 1 V/Å² is 10²⁰ V/m², Vzz = -5.992×10²¹ V/m², and η = |1.558 − (4.434)|/5.992 = 0.48. Its coupling is C_Q = eQVzz/h = 0.02418 × (133.5) × (-5.992) = -19.343 MHz.

| Site | Atoms | Vzz (10²¹ V/m²) | η |
| --- | --- | --- | --- |
| O1 | 1 | +30.668 ± 0.135 | 0.06 ± <0.01 |
| O2 | 1 | +1.848 ± 0.051 | 0.89 ± 0.01 |
| O3 | 1 | +29.591 ± 0.128 | 0.09 ± 0.01 |
| O4 | 1 | +14.406 ± 0.186 | 0.01 ± <0.01 |
| O5 | 1 | +14.414 ± 0.190 | 0.01 ± <0.01 |
| O6 | 1 | +2.565 ± 0.070 | 0.76 ± 0.03 |
| O7 | 1 | +14.428 ± 0.175 | 0.05 ± <0.01 |
| O8 | 1 | +14.559 ± 0.191 | 0.06 ± <0.01 |
| O9 | 1 | +14.352 ± 0.167 | 0.00 ± <0.01 |
| O10 | 1 | +14.395 ± 0.179 | 0.01 ± <0.01 |
| O11 | 1 | +14.430 ± 0.188 | 0.04 ± 0.01 |
| O12 | 1 | +14.504 ± 0.195 | 0.02 ± <0.01 |
| O13 | 1 | +29.559 ± 0.130 | 0.09 ± 0.01 |
| O14 | 1 | +2.529 ± 0.065 | 0.83 ± 0.03 |
| O15 | 1 | +30.788 ± 0.141 | 0.06 ± <0.01 |
| O16 | 1 | +14.587 ± 0.212 | 0.01 ± 0.01 |
| O17 | 1 | +14.452 ± 0.166 | 0.05 ± <0.01 |
| O18 | 1 | +1.791 ± 0.054 | 0.88 ± 0.02 |
| O19 | 1 | +14.433 ± 0.192 | 0.00 ± <0.01 |
| O20 | 1 | +14.335 ± 0.201 | 0.02 ± <0.01 |
| O21 | 1 | +14.572 ± 0.184 | 0.02 ± <0.01 |
| O22 | 1 | +14.512 ± 0.195 | 0.02 ± <0.01 |
| O23 | 1 | +14.393 ± 0.176 | 0.01 ± <0.01 |
| O24 | 1 | +14.377 ± 0.178 | 0.00 ± <0.01 |
| Cl1 | 1 | +1.216 ± 0.144 | 0.34 ± 0.22 |
| Cl2 | 1 | +2.826 ± 0.128 | 0.31 ± 0.05 |
| Cl3 | 1 | -1.223 ± 0.024 | 0.74 ± 0.15 |
| Cl4 | 1 | +2.896 ± 0.127 | 0.64 ± 0.05 |
| Cl5 | 1 | +3.159 ± 0.254 | 0.18 ± 0.03 |
| Cl6 | 1 | +3.393 ± 0.233 | 0.54 ± 0.06 |
| Rb1 | 1 | -5.104 ± 0.292 | 0.60 ± 0.02 |
| Rb2 | 1 | -3.117 ± 0.237 | 0.99 ± 0.06 |
| Rb3 | 1 | -5.628 ± 0.343 | 0.18 ± 0.03 |
| Rb4 | 1 | -5.004 ± 0.322 | 0.73 ± 0.02 |
| Rb5 | 1 | +4.765 ± 0.226 | 0.80 ± 0.06 |
| Rb6 | 1 | -5.992 ± 0.323 | 0.48 ± 0.04 |

| Site | Nucleus | C_Q (MHz) | Lines with no applied or hyperfine field (MHz) |
| --- | --- | --- | --- |
| O1 | ¹⁷O | -18.98 ± 0.08 | 2.86, 5.69 |
| O2 | ¹⁷O | -1.14 ± 0.03 | 0.28, 0.31 |
| O3 | ¹⁷O | -18.32 ± 0.08 | 2.77, 5.49 |
| O4 | ¹⁷O | -8.92 ± 0.11 | 1.34, 2.68 |
| O5 | ¹⁷O | -8.92 ± 0.12 | 1.34, 2.68 |
| O6 | ¹⁷O | -1.59 ± 0.04 | 0.36, 0.44 |
| O7 | ¹⁷O | -8.93 ± 0.11 | 1.34, 2.68 |
| O8 | ¹⁷O | -9.01 ± 0.12 | 1.36, 2.70 |
| O9 | ¹⁷O | -8.88 ± 0.10 | 1.33, 2.67 |
| O10 | ¹⁷O | -8.91 ± 0.11 | 1.34, 2.67 |
| O11 | ¹⁷O | -8.93 ± 0.12 | 1.34, 2.68 |
| O12 | ¹⁷O | -8.98 ± 0.12 | 1.35, 2.69 |
| O13 | ¹⁷O | -18.30 ± 0.08 | 2.77, 5.48 |
| O14 | ¹⁷O | -1.57 ± 0.04 | 0.37, 0.43 |
| O15 | ¹⁷O | -19.06 ± 0.09 | 2.87, 5.71 |
| O16 | ¹⁷O | -9.03 ± 0.13 | 1.35, 2.71 |
| O17 | ¹⁷O | -8.95 ± 0.10 | 1.35, 2.68 |
| O18 | ¹⁷O | -1.11 ± 0.03 | 0.27, 0.30 |
| O19 | ¹⁷O | -8.93 ± 0.12 | 1.34, 2.68 |
| O20 | ¹⁷O | -8.87 ± 0.12 | 1.33, 2.66 |
| O21 | ¹⁷O | -9.02 ± 0.11 | 1.35, 2.71 |
| O22 | ¹⁷O | -8.98 ± 0.12 | 1.35, 2.69 |
| O23 | ¹⁷O | -8.91 ± 0.11 | 1.34, 2.67 |
| O24 | ¹⁷O | -8.90 ± 0.11 | 1.33, 2.67 |
| Cl1 | ³⁵Cl | -2.40 ± 0.29 | 1.22 |
| Cl2 | ³⁵Cl | -5.58 ± 0.25 | 2.83 |
| Cl3 | ³⁵Cl | +2.42 ± 0.05 | 1.31 |
| Cl4 | ³⁵Cl | -5.72 ± 0.25 | 3.05 |
| Cl5 | ³⁵Cl | -6.24 ± 0.50 | 3.14 |
| Cl6 | ³⁵Cl | -6.70 ± 0.46 | 3.51 |
| Rb1 | ⁸⁷Rb | -16.48 ± 0.94 | 8.72 |
| Rb2 | ⁸⁷Rb | -10.06 ± 0.77 | 5.79 |
| Rb3 | ⁸⁷Rb | -18.17 ± 1.11 | 9.13 |
| Rb4 | ⁸⁷Rb | -16.15 ± 1.04 | 8.76 |
| Rb5 | ⁸⁷Rb | +15.38 ± 0.73 | 8.47 |
| Rb6 | ⁸⁷Rb | -19.34 ± 1.04 | 10.04 |

A contact field is the valence coupling A_tot and the core's A_1c together. The table's values are r²SCAN's, but for its last column. At O17 the field is (3.043 + (-1.675)) × 8.000 = 10.94 T. A negative field opposes the cell's net magnetic moment. Moments are those inside a sphere round each atom.

| Site | Moment (μB) | Valence part (T) | Core part (T) | Contact field (T) | Largest dipolar part (T) | Contact field in LAK (T) |
| --- | --- | --- | --- | --- | --- | --- |
| O1 | +0.000 | +0.00 | +0.00 | +0.00 ± <0.01 | +0.14 | +0.00 |
| O2 | +0.000 | +0.00 | +0.00 | +0.00 ± 0.01 | +0.15 | +0.01 |
| O3 | +0.000 | +0.00 | +0.00 | +0.00 ± <0.01 | +0.14 | +0.00 |
| O4 | +0.582 | +23.88 | -13.18 | +10.70 ± 3.07 | -16.60 | +13.77 |
| O5 | +0.582 | +24.20 | -13.18 | +11.02 ± 3.14 | -16.63 | +14.16 |
| O6 | +0.001 | +0.05 | -0.02 | +0.02 ± 0.01 | +0.17 | +0.03 |
| O7 | +0.583 | +24.23 | -13.18 | +11.05 ± 3.14 | -16.38 | +14.19 |
| O8 | +0.577 | +23.92 | -13.06 | +10.86 ± 3.10 | -16.22 | +13.97 |
| O9 | +0.584 | +24.14 | -13.22 | +10.92 ± 3.19 | -16.35 | +14.11 |
| O10 | +0.585 | +24.33 | -13.24 | +11.09 ± 3.18 | -16.48 | +14.27 |
| O11 | +0.581 | +23.82 | -13.17 | +10.66 ± 3.06 | -16.32 | +13.72 |
| O12 | +0.580 | +23.81 | -13.14 | +10.66 ± 3.03 | -16.34 | +13.70 |
| O13 | +0.000 | +0.01 | +0.00 | +0.01 ± <0.01 | +0.15 | +0.01 |
| O14 | +0.001 | +0.02 | -0.02 | +0.00 ± 0.02 | +0.15 | +0.02 |
| O15 | +0.000 | +0.00 | +0.00 | +0.00 ± <0.01 | +0.15 | +0.00 |
| O16 | +0.567 | +23.58 | -12.84 | +10.74 ± 3.04 | -16.13 | +13.78 |
| O17 | +0.592 | +24.34 | -13.40 | +10.94 ± 3.14 | -16.85 | +14.09 |
| O18 | +0.001 | +0.06 | -0.02 | +0.04 ± 0.01 | +0.18 | +0.05 |
| O19 | +0.580 | +23.90 | -13.14 | +10.77 ± 3.13 | -16.35 | +13.90 |
| O20 | +0.581 | +23.91 | -13.14 | +10.77 ± 3.05 | -16.54 | +13.82 |
| O21 | +0.577 | +23.70 | -13.07 | +10.63 ± 3.06 | -16.20 | +13.69 |
| O22 | +0.576 | +23.54 | -13.06 | +10.47 ± 3.02 | -16.20 | +13.49 |
| O23 | +0.582 | +24.06 | -13.17 | +10.89 ± 3.19 | -16.58 | +14.08 |
| O24 | +0.581 | +24.13 | -13.14 | +10.98 ± 3.17 | -16.25 | +14.15 |
| Cl1 | +0.007 | +0.02 | -0.02 | -0.01 ± 0.06 | +0.39 | +0.05 |
| Cl2 | +0.006 | -0.01 | -0.02 | -0.02 ± 0.07 | +0.18 | +0.05 |
| Cl3 | +0.008 | +0.16 | -0.02 | +0.14 ± 0.13 | +0.32 | +0.26 |
| Cl4 | +0.001 | -0.07 | -0.01 | -0.08 ± 0.02 | +0.15 | -0.06 |
| Cl5 | +0.000 | +0.01 | +0.00 | +0.01 ± 0.01 | +0.17 | +0.02 |
| Cl6 | +0.000 | +0.00 | +0.00 | +0.00 ± 0.02 | +0.16 | +0.02 |
| Rb1 | +0.002 | +0.82 | +0.00 | +0.82 ± 0.11 | +0.44 | +0.94 |
| Rb2 | +0.000 | -0.07 | +0.00 | -0.07 ± 0.10 | +0.16 | +0.03 |
| Rb3 | +0.002 | +0.18 | -0.01 | +0.18 ± 0.34 | +0.34 | +0.51 |
| Rb4 | +0.002 | +0.57 | +0.00 | +0.57 ± 0.12 | +0.36 | +0.69 |
| Rb5 | +0.002 | +0.52 | -0.01 | +0.51 ± 0.26 | +0.44 | +0.77 |
| Rb6 | +0.000 | -0.16 | +0.00 | -0.16 ± 0.14 | +0.15 | -0.02 |

### O2, a competing phase

Within 0.02 Å its space group is Pna21, and its cell of 8 atoms has these vectors in Å, which fix x, y and z: a₁ = (-3.2694, 0.0000, 0.0031); a₂ = (-0.0024, 0.0000, -3.9400); a₃ = (0.0000, -10.2907, 0.0000). Each atom's number in VASP's tables for this cell (a supercell has its own), its site and its fractional coordinates are:

```
  1 O1    0.50385 0.51022 0.83629
  2 O1    0.50349 0.51182 0.33664
  3 O2    0.99639 0.23983 0.58485
  4 O2    0.99726 0.78320 0.08478
  5 O2    0.49639 0.73983 0.41515
  6 O2    0.49726 0.28320 0.91522
  7 O1    0.00385 0.01022 0.16371
  8 O1    0.00349 0.01182 0.66336
```

| Site | Atoms in the cell | Neighbours (within 1.2 times either atom's nearest, as they are or scaled by covalent radii, with no atom but hydrogen between; a cation among anions lists only those) |
| --- | --- | --- |
| O1 | 4 | 1 O at 1.21 Å |
| O2 | 4 | 1 O at 1.21 Å |

The main run is in r²SCAN, on a 7×6×3 mesh of k-points. Its settings, its last cycles and its gradients are:

```
ENCUT = 600
LASPH = True
EDIFF = 1.6e-06
ISMEAR = 0
SIGMA = 0.03
ISPIN = 2
METAGGA = R2SCAN
LEFG = True
LHYPERFINE = True
NGYROMAG = 1

       N       E                     dE             d eps       ncg     rms          rms(c)
DAV:  15    -0.483064538907E+02   -0.72242E-05   -0.24414E-05  8424   0.452E-02    0.673E-03
DAV:  16    -0.483064558440E+02   -0.19533E-05   -0.22993E-06  6004   0.158E-02    0.418E-03
DAV:  17    -0.483064552975E+02    0.54642E-06   -0.22427E-06  5200   0.153E-02
   1 F= -.48306455E+02 E0= -.48306455E+02  d E =-.803292E-18  mag=     8.0000

Electric field gradients (V/A^2)
---------------------------------------------------------------------
 ion       V_xx      V_yy      V_zz      V_xy      V_xz      V_yz
---------------------------------------------------------------------
   1     -71.687    25.742    45.945    -2.642     2.927  -107.476
   2     -71.687    24.723    46.964    -2.701    -3.022   107.389
   3     -71.238    24.308    46.930     2.681    -3.023  -107.739
   4     -71.233    25.336    45.896     2.623     2.932   107.832
   5     -71.238    24.308    46.930    -2.681    -3.023   107.739
   6     -71.233    25.336    45.896    -2.623     2.932  -107.832
   7     -71.687    25.742    45.945     2.642     2.927   107.476
   8     -71.687    24.723    46.964     2.701    -3.022  -107.389
```

For an error bar it is repeated in LAK, on a 7×6×3 mesh of k-points. Its settings, its last cycles and its gradients are:

```
ENCUT = 600
LASPH = True
EDIFF = 1.6e-06
ISMEAR = 0
SIGMA = 0.03
ISPIN = 2
METAGGA = LAK
LEFG = True
LHYPERFINE = True
NGYROMAG = 1

       N       E                     dE             d eps       ncg     rms          rms(c)
DAV:  18    -0.385716609438E+02   -0.18361E-05   -0.61958E-07  5152   0.122E-02    0.171E-03
DAV:  19    -0.385716633052E+02   -0.23614E-05   -0.48676E-07  4976   0.785E-03    0.559E-04
DAV:  20    -0.385716637985E+02   -0.49325E-06   -0.15650E-07  4252   0.554E-03
   1 F= -.38571664E+02 E0= -.38571664E+02  d E =-.382375E-16  mag=     8.0000

Electric field gradients (V/A^2)
---------------------------------------------------------------------
 ion       V_xx      V_yy      V_zz      V_xy      V_xz      V_yz
---------------------------------------------------------------------
   1     -70.829    25.483    45.346    -2.619     2.899  -106.002
   2     -70.827    24.493    46.335    -2.678    -2.997   105.922
   3     -70.275    24.013    46.262     2.664    -2.998  -106.471
   4     -70.235    25.030    45.204     2.600     2.903   106.566
   5     -70.275    24.013    46.262    -2.664    -2.998   106.471
   6     -70.235    25.030    45.204    -2.600     2.903  -106.566
   7     -70.829    25.483    45.346     2.619     2.899   106.002
   8     -70.827    24.493    46.335     2.678    -2.997  -105.922
```

In r²SCAN, every nucleus was given a gyromagnetic ratio of 1 MHz/T, so a coupling in MHz, times half of the cell's moment of 8.000 μB, is a field in tesla.

```
Fermi contact (isotropic) hyperfine coupling parameter (MHz)
 -------------------------------------------------------------
  ion      A_pw      A_1PS     A_1AE     A_1c      A_tot
 -------------------------------------------------------------
   1       3.305     3.305     6.015    -3.291     6.015
   2       3.305     3.305     6.016    -3.291     6.016
   3       3.310     3.310     6.016    -3.296     6.015
   4       3.310     3.310     6.016    -3.296     6.015
   5       3.310     3.310     6.016    -3.296     6.015
   6       3.310     3.310     6.016    -3.296     6.015
   7       3.305     3.305     6.015    -3.291     6.015
   8       3.305     3.305     6.016    -3.291     6.016

Dipolar hyperfine coupling parameters (MHz)
 ---------------------------------------------------------------------
  ion      A_xx      A_yy      A_zz      A_xy      A_xz      A_yz
 ---------------------------------------------------------------------
   1       2.052    -0.744    -1.308     0.076    -0.084     3.079
   2       2.052    -0.714    -1.337     0.077     0.087    -3.076
   3       2.047    -0.701    -1.346    -0.077     0.087     3.074
   4       2.047    -0.730    -1.317    -0.075    -0.084    -3.077
   5       2.047    -0.701    -1.346     0.077     0.087    -3.074
   6       2.047    -0.730    -1.317     0.075    -0.084     3.077
   7       2.052    -0.744    -1.308    -0.076    -0.084    -3.079
   8       2.052    -0.714    -1.337    -0.077     0.087     3.076
```

In LAK, every nucleus was given a gyromagnetic ratio of 1 MHz/T, so a coupling in MHz, times half of the cell's moment of 8.000 μB, is a field in tesla.

```
Fermi contact (isotropic) hyperfine coupling parameter (MHz)
 -------------------------------------------------------------
  ion      A_pw      A_1PS     A_1AE     A_1c      A_tot
 -------------------------------------------------------------
   1       3.324     3.320     6.760    -3.273     6.764
   2       3.324     3.320     6.762    -3.273     6.766
   3       3.331     3.327     6.773    -3.280     6.777
   4       3.331     3.328     6.773    -3.280     6.777
   5       3.331     3.327     6.773    -3.280     6.777
   6       3.331     3.328     6.773    -3.280     6.777
   7       3.324     3.320     6.760    -3.273     6.764
   8       3.324     3.320     6.762    -3.273     6.766

Dipolar hyperfine coupling parameters (MHz)
 ---------------------------------------------------------------------
  ion      A_xx      A_yy      A_zz      A_xy      A_xz      A_yz
 ---------------------------------------------------------------------
   1       2.036    -0.738    -1.297     0.075    -0.083     3.059
   2       2.036    -0.709    -1.326     0.077     0.086    -3.056
   3       2.032    -0.696    -1.336    -0.076     0.086     3.054
   4       2.032    -0.726    -1.306    -0.075    -0.083    -3.058
   5       2.032    -0.696    -1.336     0.076     0.086    -3.054
   6       2.032    -0.726    -1.306     0.075    -0.083     3.058
   7       2.036    -0.738    -1.297    -0.075    -0.083    -3.059
   8       2.036    -0.709    -1.326    -0.077     0.086     3.056
```

At O2, atom 3 of the table, the tensor's principal values are -71.31, -72.71 and 144.02 V/Å². As 1 V/Å² is 10²⁰ V/m², Vzz = 14.402×10²¹ V/m², and η = |-7.131 − (-7.271)|/14.402 = 0.01. Its coupling is C_Q = eQVzz/h = 0.02418 × (-25.6) × (14.402) = -8.915 MHz.

| Site | Atoms | Vzz (10²¹ V/m²) | η |
| --- | --- | --- | --- |
| O1 | 4 | +14.387 ± 0.191 | 0.00 ± <0.01 |
| O2 | 4 | +14.402 ± 0.177 | 0.01 ± <0.01 |

| Site | Nucleus | C_Q (MHz) | Lines with no applied or hyperfine field (MHz) |
| --- | --- | --- | --- |
| O1 | ¹⁷O | -8.91 ± 0.12 | 1.34, 2.67 |
| O2 | ¹⁷O | -8.91 ± 0.11 | 1.34, 2.67 |

A contact field is the valence coupling A_tot and the core's A_1c together. The table's values are r²SCAN's, but for its last column. At O2 the field is (6.015 + (-3.296)) × 4.000 = 10.88 T. A negative field opposes the cell's net magnetic moment. Moments are those inside a sphere round each atom.

| Site | Moment (μB) | Valence part (T) | Core part (T) | Contact field (T) | Largest dipolar part (T) | Contact field in LAK (T) |
| --- | --- | --- | --- | --- | --- | --- |
| O1 | +0.583 | +24.06 | -13.16 | +10.90 ± 3.07 | -16.48 | +13.97 |
| O2 | +0.584 | +24.06 | -13.18 | +10.88 ± 3.11 | -16.47 | +13.99 |

### RbCl, a competing phase

Within 0.02 Å its space group is Fm-3m, and its cell of 2 atoms has these vectors in Å, which fix x, y and z: a₁ = (0.0000, 3.2767, 3.2767); a₂ = (3.2767, 0.0000, 3.2767); a₃ = (3.2767, 3.2767, 0.0000). Each atom's number in VASP's tables for this cell (a supercell has its own), its site and its fractional coordinates are:

```
  1 Cl1   0.50000 0.50000 0.50000
  2 Rb1   0.00000 0.00000 0.00000
```

| Site | Atoms in the cell | Neighbours (within 1.2 times either atom's nearest, as they are or scaled by covalent radii, with no atom but hydrogen between; a cation among anions lists only those) |
| --- | --- | --- |
| Cl1 | 1 | 6 Rb at 3.28 Å |
| Rb1 | 1 | 6 Cl at 3.28 Å; 12 Rb at 4.63 Å |

The main run is in r²SCAN, on a 6×6×6 mesh of k-points. Its settings, its last cycles and its gradients are:

```
ENCUT = 600
LASPH = True
EDIFF = 4e-07
ISMEAR = 0
SIGMA = 0.03
METAGGA = R2SCAN
LEFG = True

       N       E                     dE             d eps       ncg     rms          rms(c)
DAV:   7    -0.266349334192E+02   -0.13722E-05   -0.11717E-06   720   0.706E-03    0.842E-03
DAV:   8    -0.266349345084E+02   -0.10892E-05   -0.91778E-07   720   0.714E-03    0.201E-02
DAV:   9    -0.266349343615E+02    0.14692E-06   -0.50098E-08   480   0.142E-03
   1 F= -.26634934E+02 E0= -.26634934E+02  d E =-.400202E-19

Electric field gradients (V/A^2)
---------------------------------------------------------------------
 ion       V_xx      V_yy      V_zz      V_xy      V_xz      V_yz
---------------------------------------------------------------------
   1      -0.000    -0.000     0.000     0.001     0.001     0.001
   2       0.000     0.000    -0.000    -0.001    -0.001    -0.001
```

For an error bar it is repeated in LAK, on a 6×6×6 mesh of k-points. Its settings, its last cycles and its gradients are:

```
ENCUT = 600
LASPH = True
EDIFF = 4e-07
ISMEAR = 0
SIGMA = 0.03
METAGGA = LAK
LEFG = True

       N       E                     dE             d eps       ncg     rms          rms(c)
DAV:  11     0.136022220010E+02    0.22430E-05   -0.11577E-05   800   0.195E-02    0.321E-03
DAV:  12     0.136022214893E+02   -0.51175E-06   -0.86890E-08   496   0.203E-03    0.516E-03
DAV:  13     0.136022213028E+02   -0.18647E-06   -0.67908E-08   400   0.186E-03
   1 F= 0.13602221E+02 E0= 0.13602221E+02  d E =-.302978E-13

Electric field gradients (V/A^2)
---------------------------------------------------------------------
 ion       V_xx      V_yy      V_zz      V_xy      V_xz      V_yz
---------------------------------------------------------------------
   1      -0.000    -0.000     0.000     0.001     0.001     0.001
   2       0.000     0.000    -0.000    -0.000    -0.000    -0.000
```

Every gradient is under 0.005×10²¹ V/m², which is the numerical noise.

| Site | Atoms | Vzz (10²¹ V/m²) | η |
| --- | --- | --- | --- |
| Cl1 | 1 | +0.000 ± <0.001 | none |
| Rb1 | 1 | +0.000 ± <0.001 | none |

### Pictures

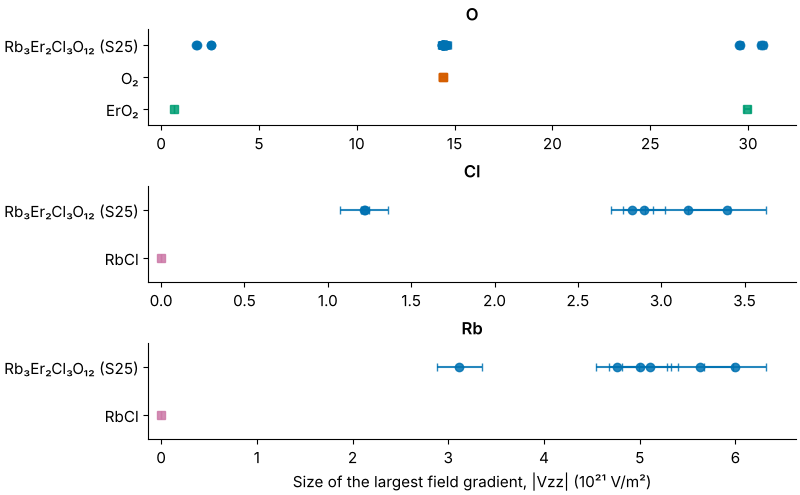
The size of the largest principal field gradient, |Vzz|, at each site of Rb3Er2Cl3O12 (S25), as circles, and of its competing phases, as squares, in VASP's r²SCAN. A bar is the change to LAK. Each element has its own scale.

### Wall times

Each is the whole time from the start to the converged result. Like runs can differ several times over from one machine to another.

```
VASP, r²SCAN, field gradients and hyperfine couplings with parallel spins, Rb3Er2Cl3O12 (S25), 40 atoms, 600 eV, 4×4×1 k-points: 31.4 min on 16 virtual CPU cores (Intel(R) Xeon(R) Processor)
VASP, LAK, field gradients and hyperfine couplings with parallel spins, Rb3Er2Cl3O12 (S25), 40 atoms, 600 eV, 4×4×1 k-points: 44.8 min on 16 virtual CPU cores (Intel(R) Xeon(R) Processor)
VASP, r²SCAN, field gradients and hyperfine couplings with parallel spins, O2, 8 atoms, 600 eV, 7×6×3 k-points: 2.0 min on 16 virtual CPU cores (AMD EPYC)
VASP, LAK, field gradients and hyperfine couplings with parallel spins, O2, 8 atoms, 600 eV, 7×6×3 k-points: 3.4 min on 16 virtual CPU cores (AMD EPYC)
VASP, r²SCAN, field gradients, RbCl, 2 atoms, 600 eV, 6×6×6 k-points: 0.95 min on 16 virtual CPU cores (AMD EPYC)
VASP, LAK, field gradients, RbCl, 2 atoms, 600 eV, 6×6×6 k-points: 0.40 min on 16 virtual CPU cores (AMD EPYC)
```

Further known sources of error: the PAW files or their frozen cores.

## Core-level photoemission of Rb3Er2Cl3O12, polymorph S25

A core electron's binding energy is the cost of taking it out, and has two parts. The first is the depth of its level in the ground state, which follows the electrostatic potential at the atom. The second is the energy that the other electrons gain as they screen the hole. The second's change between crystals can outweigh the first's, so both are calculated. What the hole adds to the depth is E(hole) − E(ground) + the level in that supercell + the images' correction, or in a metal less the Fermi level in place of that correction. Softer PAW files move the zero of all levels, so a supercell's level differs from that in the crystal's own cell.

The depths come from the crystal's own cell, in r²SCAN at a cutoff of 500 eV, on the structure that r²SCAN+rVV10 relaxed. They are repeated in LAK, a meta-GGA of another design, for an error bar. A level includes exchange and correlation, and feels the potential over its own shell, so its shifts differ from shell to shell, and from those of the electrostatic potential at the core. The holes are made one at a time in supercells, in the same functional at 450 eV with the atoms held, and with softer PAW files for the atoms that only screen. They are made on sites that are picked to differ in depth and in neighbours, and each other site takes the screening of the one that is most like it in both.

Every energy with a hole holds a constant of that atom's PAW file, so the sums below aren't binding energies, and only their differences between crystals or sites have meaning. Each crystal's energies are counted from its own valence top, or from its Fermi level if it has no gap. A spectrometer counts from the Fermi level, whose place in a gap depends on the sample, so a measurement would shift all of one insulator's lines together, and their spacings are the safer test. Spin–orbit partners, multiplets and satellites aren't calculated.

Polymorph S25 has the space group P1 and 40 atoms in its cell. The 4f shell of Er is frozen in the core, without spin.

Spins in S25 are parallel (ferromagnetic), as relaxed, which need not be the lowest order; in O2 are parallel (ferromagnetic), as relaxed, which need not be the lowest order. No phase here has a Hubbard U.

They made up the lowest mixture of competing phases at 0 K in the learned potential of the structure search. DFT may favour another mixture, so a sample that split could hold other phases, with other spectra.

### Rb3Er2Cl3O12, polymorph S25

Within 0.02 Å its space group is P1, and its cell of 40 atoms has these vectors in Å, which fix x, y and z: a₁ = (6.3499, 0.0117, -0.0235); a₂ = (1.0257, 6.5234, 0.0217); a₃ = (2.4290, 1.0627, 20.1036). Each atom's number in VASP's tables for this cell (a supercell has its own), its site and its fractional coordinates are:

(This output is printed above, under “Field gradients and hyperfine fields at the nuclei of Rb3Er2Cl3O12, polymorph S25”.)

(This table is printed above, under “Field gradients and hyperfine fields at the nuclei of Rb3Er2Cl3O12, polymorph S25”.)

The ground state in r²SCAN, on a 4×4×1 mesh, where the highest filled level is at 0.5045 and the lowest empty one at 0.7782 eV. Its core levels, by atom, are:

```
       N       E                     dE             d eps       ncg     rms          rms(c)
DAV:  31    -0.475630503384E+03   -0.66758E-06   -0.46111E-05  8280   0.320E-02
   1 F= -.47563050E+03 E0= -.47563050E+03  d E =-.411154E-11  mag=    16.0007

the core state eigenenergies are
   1-  1s   -518.6497
   2-  1s   -515.5836
   3-  1s   -518.5658
   4-  1s   -522.5660
   5-  1s   -522.5665
   6-  1s   -515.5172
   7-  1s   -522.6262
   8-  1s   -522.6580
   9-  1s   -522.5635
  10-  1s   -522.4801
  11-  1s   -522.6743
  12-  1s   -522.6012
  13-  1s   -518.5704
  14-  1s   -515.4947
  15-  1s   -518.6435
  16-  1s   -522.7251
  17-  1s   -522.7498
  18-  1s   -515.6066
  19-  1s   -522.4670
  20-  1s   -522.4835
  21-  1s   -522.5915
  22-  1s   -522.6194
  23-  1s   -522.4907
  24-  1s   -522.5673
  25-  1s  -2775.7654  2s   -253.7930  2p   -192.6829
  26-  1s  -2776.0057  2s   -254.0489  2p   -192.9374
  27-  1s  -2775.8292  2s   -253.8566  2p   -192.7465
  28-  1s  -2776.0337  2s   -254.0827  2p   -192.9707
  29-  1s  -2776.1344  2s   -254.1877  2p   -193.0753
  30-  1s  -2776.1988  2s   -254.2520  2p   -193.1396
  31-  1s -15107.7088  2s  -2029.7812  2p  -1803.4698  3s   -303.6554  3p   -229.7905
       3d   -107.2114
  32-  1s -15107.3321  2s  -2029.4084  2p  -1803.0964  3s   -303.2909  3p   -229.4261
       3d   -106.8471
  33-  1s -15107.2954  2s  -2029.3689  2p  -1803.0572  3s   -303.2481  3p   -229.3832
       3d   -106.8040
  34-  1s -15107.7812  2s  -2029.8534  2p  -1803.5420  3s   -303.7267  3p   -229.8617
       3d   -107.2826
  35-  1s -15107.5607  2s  -2029.6352  2p  -1803.3234  3s   -303.5146  3p   -229.6498
       3d   -107.0707
  36-  1s -15107.0752  2s  -2029.1518  2p  -1802.8397  3s   -303.0361  3p   -229.1713
       3d   -106.5923
  37-  1s -57527.2442  2s  -9699.9448  2p  -8586.7737  3s  -2189.3596  3p  -1849.4886
       3d  -1425.1015  4s   -440.6589  4p   -327.9613  4d   -176.4817  4f     -9.5645
       5s    -51.9852
  38-  1s -57527.2285  2s  -9699.9294  2p  -8586.7583  3s  -2189.3439  3p  -1849.4729
       3d  -1425.0858  4s   -440.6427  4p   -327.9451  4d   -176.4655  4f     -9.5478
       5s    -51.9676
  39-  1s -57527.0201  2s  -9699.7218  2p  -8586.5507  3s  -2189.1357  3p  -1849.2648
       3d  -1424.8779  4s   -440.4332  4p   -327.7354  4d   -176.2557  4f     -9.3370
       5s    -51.7552
  40-  1s -57527.0163  2s  -9699.7182  2p  -8586.5471  3s  -2189.1327  3p  -1849.2618
       3d  -1424.8747  4s   -440.4312  4p   -327.7336  4d   -176.2540  4f     -9.3362
       5s    -51.7561
```

The ground state in LAK, on a 4×4×1 mesh, where the highest filled level is at 0.5428 and the lowest empty one at 0.8735 eV. Its core levels, by atom, are:

```
       N       E                     dE             d eps       ncg     rms          rms(c)
DAV:  29     0.145121105430E+03    0.72180E-05   -0.10793E-05  6240   0.272E-02
   1 F= 0.14512111E+03 E0= 0.14512111E+03  d E =-.828178E-14  mag=    16.0000

the core state eigenenergies are
   1-  1s   -519.2929
   2-  1s   -516.1894
   3-  1s   -519.2013
   4-  1s   -523.3254
   5-  1s   -523.3241
   6-  1s   -516.1064
   7-  1s   -523.3975
   8-  1s   -523.4336
   9-  1s   -523.3227
  10-  1s   -523.2465
  11-  1s   -523.4527
  12-  1s   -523.3607
  13-  1s   -519.2074
  14-  1s   -516.0825
  15-  1s   -519.2865
  16-  1s   -523.4966
  17-  1s   -523.5201
  18-  1s   -516.2088
  19-  1s   -523.2325
  20-  1s   -523.2502
  21-  1s   -523.3468
  22-  1s   -523.3951
  23-  1s   -523.2513
  24-  1s   -523.3251
  25-  1s  -2780.7254  2s   -256.5780  2p   -195.3196
  26-  1s  -2780.9226  2s   -256.7947  2p   -195.5348
  27-  1s  -2780.7884  2s   -256.6414  2p   -195.3830
  28-  1s  -2780.9561  2s   -256.8343  2p   -195.5740
  29-  1s  -2781.0551  2s   -256.9390  2p   -195.6782
  30-  1s  -2781.1266  2s   -257.0096  2p   -195.7488
  31-  1s -15123.6062  2s  -2038.0569  2p  -1812.6302  3s   -307.5165  3p   -233.4124
       3d   -110.2738
  32-  1s -15123.2374  2s  -2037.6933  2p  -1812.2658  3s   -307.1633  3p   -233.0594
       3d   -109.9210
  33-  1s -15123.1678  2s  -2037.6218  2p  -1812.1945  3s   -307.0899  3p   -232.9860
       3d   -109.8474
  34-  1s -15123.6864  2s  -2038.1363  2p  -1812.7097  3s   -307.5940  3p   -233.4898
       3d   -110.3512
  35-  1s -15123.4603  2s  -2037.9143  2p  -1812.4871  3s   -307.3812  3p   -233.2771
       3d   -110.1386
  36-  1s -15122.9531  2s  -2037.4105  2p  -1811.9828  3s   -306.8846  3p   -232.7808
       3d   -109.6424
  37-  1s -57558.3799  2s  -9718.3579  2p  -8606.8251  3s  -2197.0507  3p  -1857.5901
       3d  -1434.4600  4s   -444.5143  4p   -331.7855  4d   -180.1363  4f    -11.9459
       5s    -52.7296
  38-  1s -57558.3655  2s  -9718.3437  2p  -8606.8109  3s  -2197.0363  3p  -1857.5757
       3d  -1434.4456  4s   -444.4995  4p   -331.7707  4d   -180.1214  4f    -11.9304
       5s    -52.7130
  39-  1s -57558.1524  2s  -9718.1323  2p  -8606.5993  3s  -2196.8253  3p  -1857.3647
       3d  -1434.2347  4s   -444.2891  4p   -331.5602  4d   -179.9111  4f    -11.7199
       5s    -52.5032
  40-  1s -57558.1466  2s  -9718.1267  2p  -8606.5937  3s  -2196.8206  3p  -1857.3600
       3d  -1434.2299  4s   -444.2858  4p   -331.5571  4d   -179.9081  4f    -11.7182
       5s    -52.5043
```

A level's depth is the highest filled level less its own energy:

| Site | Shell | Depth in r²SCAN (eV) | Depth in LAK (eV) |
| --- | --- | --- | --- |
| O1 | 1s | 519.154 | 519.836 |
| O2 | 1s | 516.088 | 516.732 |
| O3 | 1s | 519.070 | 519.744 |
| O4 | 1s | 523.071 | 523.868 |
| O5 | 1s | 523.071 | 523.867 |
| O6 | 1s | 516.022 | 516.649 |
| O7 | 1s | 523.131 | 523.940 |
| O8 | 1s | 523.163 | 523.976 |
| O9 | 1s | 523.068 | 523.866 |
| O10 | 1s | 522.985 | 523.789 |
| O11 | 1s | 523.179 | 523.996 |
| O12 | 1s | 523.106 | 523.904 |
| O13 | 1s | 519.075 | 519.750 |
| O14 | 1s | 515.999 | 516.625 |
| O15 | 1s | 519.148 | 519.829 |
| O16 | 1s | 523.230 | 524.039 |
| O17 | 1s | 523.254 | 524.063 |
| O18 | 1s | 516.111 | 516.752 |
| O19 | 1s | 522.971 | 523.775 |
| O20 | 1s | 522.988 | 523.793 |
| O21 | 1s | 523.096 | 523.890 |
| O22 | 1s | 523.124 | 523.938 |
| O23 | 1s | 522.995 | 523.794 |
| O24 | 1s | 523.072 | 523.868 |
| Cl1 | 2p | 193.187 | 195.862 |
| Cl2 | 2p | 193.442 | 196.078 |
| Cl3 | 2p | 193.251 | 195.926 |
| Cl4 | 2p | 193.475 | 196.117 |
| Cl5 | 2p | 193.580 | 196.221 |
| Cl6 | 2p | 193.644 | 196.292 |
| Rb1 | 3d | 107.716 | 110.817 |
| Rb2 | 3d | 107.352 | 110.464 |
| Rb3 | 3d | 107.308 | 110.390 |
| Rb4 | 3d | 107.787 | 110.894 |
| Rb5 | 3d | 107.575 | 110.681 |
| Rb6 | 3d | 107.097 | 110.185 |
| Er1 | 3d | 1425.606 | 1435.003 |
| Er2 | 3d | 1425.590 | 1434.988 |
| Er3 | 3d | 1425.382 | 1434.777 |
| Er4 | 3d | 1425.379 | 1434.773 |

Its holes are made in a supercell of 120 atoms, in which a hole's images lie at least 9.9 Å away. The electron leaves the cell, whose charge a uniform background cancels.

The charge's images are screened by the electrons' permittivity, which r²SCAN gives, for independent particles and at zero frequency, as:

```
  frequency dependent      REAL DIELECTRIC FUNCTION (independent particle, no local field effects) density-density
     E(ev)        X           Y           Z
  ------------------------------------------------
    0.000000    2.662568    2.692159    2.777385
```

Only the diagonal is shown and used.

With it, Ewald's sum for a point charge in this supercell gives 0.476 eV, which the images have taken off the hole's energy and is added back.

A hole in O2's 1s shell, on a 3×2×1 mesh, with a net moment of 48 μB before it. The net moment is held, since making a hole flips no spin. The settings with the hole are below, and then the last cycles without it and with it.

```
ENCUT = 450
LREAL = Auto
NBANDS = 438
ISMEAR = 0
SIGMA = 0.03
ISPIN = 2
METAGGA = R2SCAN
ICORELEVEL = 2
CLNT = 1
CLN = 1
CLL = 0
CLZ = 1
NELECT = 792.0
NUPDOWN = 48

       N       E                     dE             d eps       ncg     rms          rms(c)
DAV:  23    -0.138062450551E+04    0.20903E-03   -0.93810E-04  7200   0.108E-01    0.779E-02
DAV:  24    -0.138062440301E+04    0.10250E-03   -0.49664E-04  6105   0.105E-01
   1 F= -.13806244E+04 E0= -.13806244E+04  d E =-.561491E-08  mag=    48.0000
the core state eigenenergies are
   1-  1s   -517.0757

       N       E                     dE             d eps       ncg     rms          rms(c)
DAV:  20    -0.150862798561E+04    0.15143E-03   -0.24562E-04  4680   0.843E-02    0.340E-02
DAV:  21    -0.150862790200E+04    0.83614E-04   -0.37412E-04  5250   0.808E-02
   1 F= -.15086279E+04 E0= -.15086279E+04  d E =-.384532E-19  mag=    48.0000
```

VASP's list of core levels for the supercell without the hole has it at -517.0757 eV. So the hole adds (-1508.628) − (-1380.624) + (-517.076) + 0.476 = -644.603 eV to the level's depth.

A hole in O3's 1s shell, on a 3×2×1 mesh, with a net moment of 48 μB before it. The net moment is held, since making a hole flips no spin. The hole pulls an empty level down to the valence top or below it, and the gap, which is negative if an empty level of one spin lies under a filled one of the other, goes from 0.23 to 0.04 eV. Electrons flow into that level, and the charge may spread. The settings with the hole are below, and then the last cycles without it and with it.

```
ENCUT = 450
LREAL = Auto
NBANDS = 438
ISMEAR = 0
SIGMA = 0.03
ISPIN = 2
METAGGA = R2SCAN
ICORELEVEL = 2
CLNT = 1
CLN = 1
CLL = 0
CLZ = 1
NELECT = 792.0
NUPDOWN = 48

       N       E                     dE             d eps       ncg     rms          rms(c)
DAV:  23    -0.138062945808E+04    0.49029E-03   -0.77477E-04  7860   0.132E-01    0.679E-02
DAV:  24    -0.138062943847E+04    0.19608E-04   -0.78992E-04  6795   0.970E-02
   1 F= -.13806294E+04 E0= -.13806294E+04  d E =-.453509E-08  mag=    48.0000
the core state eigenenergies are
   1-  1s   -520.0412

       N       E                     dE             d eps       ncg     rms          rms(c)
DAV:  10    -0.150555924284E+04   -0.47899E-03   -0.29859E-04  6420   0.559E-02    0.233E-01
DAV:  11    -0.150555922998E+04    0.12859E-04   -0.94335E-05  5145   0.547E-02
   1 F= -.15055592E+04 E0= -.15055544E+04  d E =-.957201E-02  mag=    48.0000
```

VASP's list of core levels for the supercell without the hole has it at -520.0412 eV. So the hole adds (-1505.554) − (-1380.629) + (-520.041) + 0.476 = -644.490 eV to the level's depth.

A hole in O9's 1s shell, on a 3×2×1 mesh, with a net moment of 48 μB before it. The atom's own moment goes from 0.58 to 0.15 μB. The net moment is held, since making a hole flips no spin. The hole pulls an empty level down to the valence top or below it, and the gap, which is negative if an empty level of one spin lies under a filled one of the other, goes from 0.28 to 0.02 eV. Electrons flow into that level, and the charge may spread. The settings with the hole are below, and then the last cycles without it and with it.

```
ENCUT = 450
LREAL = Auto
NBANDS = 438
ISMEAR = 0
SIGMA = 0.1
ISPIN = 2
METAGGA = R2SCAN
ICORELEVEL = 2
CLNT = 1
CLN = 1
CLL = 0
CLZ = 1
NELECT = 792.0
NUPDOWN = 48

       N       E                     dE             d eps       ncg     rms          rms(c)
DAV:  23    -0.138071177170E+04    0.25586E-03   -0.14605E-03  9210   0.117E-01    0.717E-02
DAV:  24    -0.138071166443E+04    0.10727E-03   -0.24539E-04  5415   0.103E-01
   1 F= -.13807117E+04 E0= -.13807054E+04  d E =-.126117E-01  mag=    47.9693
the core state eigenenergies are
   1-  1s   -524.0467

       N       E                     dE             d eps       ncg     rms          rms(c)
DAV:   4    -0.150433484881E+04   -0.54191E-06   -0.23671E-05  4995   0.303E-02    0.176E-02
DAV:   5    -0.150433484945E+04   -0.63668E-06   -0.20552E-05  4860   0.272E-02
   1 F= -.15043348E+04 E0= -.15043020E+04  d E =-.656702E-01  mag=    48.0000
```

VASP's list of core levels for the supercell without the hole has it at -524.0467 eV. So the hole adds (-1504.302) − (-1380.705) + (-524.047) + 0.476 = -647.167 eV to the level's depth.

A hole in Cl1's 2p shell, on a 3×2×1 mesh, with a net moment of 48 μB before it. The net moment is held, since making a hole flips no spin. The hole pulls an empty level down to the valence top or below it, and the gap, which is negative if an empty level of one spin lies under a filled one of the other, goes from 0.23 to 0.03 eV. Electrons flow into that level, and the charge may spread. The settings with the hole are below, and then the last cycles without it and with it.

```
ENCUT = 450
LREAL = Auto
NBANDS = 438
ISMEAR = 0
SIGMA = 0.03
ISPIN = 2
METAGGA = R2SCAN
ICORELEVEL = 2
CLNT = 2
CLN = 2
CLL = 1
CLZ = 1
NELECT = 792.0
NUPDOWN = 48

       N       E                     dE             d eps       ncg     rms          rms(c)
DAV:  24    -0.138063283817E+04   -0.57283E-04   -0.15382E-03  7240   0.105E-01    0.644E-02
DAV:  25    -0.138063281241E+04    0.25762E-04   -0.13822E-04  4144   0.804E-02
   1 F= -.13806328E+04 E0= -.13806328E+04  d E =-.519070E-08  mag=    47.9997
the core state eigenenergies are
  73-  1s  -2777.1157  2s   -255.1472  2p   -194.0367

       N       E                     dE             d eps       ncg     rms          rms(c)
DAV:   4    -0.146661486387E+04   -0.21703E-03   -0.31386E-04  5128   0.547E-02    0.103E-01
DAV:   5    -0.146661489668E+04   -0.32805E-04   -0.13783E-04  4808   0.516E-02
   1 F= -.14666149E+04 E0= -.14666092E+04  d E =-.113896E-01  mag=    48.0000
```

VASP's list of core levels for the supercell without the hole has it at -194.0367 eV. So the hole adds (-1466.609) − (-1380.633) + (-194.037) + 0.476 = -279.537 eV to the level's depth.

A hole in Cl2's 2p shell, on a 3×2×1 mesh, with a net moment of 48 μB before it. The net moment is held, since making a hole flips no spin. The hole pulls an empty level down to the valence top or below it, and the gap, which is negative if an empty level of one spin lies under a filled one of the other, goes from 0.23 to 0.09 eV. Electrons flow into that level, and the charge may spread. The settings with the hole are below, and then the last cycles without it and with it.

```
ENCUT = 450
LREAL = Auto
NBANDS = 438
ISMEAR = 0
SIGMA = 0.03
ISPIN = 2
METAGGA = R2SCAN
ICORELEVEL = 2
CLNT = 2
CLN = 2
CLL = 1
CLZ = 1
NELECT = 792.0
NUPDOWN = 48

       N       E                     dE             d eps       ncg     rms          rms(c)
DAV:  23    -0.138063287283E+04    0.62952E-03   -0.25582E-03  9592   0.170E-01    0.902E-02
DAV:  24    -0.138063290546E+04   -0.32631E-04   -0.11884E-03  6720   0.100E-01
   1 F= -.13806329E+04 E0= -.13806329E+04  d E =-.335316E-08  mag=    47.9995
the core state eigenenergies are
  73-  1s  -2777.3598  2s   -255.4048  2p   -194.2931

       N       E                     dE             d eps       ncg     rms          rms(c)
DAV:  24    -0.146637446778E+04    0.33368E-03   -0.88054E-04  6320   0.105E-01    0.142E-01
DAV:  25    -0.146637439226E+04    0.75522E-04   -0.78826E-04  5784   0.104E-01
   1 F= -.14663744E+04 E0= -.14663738E+04  d E =-.119382E-02  mag=    48.0000
```

VASP's list of core levels for the supercell without the hole has it at -194.2931 eV. So the hole adds (-1466.374) − (-1380.633) + (-194.293) + 0.476 = -279.558 eV to the level's depth.

A hole in Rb2's 3d shell, on a 3×2×1 mesh, with a net moment of 48 μB before it. The net moment is held, since making a hole flips no spin. The settings with the hole are below, and then the last cycles without it and with it.

```
ENCUT = 450
LREAL = Auto
NBANDS = 439
ISMEAR = 0
SIGMA = 0.03
ISPIN = 2
NELECT = 794.0
METAGGA = R2SCAN
ICORELEVEL = 2
CLNT = 3
CLN = 3
CLL = 2
CLZ = 1
NUPDOWN = 48

       N       E                     dE             d eps       ncg     rms          rms(c)
DAV:  25    -0.138293965401E+04    0.23510E-03   -0.29391E-03  7240   0.158E-01    0.206E-01
DAV:  26    -0.138293960932E+04    0.44692E-04   -0.62637E-04  5416   0.990E-02
   1 F= -.13829396E+04 E0= -.13829396E+04  d E =-.531468E-08  mag=    47.9992
the core state eigenenergies are
  91-  1s -15108.6337  2s  -2030.7091  2p  -1804.3972  3s   -304.5901  3p   -230.7252
       3d   -108.1462

       N       E                     dE             d eps       ncg     rms          rms(c)
DAV:  16    -0.148496894625E+04    0.17466E-02   -0.65154E-03 11096   0.188E-01    0.920E-01
DAV:  17    -0.148496890951E+04    0.36734E-04   -0.10239E-03  6640   0.860E-02
   1 F= -.14849689E+04 E0= -.14849689E+04  d E =-.481538E-17  mag=    48.0000
```

VASP's list of core levels for the supercell without the hole has it at -108.1462 eV. So the hole adds (-1484.969) − (-1382.940) + (-108.146) + 0.476 = -209.700 eV to the level's depth.

A hole in Rb5's 3d shell, on a 3×2×1 mesh, with a net moment of 48 μB before it. The net moment is held, since making a hole flips no spin. The hole pulls an empty level down to the valence top or below it, and the gap, which is negative if an empty level of one spin lies under a filled one of the other, goes from 0.23 to 0.05 eV. Electrons flow into that level, and the charge may spread. The settings with the hole are below, and then the last cycles without it and with it.

```
ENCUT = 450
LREAL = Auto
NBANDS = 439
ISMEAR = 0
SIGMA = 0.03
ISPIN = 2
NELECT = 794.0
METAGGA = R2SCAN
ICORELEVEL = 2
CLNT = 3
CLN = 3
CLL = 2
CLZ = 1
NUPDOWN = 48

       N       E                     dE             d eps       ncg     rms          rms(c)
DAV:  23    -0.138294109630E+04    0.35729E-03   -0.94767E-04  7605   0.115E-01    0.112E-01
DAV:  24    -0.138294099864E+04    0.97660E-04   -0.73504E-04  7095   0.104E-01
   1 F= -.13829410E+04 E0= -.13829410E+04  d E =-.414384E-08  mag=    47.9998
the core state eigenenergies are
  91-  1s -15108.8552  2s  -2030.9286  2p  -1804.6170  3s   -304.8062  3p   -230.9413
       3d   -108.3621

       N       E                     dE             d eps       ncg     rms          rms(c)
DAV:  17    -0.148469823952E+04   -0.33511E-03   -0.69189E-05  4485   0.594E-02    0.430E-01
DAV:  18    -0.148469834324E+04   -0.10372E-03   -0.55640E-05  4185   0.533E-02
   1 F= -.14846983E+04 E0= -.14846953E+04  d E =-.612084E-02  mag=    48.0000
```

VASP's list of core levels for the supercell without the hole has it at -108.3621 eV. So the hole adds (-1484.695) − (-1382.941) + (-108.362) + 0.476 = -209.640 eV to the level's depth.

A hole in Er2's 3d shell, on a 3×2×1 mesh, with a net moment of 48 μB before it. The net moment is held, since making a hole flips no spin. The settings with the hole are below, and then the last cycles without it and with it.

```
ENCUT = 450
LREAL = Auto
NBANDS = 438
ISMEAR = 0
SIGMA = 0.03
ISPIN = 2
METAGGA = R2SCAN
ICORELEVEL = 2
CLNT = 4
CLN = 3
CLL = 2
CLZ = 1
NELECT = 792.0
NUPDOWN = 48

       N       E                     dE             d eps       ncg     rms          rms(c)
DAV:  24    -0.138063136334E+04   -0.11293E-03   -0.16585E-03  7208   0.107E-01    0.653E-02
DAV:  25    -0.138063134058E+04    0.22761E-04   -0.12673E-04  4096   0.773E-02
   1 F= -.13806313E+04 E0= -.13806313E+04  d E =-.498779E-08  mag=    47.9998
the core state eigenenergies are
 109-  1s -57528.5844  2s  -9701.2853  2p  -8588.1142  3s  -2190.6999  3p  -1850.8290
       3d  -1426.4418  4s   -441.9990  4p   -329.3014  4d   -177.8218  4f    -10.9043
       5s    -53.3244

       N       E                     dE             d eps       ncg     rms          rms(c)
DAV:  20    -0.136743423360E+04    0.17794E-03   -0.38782E-04  4576   0.970E-02    0.317E-02
DAV:  21    -0.136743414275E+04    0.90848E-04   -0.50852E-04  5208   0.917E-02
   1 F= -.13674341E+04 E0= -.13674341E+04  d E =-.367506E-16  mag=    48.0000
```

VASP's list of core levels for the supercell without the hole has it at -1426.4418 eV. So the hole adds (-1367.434) − (-1380.631) + (-1426.442) + 0.476 = -1412.769 eV to the level's depth.

A hole in Er4's 3d shell, on a 3×2×1 mesh, with a net moment of 48 μB before it. The net moment is held, since making a hole flips no spin. The settings with the hole are below, and then the last cycles without it and with it.

```
ENCUT = 450
LREAL = Auto
NBANDS = 438
ISMEAR = 0
SIGMA = 0.03
ISPIN = 2
METAGGA = R2SCAN
ICORELEVEL = 2
CLNT = 4
CLN = 3
CLL = 2
CLZ = 1
NELECT = 792.0
NUPDOWN = 48

       N       E                     dE             d eps       ncg     rms          rms(c)
DAV:  24    -0.138063136334E+04   -0.11293E-03   -0.16585E-03  7208   0.107E-01    0.653E-02
DAV:  25    -0.138063134058E+04    0.22761E-04   -0.12673E-04  4096   0.773E-02
   1 F= -.13806313E+04 E0= -.13806313E+04  d E =-.498779E-08  mag=    47.9998
the core state eigenenergies are
 109-  1s -57528.3733  2s  -9701.0753  2p  -8587.9042  3s  -2190.4901  3p  -1850.6192
       3d  -1426.2321  4s   -441.7891  4p   -329.0915  4d   -177.6119  4f    -10.6945
       5s    -53.1151

       N       E                     dE             d eps       ncg     rms          rms(c)
DAV:  17    -0.136764221159E+04    0.15146E-03   -0.39269E-04  5144   0.861E-02    0.709E-02
DAV:  18    -0.136764215637E+04    0.55227E-04   -0.57042E-04  5760   0.854E-02
   1 F= -.13676422E+04 E0= -.13676422E+04  d E =-.144623E-24  mag=    48.0000
```

VASP's list of core levels for the supercell without the hole has it at -1426.2321 eV. So the hole adds (-1367.642) − (-1380.631) + (-1426.232) + 0.476 = -1412.767 eV to the level's depth.

| Site | Depth (eV) | Hole taken from | What it adds (eV) | Sum (eV) |
| --- | --- | --- | --- | --- |
| O1 | 519.154 | O3 | -644.490 | -125.336 |
| O2 | 516.088 | O2 | -644.603 | -128.515 |
| O3 | 519.070 | O3 | -644.490 | -125.420 |
| O4 | 523.071 | O9 | -647.167 | -124.097 |
| O5 | 523.071 | O9 | -647.167 | -124.096 |
| O6 | 516.022 | O2 | -644.603 | -128.582 |
| O7 | 523.131 | O9 | -647.167 | -124.037 |
| O8 | 523.163 | O9 | -647.167 | -124.005 |
| O9 | 523.068 | O9 | -647.167 | -124.099 |
| O10 | 522.985 | O9 | -647.167 | -124.183 |
| O11 | 523.179 | O9 | -647.167 | -123.989 |
| O12 | 523.106 | O9 | -647.167 | -124.062 |
| O13 | 519.075 | O3 | -644.490 | -125.415 |
| O14 | 515.999 | O2 | -644.603 | -128.604 |
| O15 | 519.148 | O3 | -644.490 | -125.342 |
| O16 | 523.230 | O9 | -647.167 | -123.938 |
| O17 | 523.254 | O9 | -647.167 | -123.913 |
| O18 | 516.111 | O2 | -644.603 | -128.492 |
| O19 | 522.971 | O9 | -647.167 | -124.196 |
| O20 | 522.988 | O9 | -647.167 | -124.179 |
| O21 | 523.096 | O9 | -647.167 | -124.071 |
| O22 | 523.124 | O9 | -647.167 | -124.043 |
| O23 | 522.995 | O9 | -647.167 | -124.172 |
| O24 | 523.072 | O9 | -647.167 | -124.096 |
| Cl1 | 193.187 | Cl1 | -279.537 | -86.350 |
| Cl2 | 193.442 | Cl2 | -279.558 | -86.116 |
| Cl3 | 193.251 | Cl1 | -279.537 | -86.286 |
| Cl4 | 193.475 | Cl2 | -279.558 | -86.083 |
| Cl5 | 193.580 | Cl2 | -279.558 | -85.978 |
| Cl6 | 193.644 | Cl2 | -279.558 | -85.914 |
| Rb1 | 107.716 | Rb2 | -209.700 | -101.984 |
| Rb2 | 107.352 | Rb2 | -209.700 | -102.348 |
| Rb3 | 107.308 | Rb5 | -209.640 | -102.332 |
| Rb4 | 107.787 | Rb2 | -209.700 | -101.912 |
| Rb5 | 107.575 | Rb5 | -209.640 | -102.065 |
| Rb6 | 107.097 | Rb2 | -209.700 | -102.603 |
| Er1 | 1425.606 | Er2 | -1412.769 | 12.837 |
| Er2 | 1425.590 | Er2 | -1412.769 | 12.822 |
| Er3 | 1425.382 | Er4 | -1412.767 | 12.615 |
| Er4 | 1425.379 | Er4 | -1412.767 | 12.612 |

### O2, a competing phase

Within 0.02 Å its space group is Pna21, and its cell of 8 atoms has these vectors in Å, which fix x, y and z: a₁ = (-3.2694, 0.0000, 0.0031); a₂ = (-0.0024, 0.0000, -3.9400); a₃ = (0.0000, -10.2907, 0.0000). Each atom's number in VASP's tables for this cell (a supercell has its own), its site and its fractional coordinates are:

```
  1 O1    0.50385 0.51022 0.83629
  2 O1    0.50349 0.51182 0.33664
  3 O2    0.99639 0.23983 0.58485
  4 O2    0.99726 0.78320 0.08478
  5 O2    0.49639 0.73983 0.41515
  6 O2    0.49726 0.28320 0.91522
  7 O1    0.00385 0.01022 0.16371
  8 O1    0.00349 0.01182 0.66336
```

| Site | Atoms in the cell | Neighbours (within 1.2 times either atom's nearest, as they are or scaled by covalent radii, with no atom but hydrogen between; a cation among anions lists only those) |
| --- | --- | --- |
| O1 | 4 | 1 O at 1.21 Å |
| O2 | 4 | 1 O at 1.21 Å |

The ground state in r²SCAN, on a 7×6×3 mesh, where the highest filled level is at -2.1304 and the lowest empty one at 0.0232 eV. Its core levels, by atom, are:

```
       N       E                     dE             d eps       ncg     rms          rms(c)
DAV:  18    -0.482702776279E+02   -0.91598E-06   -0.21224E-07  5564   0.645E-03
   1 F= -.48270278E+02 E0= -.48270278E+02  d E =-.372479E-17  mag=     8.0000

the core state eigenenergies are
   1-  1s   -522.8505
   2-  1s   -522.8503
   3-  1s   -522.8398
   4-  1s   -522.8401
   5-  1s   -522.8398
   6-  1s   -522.8401
   7-  1s   -522.8505
   8-  1s   -522.8503
```

The ground state in LAK, on a 7×6×3 mesh, where the highest filled level is at -2.2058 and the lowest empty one at 0.0197 eV. Its core levels, by atom, are:

```
       N       E                     dE             d eps       ncg     rms          rms(c)
DAV:  21    -0.385562140189E+02   -0.14689E-05   -0.49271E-08  4196   0.287E-03
   1 F= -.38556214E+02 E0= -.38556214E+02  d E =-.664670E-12  mag=     8.0000

the core state eigenenergies are
   1-  1s   -523.6684
   2-  1s   -523.6685
   3-  1s   -523.6563
   4-  1s   -523.6560
   5-  1s   -523.6563
   6-  1s   -523.6560
   7-  1s   -523.6684
   8-  1s   -523.6685
```

A level's depth is the highest filled level less its own energy:

| Site | Shell | Depth in r²SCAN (eV) | Depth in LAK (eV) |
| --- | --- | --- | --- |
| O1 | 1s | 520.720 | 521.463 |
| O2 | 1s | 520.710 | 521.450 |

Its holes are made in a supercell of 48 atoms, in which a hole's images lie at least 8.5 Å away. The electron leaves the cell, whose charge a uniform background cancels.

The charge's images are screened by the electrons' permittivity, which r²SCAN gives, for independent particles and at zero frequency, as:

```
  frequency dependent      REAL DIELECTRIC FUNCTION (independent particle, no local field effects) density-density
     E(ev)        X           Y           Z
  ------------------------------------------------
    0.000000    1.571969    2.101828    2.213835
```

Only the diagonal is shown and used.

With it, Ewald's sum for a point charge in this supercell gives 1.128 eV, which the images have taken off the hole's energy and is added back.

A hole in O2's 1s shell, on a 3×2×2 mesh, with a net moment of 48 μB before it. The atom's own moment goes from 0.58 to 0.32 μB. The net moment is held, since making a hole flips no spin. The hole pulls an empty level down to the valence top or below it, and the gap, which is negative if an empty level of one spin lies under a filled one of the other, goes from 2.15 to -3.96 eV. Electrons flow into that level, and the charge may spread. The settings with the hole are below, and then the last cycles without it and with it.

```
ENCUT = 450
LREAL = Auto
NBANDS = 176
ISMEAR = 0
SIGMA = 0.1
ISPIN = 2
METAGGA = R2SCAN
ICORELEVEL = 2
CLNT = 1
CLN = 1
CLL = 0
CLZ = 1
NELECT = 288.0
NUPDOWN = 48

       N       E                     dE             d eps       ncg     rms          rms(c)
DAV:  14    -0.285314033478E+03    0.51341E-04   -0.55501E-04  6459   0.742E-02    0.495E-02
DAV:  15    -0.285313988326E+03    0.45153E-04   -0.16666E-04  4641   0.366E-02
   1 F= -.28531399E+03 E0= -.28531399E+03  d E =-.597774E-12  mag=    48.0000
the core state eigenenergies are
   1-  1s   -523.6764

       N       E                     dE             d eps       ncg     rms          rms(c)
DAV:  32    -0.405033131036E+03   -0.93267E-04   -0.59286E-05  3759   0.242E-02    0.860E-02
DAV:  33    -0.405033155812E+03   -0.24776E-04   -0.30552E-05  3750   0.194E-02
   1 F= -.40503316E+03 E0= -.40501553E+03  d E =-.352587E-01  mag=    48.0000
```

VASP's list of core levels for the supercell without the hole has it at -523.6764 eV. So the hole adds (-405.016) − (-285.314) + (-523.676) + 1.128 = -642.250 eV to the level's depth.

| Site | Depth (eV) | Hole taken from | What it adds (eV) | Sum (eV) |
| --- | --- | --- | --- | --- |
| O1 | 520.720 | O2 | -642.250 | -121.530 |
| O2 | 520.710 | O2 | -642.250 | -121.540 |

### RbCl, a competing phase

Within 0.02 Å its space group is Fm-3m, and its cell of 2 atoms has these vectors in Å, which fix x, y and z: a₁ = (0.0000, 3.2767, 3.2767); a₂ = (3.2767, 0.0000, 3.2767); a₃ = (3.2767, 3.2767, 0.0000). Each atom's number in VASP's tables for this cell (a supercell has its own), its site and its fractional coordinates are:

```
  1 Cl1   0.50000 0.50000 0.50000
  2 Rb1   0.00000 0.00000 0.00000
```

| Site | Atoms in the cell | Neighbours (within 1.2 times either atom's nearest, as they are or scaled by covalent radii, with no atom but hydrogen between; a cation among anions lists only those) |
| --- | --- | --- |
| Cl1 | 1 | 6 Rb at 3.28 Å |
| Rb1 | 1 | 6 Cl at 3.28 Å; 12 Rb at 4.63 Å |

The ground state in r²SCAN, on a 6×6×6 mesh, where the highest filled level is at -1.6449 and the lowest empty one at 4.0073 eV. Its core levels, by atom, are:

```
       N       E                     dE             d eps       ncg     rms          rms(c)
DAV:   9    -0.266302964457E+02   -0.14035E-06   -0.44812E-08   464   0.152E-03
   1 F= -.26630296E+02 E0= -.26630296E+02  d E =-.303828E-12

the core state eigenenergies are
   1-  1s  -2776.5664  2s   -254.5991  2p   -193.4885
   2-  1s -15108.0538  2s  -2030.1287  2p  -1803.8170  3s   -304.0065  3p   -230.1416
       3d   -107.5627
```

The ground state in LAK, on a 6×6×6 mesh, where the highest filled level is at -1.7505 and the lowest empty one at 3.7061 eV. Its core levels, by atom, are:

```
       N       E                     dE             d eps       ncg     rms          rms(c)
DAV:  18     0.135982234327E+02   -0.17477E-06   -0.18467E-08   288   0.126E-03
   1 F= 0.13598223E+02 E0= 0.13598223E+02  d E =-.724116E-11

the core state eigenenergies are
   1-  1s  -2781.5605  2s   -257.4176  2p   -196.1589
   2-  1s -15123.9805  2s  -2038.4326  2p  -1813.0057  3s   -307.8940  3p   -233.7899
       3d   -110.6514
```

A level's depth is the highest filled level less its own energy:

| Site | Shell | Depth in r²SCAN (eV) | Depth in LAK (eV) |
| --- | --- | --- | --- |
| Cl1 | 2p | 191.844 | 194.408 |
| Rb1 | 3d | 105.918 | 108.901 |

Its holes are made in a supercell of 26 atoms, in which a hole's images lie at least 10.4 Å away. The electron leaves the cell, whose charge a uniform background cancels.

The charge's images are screened by the electrons' permittivity, which r²SCAN gives, for independent particles and at zero frequency, as:

```
  frequency dependent      REAL DIELECTRIC FUNCTION (independent particle, no local field effects) density-density
     E(ev)        X           Y           Z          XY          YZ          ZX
  --------------------------------------------------------------------------------------------------------------
    0.000000    2.516472    2.516472    2.516472   -0.000000    0.000000    0.000000
```

With it, Ewald's sum for a point charge in this supercell gives 0.850 eV, which the images have taken off the hole's energy and is added back.

A hole in Cl1's 2p shell, on a 2×2×2 mesh. The settings with the hole are below, and then the last cycles without it and with it.

```
ENCUT = 450
LREAL = Auto
NBANDS = 99
ISMEAR = 0
SIGMA = 0.03
METAGGA = R2SCAN
ICORELEVEL = 2
CLNT = 1
CLN = 2
CLL = 1
CLZ = 1
NELECT = 182.0

       N       E                     dE             d eps       ncg     rms          rms(c)
DAV:   6    -0.316320039275E+03   -0.49562E-04   -0.22309E-05   500   0.177E-02    0.410E-03
DAV:   7    -0.316320043018E+03   -0.37424E-05   -0.57452E-06   472   0.796E-03
   1 F= -.31632004E+03 E0= -.31632004E+03  d E =-.397368E-12
the core state eigenenergies are
   1-  1s  -2778.5868  2s   -256.6234  2p   -195.5125

       N       E                     dE             d eps       ncg     rms          rms(c)
DAV:  11    -0.401117762220E+03   -0.26368E-03   -0.15621E-03   848   0.104E-01    0.693E-02
DAV:  12    -0.401117752479E+03    0.97409E-05   -0.17082E-04   768   0.369E-02
   1 F= -.40111775E+03 E0= -.40111775E+03  d E =-.138479E-16
```

VASP's list of core levels for the supercell without the hole has it at -195.5125 eV. So the hole adds (-401.118) − (-316.320) + (-195.512) + 0.850 = -279.460 eV to the level's depth.

A hole in Rb1's 3d shell, on a 2×2×2 mesh. The settings with the hole are below, and then the last cycles without it and with it.

```
ENCUT = 450
LREAL = Auto
NBANDS = 100
ISMEAR = 0
SIGMA = 0.03
NELECT = 184.0
METAGGA = R2SCAN
ICORELEVEL = 2
CLNT = 2
CLN = 3
CLL = 2
CLZ = 1

       N       E                     dE             d eps       ncg     rms          rms(c)
DAV:   7    -0.318611132831E+03   -0.68540E-04   -0.20323E-04   744   0.534E-02    0.484E-02
DAV:   8    -0.318611129046E+03    0.37850E-05   -0.44220E-05   704   0.232E-02
   1 F= -.31861113E+03 E0= -.31861113E+03  d E =-.134793E-21
the core state eigenenergies are
  14-  1s -15109.9257  2s  -2031.9991  2p  -1805.6875  3s   -305.8744  3p   -232.0094
       3d   -109.4303

       N       E                     dE             d eps       ncg     rms          rms(c)
DAV:  16    -0.419555952228E+03    0.63421E-04   -0.75977E-05   648   0.247E-02    0.985E-02
DAV:  17    -0.419555942484E+03    0.97449E-05   -0.88290E-06   496   0.109E-02
   1 F= -.41955594E+03 E0= -.41955594E+03  d E =-.235894E-15
```

VASP's list of core levels for the supercell without the hole has it at -109.4303 eV. So the hole adds (-419.556) − (-318.611) + (-109.430) + 0.850 = -209.525 eV to the level's depth.

| Site | Depth (eV) | Hole taken from | What it adds (eV) | Sum (eV) |
| --- | --- | --- | --- | --- |
| Cl1 | 191.844 | Cl1 | -279.460 | -87.616 |
| Rb1 | 105.918 | Rb1 | -209.525 | -103.607 |

### Shifts

The mean of O's sums in O2, weighted by atoms, is -121.535 eV. So O1's line lies at -125.336 − (-121.535) = -3.80 eV from it. The column without the hole is the same difference of the depths alone, and the error bar is how much that changes in LAK.

| Element | Reference | Mean of its sums (eV) |
| --- | --- | --- |
| O | O2 | -121.535 |
| Cl | RbCl | -87.616 |
| Rb | RbCl | -103.607 |

| Line | Phase | Site | Atoms | Reference | Shift (eV) | That shell's level, without the hole (eV) | Own hole |
| --- | --- | --- | --- | --- | --- | --- | --- |
| O 1s | S25 | O1 | 1 | O2 | -3.80 ± 0.71 | -1.56 | no |
| O 1s | S25 | O2 | 1 | O2 | -6.98 ± 0.75 | -4.63 | yes |
| O 1s | S25 | O3 | 1 | O2 | -3.89 ± 0.72 | -1.64 | yes |
| O 1s | S25 | O4 | 1 | O2 | -2.56 ± 0.71 | +2.36 | no |
| O 1s | S25 | O5 | 1 | O2 | -2.56 ± 0.71 | +2.36 | no |
| O 1s | S25 | O6 | 1 | O2 | -7.05 ± 0.77 | -4.69 | no |
| O 1s | S25 | O7 | 1 | O2 | -2.50 ± 0.72 | +2.42 | no |
| O 1s | S25 | O8 | 1 | O2 | -2.47 ± 0.72 | +2.45 | no |
| O 1s | S25 | O9 | 1 | O2 | -2.56 ± 0.71 | +2.35 | yes |
| O 1s | S25 | O10 | 1 | O2 | -2.65 ± 0.72 | +2.27 | no |
| O 1s | S25 | O11 | 1 | O2 | -2.45 ± 0.73 | +2.46 | no |
| O 1s | S25 | O12 | 1 | O2 | -2.53 ± 0.71 | +2.39 | no |
| O 1s | S25 | O13 | 1 | O2 | -3.88 ± 0.72 | -1.64 | no |
| O 1s | S25 | O14 | 1 | O2 | -7.07 ± 0.77 | -4.72 | no |
| O 1s | S25 | O15 | 1 | O2 | -3.81 ± 0.71 | -1.57 | no |
| O 1s | S25 | O16 | 1 | O2 | -2.40 ± 0.72 | +2.51 | no |
| O 1s | S25 | O17 | 1 | O2 | -2.38 ± 0.72 | +2.54 | no |
| O 1s | S25 | O18 | 1 | O2 | -6.96 ± 0.75 | -4.60 | no |
| O 1s | S25 | O19 | 1 | O2 | -2.66 ± 0.71 | +2.26 | no |
| O 1s | S25 | O20 | 1 | O2 | -2.64 ± 0.72 | +2.27 | no |
| O 1s | S25 | O21 | 1 | O2 | -2.54 ± 0.70 | +2.38 | no |
| O 1s | S25 | O22 | 1 | O2 | -2.51 ± 0.72 | +2.41 | no |
| O 1s | S25 | O23 | 1 | O2 | -2.64 ± 0.71 | +2.28 | no |
| O 1s | S25 | O24 | 1 | O2 | -2.56 ± 0.71 | +2.36 | no |
| O 1s | O2 | O1 | 4 | O2 | +0.01 ± <0.01 | +0.01 | no |
| O 1s | O2 | O2 | 4 | O2 | -0.01 ± <0.01 | -0.01 | yes |
| Cl 2p | S25 | Cl1 | 1 | RbCl | +1.27 ± 0.59 | +1.34 | yes |
| Cl 2p | S25 | Cl2 | 1 | RbCl | +1.50 ± 0.55 | +1.60 | yes |
| Cl 2p | S25 | Cl3 | 1 | RbCl | +1.33 ± 0.59 | +1.41 | no |
| Cl 2p | S25 | Cl4 | 1 | RbCl | +1.53 ± 0.55 | +1.63 | no |
| Cl 2p | S25 | Cl5 | 1 | RbCl | +1.64 ± 0.55 | +1.74 | no |
| Cl 2p | S25 | Cl6 | 1 | RbCl | +1.70 ± 0.56 | +1.80 | no |
| Rb 3d | S25 | Rb1 | 1 | RbCl | +1.62 ± 0.59 | +1.80 | no |
| Rb 3d | S25 | Rb2 | 1 | RbCl | +1.26 ± 0.61 | +1.43 | yes |
| Rb 3d | S25 | Rb3 | 1 | RbCl | +1.28 ± 0.57 | +1.39 | no |
| Rb 3d | S25 | Rb4 | 1 | RbCl | +1.69 ± 0.60 | +1.87 | no |
| Rb 3d | S25 | Rb5 | 1 | RbCl | +1.54 ± 0.60 | +1.66 | yes |
| Rb 3d | S25 | Rb6 | 1 | RbCl | +1.00 ± 0.58 | +1.18 | no |

Where a hole closes the gap in one of two crystals that are compared, that crystal's correction for images is added to the ± of that line's shifts and spacings, and where it does in both, the difference between their corrections is.

The spacing of two elements' lines needs no valence top, and no correction for images while both holes stay compact, so its change from a competing phase is the surer mark. Its error bar is how much the same change, taken from the depths alone, differs in LAK.

| Lines | Phase | Competing phase | Difference of the mean sums (eV) | The same in the competing phase (eV) | Change (eV) |
| --- | --- | --- | --- | --- | --- |
| Rb 3d − Cl 2p | S25 | RbCl | -16.086 | -15.991 | -0.10 ± 0.50 |

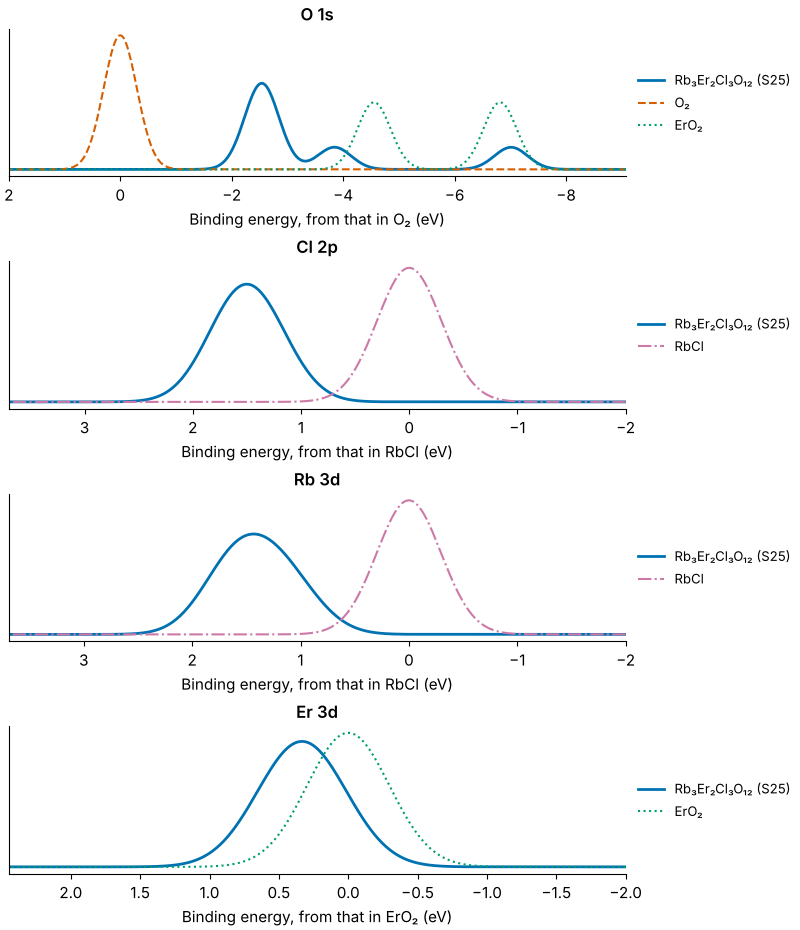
The core-level photoemission lines of Rb3Er2Cl3O12 (S25) and of its competing phases, with a core hole, in r²SCAN. Each crystal's energies are counted from its own valence top, or Fermi level if it has no gap, so unless both are metals, an offset between two crystals' lines includes the difference between those zeros. Each panel's zero is the mean line of the phase that its axis names. Lines are drawn 0.7 eV wide, without spin–orbit partners or satellites.

### Wall times

Each is the whole time from the start to the converged result. Like runs can differ several times over from one machine to another.

```
VASP, r²SCAN, core levels, Rb3Er2Cl3O12 (S25), 40 atoms, 500 eV, 4×4×1 k-points: 32.1 min on 16 virtual CPU cores (AMD EPYC)
VASP, LAK, core levels, Rb3Er2Cl3O12 (S25), 40 atoms, 500 eV, 4×4×1 k-points: 19.7 min on 16 virtual CPU cores (AMD EPYC)
VASP, r²SCAN, permittivity, Rb3Er2Cl3O12 (S25), 40 atoms, 450 eV, 6×5×2 k-points: 55.9 min on 30 virtual CPU cores (Intel(R) Xeon(R) Processor)
VASP, r²SCAN, ground state, a hole in O2's 1s and its K edge, Rb3Er2Cl3O12 (S25), 120 atoms, 450 eV, 3×2×1 k-points, then 1860 bands on 3×2×2: 161.4 min on 60 virtual CPU cores (AMD EPYC)
VASP, r²SCAN, ground state, a hole in O3's 1s and its K edge, Rb3Er2Cl3O12 (S25), 120 atoms, 450 eV, 3×2×1 k-points, then 1860 bands on 3×2×2: 212.2 min on 60 virtual CPU cores (Intel(R) Xeon(R) Processor)
VASP, r²SCAN, ground state, a hole in O9's 1s and its K edge, Rb3Er2Cl3O12 (S25), 120 atoms, 450 eV, 3×2×1 k-points, then 1860 bands on 3×2×2: 218.2 min on 60 virtual CPU cores (AMD EPYC)
VASP, r²SCAN, ground state and a hole in Cl1's 2p, Rb3Er2Cl3O12 (S25), 120 atoms, 450 eV, 3×2×1 k-points: 278.3 min on 16 virtual CPU cores (Intel(R) Xeon(R) Processor)
VASP, r²SCAN, ground state and a hole in Cl2's 2p, Rb3Er2Cl3O12 (S25), 120 atoms, 450 eV, 3×2×1 k-points: 39.0 min on 16 virtual CPU cores (AMD EPYC)
VASP, r²SCAN, ground state and a hole in Rb2's 3d, Rb3Er2Cl3O12 (S25), 120 atoms, 450 eV, 3×2×1 k-points: 38.8 min on 16 virtual CPU cores (AMD EPYC)
VASP, r²SCAN, ground state and a hole in Rb5's 3d, Rb3Er2Cl3O12 (S25), 120 atoms, 450 eV, 3×2×1 k-points: 73.1 min on 60 virtual CPU cores (AMD EPYC)
VASP, r²SCAN, ground state and a hole in Er2's 3d, Rb3Er2Cl3O12 (S25), 120 atoms, 450 eV, 3×2×1 k-points: 127.8 min on 16 virtual CPU cores (Intel(R) Xeon(R) Processor @ 2.80GHz)
VASP, r²SCAN, ground state and a hole in Er4's 3d, Rb3Er2Cl3O12 (S25), 120 atoms, 450 eV, 3×2×1 k-points: 144.2 min on 16 virtual CPU cores (Intel(R) Xeon(R) Processor @ 2.80GHz)
VASP, r²SCAN, core levels, O2, 8 atoms, 500 eV, 7×6×3 k-points: 0.97 min on 16 virtual CPU cores (AMD EPYC)
VASP, LAK, core levels, O2, 8 atoms, 500 eV, 7×6×3 k-points: 1.3 min on 16 virtual CPU cores (AMD EPYC)
VASP, r²SCAN, permittivity, O2, 8 atoms, 450 eV, 8×7×3 k-points: 4.5 min on 16 virtual CPU cores (AMD EPYC)
VASP, r²SCAN, ground state, a hole in O2's 1s and its K edge, O2, 48 atoms, 450 eV, 3×2×2 k-points, then 660 bands on 4×3×3: 29.9 min on 60 virtual CPU cores (AMD EPYC)
VASP, r²SCAN, core levels, RbCl, 2 atoms, 500 eV, 6×6×6 k-points: 0.35 min on 16 virtual CPU cores (Intel(R) Xeon(R) Processor @ 2.80GHz)
VASP, LAK, core levels, RbCl, 2 atoms, 500 eV, 6×6×6 k-points: 0.75 min on 16 virtual CPU cores (AMD EPYC)
VASP, r²SCAN, permittivity, RbCl, 2 atoms, 450 eV, 6×6×6 k-points: 0.47 min on 16 virtual CPU cores (AMD EPYC)
VASP, r²SCAN, ground state and a hole in Cl1's 2p, RbCl, 26 atoms, 450 eV, 2×2×2 k-points: 2.0 min on 16 virtual CPU cores (AMD EPYC)
VASP, r²SCAN, ground state and a hole in Rb1's 3d, RbCl, 26 atoms, 450 eV, 2×2×2 k-points: 2.7 min on 16 virtual CPU cores (AMD EPYC)
```

## Valence photoemission of Rb3Er2Cl3O12, polymorph S25

An X-ray ejects a valence electron from close to a nucleus, where its orbital is much as in the free atom. So the spectrum is the density of filled states, with each element's s, p, d and f parts weighted by that atomic shell's cross-section: I(E) = Σ (σ/s) × D(E), with s the share that is explained below. The weights fall at different rates as the photons harden, so two photon energies tell the orbitals apart.

The states are from r²SCAN, at a cutoff of 500 eV, on the structure that r²SCAN+rVV10 relaxed, and are repeated in LAK, a meta-GGA of another design, for an error bar. Their energies are Kohn–Sham levels, which put localised bands at too small a binding energy. Spin–orbit splitting, satellites, lifetimes and the angle of emission are left out. Spectra are broadened to 0.6 eV at half height.

A cross-section is for a whole electron, while D(E) counts only the part of each state that lies inside the atoms' spheres. So each cross-section is divided by the share of the free atom's orbital that lies inside the same sphere. That is rough where the share is small, as for a cation's empty outer shells.

Nothing bound by more than 34 eV is shown. The line of Er 4f is missing too, since that shell is frozen, though it would lie among these bands and could be the tallest.

Polymorph S25 has the space group P1 and 40 atoms in its cell. The 4f shell of Er is frozen in the core, without spin.

Spins in S25 are parallel (ferromagnetic), as relaxed, which need not be the lowest order; in O2 are parallel (ferromagnetic), as relaxed, which need not be the lowest order. No phase here has a Hubbard U.

They made up the lowest mixture of competing phases at 0 K in the learned potential of the structure search. DFT may favour another mixture, so a sample that split could hold other phases, with other spectra.

The cross-sections are calculated for free atoms in their ground configurations, in the Hartree–Fock–Slater model, without relativity. For each electron of a shell l they are σ = (4π²αω/3)[l R(l − 1)² + (l + 1) R(l + 1)²]/(2l + 1), with R the radial dipole integral to the continuum. Each orbital is given the cross-section of the element's outermost shell of that kind. Where the filled s or p shell beneath is in the valence too, states within 6 eV of that deep band's peak are given the deep shell's cross-section instead. A d or f part with no such shell in the valence is mostly the neighbours' tails, and gets no weight.

| Shell | Level in the free atom (eV) | Barns per electron at 1.5 keV | Barns per electron at 6 keV | Radius set for the sphere (Å) | Share inside it |
| --- | --- | --- | --- | --- | --- |
| O 2s | -29.2 | 934 | 18.3 | 0.85 | 0.85 |
| O 2p | -14.2 | 63.5 | 0.31 | 0.85 | 0.778 |
| Cl 3s | -24.7 | 1230 | 44.4 | 1.1 | 0.851 |
| Cl 3p | -12.3 | 378 | 3.89 | 1.1 | 0.719 |
| Rb 5s | -4.0 | 94.8 | 5.84 | 1.45 | 0.0643 |
| Rb 4s | -35.6 | 1690 | 105 | 1.45 | 0.981 |
| Rb 5p | -2.5 | 39.7 | 1.16 | 1.45 | 0.0171 |
| Rb 4p | -20.1 | 1380 | 40.5 | 1.45 | 0.94 |
| Rb 4d | -1.8 | 39.5 | 0.28 | 1.45 | 0.128 |
| Er 6s | -5.1 | 170 | 12.6 | 1.45 | 0.146 |
| Er 6p | -2.9 | 71.7 | 4.4 | 1.45 | 0.0349 |
| Er 5p | -29.9 | 1940 | 119 | 1.45 | 0.973 |
| Er 5d | -4.1 | 707 | 18.3 | 1.45 | 0.619 |

### Rb3Er2Cl3O12, polymorph S25

In r²SCAN, on a 5×4×2 mesh, the highest filled level is at 0.6624 eV. The settings and the last cycles are below, and then, as a sample of VASP's projections, those of the highest filled band of spin up at the first k-point. The atoms are 24 O, 6 Cl, 6 Rb, 4 Er, in that order.

```
ENCUT = 500
ISMEAR = 0
SIGMA = 0.03
ISPIN = 2
METAGGA = R2SCAN
LORBIT = 1
RWIGS = 0.85 1.1 1.45 1.45

       N       E                     dE             d eps       ncg     rms          rms(c)
DAV:   4    -0.475648377150E+03    0.35884E-04   -0.79327E-05 13896   0.704E-02    0.473E-01
DAV:   5    -0.475648393881E+03   -0.16731E-04   -0.24859E-04 16096   0.674E-02
   1 F= -.47564839E+03 E0= -.47564839E+03  d E =-.330888E-10  mag=    16.0000

band   146 # energy    0.65891395 # occ.  1.00000000
ion      s     py     pz     px    dxy    dyz    dz2    dxz  x2-y2  fy3x2   fxyz   fyz2    fz3   fxz2   fzx2    fx3    tot
    1  0.000  0.005  0.001  0.000  0.000  0.000  0.000  0.000  0.000  0.000  0.000  0.000  0.000  0.000  0.000  0.000  0.006
    2  0.000  0.042  0.052  0.006  0.000  0.000  0.000  0.000  0.000  0.000  0.000  0.000  0.000  0.000  0.000  0.000  0.101
    3  0.000  0.000  0.000  0.001  0.000  0.000  0.000  0.000  0.000  0.000  0.000  0.000  0.000  0.000  0.000  0.000  0.002
    4  0.000  0.000  0.000  0.000  0.000  0.000  0.000  0.000  0.000  0.000  0.000  0.000  0.000  0.000  0.000  0.000  0.000
    5  0.000  0.000  0.000  0.000  0.000  0.000  0.000  0.000  0.000  0.000  0.000  0.000  0.000  0.000  0.000  0.000  0.000
    6  0.000  0.171  0.021  0.030  0.000  0.000  0.000  0.000  0.000  0.000  0.000  0.000  0.000  0.000  0.000  0.000  0.222
    7  0.000  0.000  0.000  0.000  0.000  0.000  0.000  0.000  0.000  0.000  0.000  0.000  0.000  0.000  0.000  0.000  0.000
    8  0.000  0.000  0.000  0.000  0.000  0.000  0.000  0.000  0.000  0.000  0.000  0.000  0.000  0.000  0.000  0.000  0.000
    9  0.000  0.000  0.000  0.000  0.000  0.000  0.000  0.000  0.000  0.000  0.000  0.000  0.000  0.000  0.000  0.000  0.000
   10  0.000  0.000  0.000  0.000  0.000  0.000  0.000  0.000  0.000  0.000  0.000  0.000  0.000  0.000  0.000  0.000  0.000
   11  0.000  0.000  0.000  0.000  0.000  0.000  0.000  0.000  0.000  0.000  0.000  0.000  0.000  0.000  0.000  0.000  0.000
   12  0.000  0.000  0.000  0.000  0.000  0.000  0.000  0.000  0.000  0.000  0.000  0.000  0.000  0.000  0.000  0.000  0.000
   13  0.000  0.000  0.000  0.001  0.000  0.000  0.000  0.000  0.000  0.000  0.000  0.000  0.000  0.000  0.000  0.000  0.002
   14  0.000  0.173  0.023  0.031  0.000  0.000  0.000  0.000  0.000  0.000  0.000  0.000  0.000  0.000  0.000  0.000  0.228
   15  0.000  0.004  0.001  0.000  0.000  0.000  0.000  0.000  0.000  0.000  0.000  0.000  0.000  0.000  0.000  0.000  0.005
   16  0.000  0.000  0.000  0.000  0.000  0.000  0.000  0.000  0.000  0.000  0.000  0.000  0.000  0.000  0.000  0.000  0.000
   17  0.000  0.000  0.000  0.000  0.000  0.000  0.000  0.000  0.000  0.000  0.000  0.000  0.000  0.000  0.000  0.000  0.000
   18  0.000  0.040  0.051  0.006  0.000  0.000  0.000  0.000  0.000  0.000  0.000  0.000  0.000  0.000  0.000  0.000  0.097
   19  0.000  0.000  0.000  0.000  0.000  0.000  0.000  0.000  0.000  0.000  0.000  0.000  0.000  0.000  0.000  0.000  0.000
   20  0.000  0.000  0.000  0.000  0.000  0.000  0.000  0.000  0.000  0.000  0.000  0.000  0.000  0.000  0.000  0.000  0.000
   21  0.000  0.000  0.000  0.000  0.000  0.000  0.000  0.000  0.000  0.000  0.000  0.000  0.000  0.000  0.000  0.000  0.000
   22  0.000  0.000  0.000  0.000  0.000  0.000  0.000  0.000  0.000  0.000  0.000  0.000  0.000  0.000  0.000  0.000  0.000
   23  0.000  0.000  0.000  0.000  0.000  0.000  0.000  0.000  0.000  0.000  0.000  0.000  0.000  0.000  0.000  0.000  0.000
   24  0.000  0.000  0.000  0.000  0.000  0.000  0.000  0.000  0.000  0.000  0.000  0.000  0.000  0.000  0.000  0.000  0.000
   25  0.000  0.000  0.000  0.000  0.000  0.000  0.000  0.000  0.000  0.000  0.000  0.000  0.000  0.000  0.000  0.000  0.000
   26  0.000  0.000  0.000  0.000  0.000  0.000  0.000  0.000  0.000  0.000  0.000  0.000  0.000  0.000  0.000  0.000  0.001
   27  0.000  0.000  0.000  0.000  0.000  0.000  0.000  0.000  0.000  0.000  0.000  0.000  0.000  0.000  0.000  0.000  0.000
   28  0.000  0.000  0.001  0.002  0.000  0.000  0.000  0.000  0.000  0.000  0.000  0.000  0.000  0.000  0.000  0.000  0.003
   29  0.000  0.000  0.000  0.000  0.000  0.000  0.000  0.000  0.000  0.000  0.000  0.000  0.000  0.000  0.000  0.000  0.000
   30  0.000  0.000  0.001  0.002  0.000  0.000  0.000  0.000  0.000  0.000  0.000  0.000  0.000  0.000  0.000  0.000  0.003
   31  0.000  0.000  0.000  0.000  0.000  0.000  0.000  0.000  0.000  0.000  0.000  0.000  0.000  0.000  0.000  0.000  0.000
   32  0.000  0.000  0.000  0.000  0.000  0.000  0.000  0.000  0.000  0.000  0.000  0.000  0.000  0.000  0.000  0.000  0.001
   33  0.000  0.000  0.000  0.000  0.000  0.001  0.000  0.000  0.000  0.000  0.000  0.000  0.000  0.000  0.000  0.000  0.002
   34  0.000  0.000  0.000  0.000  0.000  0.000  0.000  0.000  0.000  0.000  0.000  0.000  0.000  0.000  0.000  0.000  0.000
   35  0.000  0.000  0.000  0.000  0.000  0.000  0.000  0.000  0.000  0.000  0.000  0.000  0.000  0.000  0.000  0.000  0.001
   36  0.000  0.001  0.000  0.000  0.000  0.001  0.000  0.000  0.000  0.000  0.000  0.000  0.000  0.000  0.000  0.000  0.002
   37  0.001  0.000  0.000  0.000  0.000  0.000  0.000  0.000  0.000  0.000  0.000  0.000  0.000  0.000  0.000  0.000  0.004
   38  0.001  0.000  0.000  0.000  0.000  0.000  0.000  0.000  0.000  0.000  0.000  0.000  0.000  0.000  0.000  0.000  0.004
   39  0.000  0.006  0.000  0.001  0.018  0.002  0.000  0.001  0.002  0.000  0.000  0.002  0.000  0.000  0.000  0.000  0.035
   40  0.000  0.006  0.000  0.001  0.019  0.001  0.000  0.001  0.003  0.000  0.000  0.002  0.000  0.000  0.000  0.000  0.036
tot    0.005  0.449  0.153  0.083  0.039  0.005  0.002  0.003  0.005  0.001  0.001  0.005  0.000  0.001  0.001  0.001  0.755
```

In LAK, on a 5×4×2 mesh, the highest filled level is at 0.6877 eV. The settings and the last cycles are below, and then, as a sample of VASP's projections, those of the highest filled band of spin up at the first k-point. The atoms are 24 O, 6 Cl, 6 Rb, 4 Er, in that order.

```
ENCUT = 500
ISMEAR = 0
SIGMA = 0.03
ISPIN = 2
METAGGA = LAK
LORBIT = 1
RWIGS = 0.85 1.1 1.45 1.45

       N       E                     dE             d eps       ncg     rms          rms(c)
DAV:  25     0.145163381329E+03    0.12825E-03   -0.58206E-05 13928   0.740E-02    0.122E-02
DAV:  26     0.145163348775E+03   -0.32554E-04   -0.39373E-05 13024   0.682E-02
   1 F= 0.14516335E+03 E0= 0.14516335E+03  d E =-.237910E-14  mag=    15.9999

band   146 # energy    0.68470824 # occ.  1.00000000
ion      s     py     pz     px    dxy    dyz    dz2    dxz  x2-y2  fy3x2   fxyz   fyz2    fz3   fxz2   fzx2    fx3    tot
    1  0.000  0.004  0.001  0.000  0.000  0.000  0.000  0.000  0.000  0.000  0.000  0.000  0.000  0.000  0.000  0.000  0.005
    2  0.000  0.042  0.051  0.006  0.000  0.000  0.000  0.000  0.000  0.000  0.000  0.000  0.000  0.000  0.000  0.000  0.100
    3  0.000  0.000  0.000  0.001  0.000  0.000  0.000  0.000  0.000  0.000  0.000  0.000  0.000  0.000  0.000  0.000  0.002
    4  0.000  0.000  0.000  0.000  0.000  0.000  0.000  0.000  0.000  0.000  0.000  0.000  0.000  0.000  0.000  0.000  0.000
    5  0.000  0.000  0.000  0.000  0.000  0.000  0.000  0.000  0.000  0.000  0.000  0.000  0.000  0.000  0.000  0.000  0.000
    6  0.000  0.171  0.022  0.029  0.000  0.000  0.000  0.000  0.000  0.000  0.000  0.000  0.000  0.000  0.000  0.000  0.223
    7  0.000  0.000  0.000  0.000  0.000  0.000  0.000  0.000  0.000  0.000  0.000  0.000  0.000  0.000  0.000  0.000  0.000
    8  0.000  0.000  0.000  0.000  0.000  0.000  0.000  0.000  0.000  0.000  0.000  0.000  0.000  0.000  0.000  0.000  0.000
    9  0.000  0.000  0.000  0.000  0.000  0.000  0.000  0.000  0.000  0.000  0.000  0.000  0.000  0.000  0.000  0.000  0.000
   10  0.000  0.000  0.000  0.000  0.000  0.000  0.000  0.000  0.000  0.000  0.000  0.000  0.000  0.000  0.000  0.000  0.000
   11  0.000  0.000  0.000  0.000  0.000  0.000  0.000  0.000  0.000  0.000  0.000  0.000  0.000  0.000  0.000  0.000  0.000
   12  0.000  0.000  0.000  0.000  0.000  0.000  0.000  0.000  0.000  0.000  0.000  0.000  0.000  0.000  0.000  0.000  0.000
   13  0.000  0.000  0.000  0.001  0.000  0.000  0.000  0.000  0.000  0.000  0.000  0.000  0.000  0.000  0.000  0.000  0.002
   14  0.000  0.174  0.024  0.031  0.000  0.000  0.000  0.000  0.000  0.000  0.000  0.000  0.000  0.000  0.000  0.000  0.230
   15  0.000  0.004  0.001  0.000  0.000  0.000  0.000  0.000  0.000  0.000  0.000  0.000  0.000  0.000  0.000  0.000  0.005
   16  0.000  0.000  0.000  0.000  0.000  0.000  0.000  0.000  0.000  0.000  0.000  0.000  0.000  0.000  0.000  0.000  0.000
   17  0.000  0.000  0.000  0.000  0.000  0.000  0.000  0.000  0.000  0.000  0.000  0.000  0.000  0.000  0.000  0.000  0.000
   18  0.000  0.040  0.050  0.006  0.000  0.000  0.000  0.000  0.000  0.000  0.000  0.000  0.000  0.000  0.000  0.000  0.096
   19  0.000  0.000  0.000  0.000  0.000  0.000  0.000  0.000  0.000  0.000  0.000  0.000  0.000  0.000  0.000  0.000  0.000
   20  0.000  0.000  0.000  0.000  0.000  0.000  0.000  0.000  0.000  0.000  0.000  0.000  0.000  0.000  0.000  0.000  0.000
   21  0.000  0.000  0.000  0.000  0.000  0.000  0.000  0.000  0.000  0.000  0.000  0.000  0.000  0.000  0.000  0.000  0.000
   22  0.000  0.000  0.000  0.000  0.000  0.000  0.000  0.000  0.000  0.000  0.000  0.000  0.000  0.000  0.000  0.000  0.000
   23  0.000  0.000  0.000  0.000  0.000  0.000  0.000  0.000  0.000  0.000  0.000  0.000  0.000  0.000  0.000  0.000  0.000
   24  0.000  0.000  0.000  0.000  0.000  0.000  0.000  0.000  0.000  0.000  0.000  0.000  0.000  0.000  0.000  0.000  0.000
   25  0.000  0.000  0.000  0.000  0.000  0.000  0.000  0.000  0.000  0.000  0.000  0.000  0.000  0.000  0.000  0.000  0.000
   26  0.000  0.000  0.000  0.000  0.000  0.000  0.000  0.000  0.000  0.000  0.000  0.000  0.000  0.000  0.000  0.000  0.000
   27  0.000  0.000  0.000  0.000  0.000  0.000  0.000  0.000  0.000  0.000  0.000  0.000  0.000  0.000  0.000  0.000  0.000
   28  0.000  0.000  0.001  0.002  0.000  0.000  0.000  0.000  0.000  0.000  0.000  0.000  0.000  0.000  0.000  0.000  0.003
   29  0.000  0.000  0.000  0.000  0.000  0.000  0.000  0.000  0.000  0.000  0.000  0.000  0.000  0.000  0.000  0.000  0.000
   30  0.000  0.000  0.001  0.001  0.000  0.000  0.000  0.000  0.000  0.000  0.000  0.000  0.000  0.000  0.000  0.000  0.003
   31  0.000  0.000  0.000  0.000  0.000  0.000  0.000  0.000  0.000  0.000  0.000  0.000  0.000  0.000  0.000  0.000  0.000
   32  0.000  0.000  0.000  0.000  0.000  0.000  0.000  0.000  0.000  0.000  0.000  0.000  0.000  0.000  0.000  0.000  0.001
   33  0.000  0.000  0.000  0.000  0.000  0.001  0.000  0.000  0.000  0.000  0.000  0.000  0.000  0.000  0.000  0.000  0.002
   34  0.000  0.000  0.000  0.000  0.000  0.000  0.000  0.000  0.000  0.000  0.000  0.000  0.000  0.000  0.000  0.000  0.000
   35  0.000  0.000  0.000  0.000  0.000  0.000  0.000  0.000  0.000  0.000  0.000  0.000  0.000  0.000  0.000  0.000  0.001
   36  0.000  0.001  0.000  0.000  0.000  0.001  0.000  0.000  0.000  0.000  0.000  0.000  0.000  0.000  0.000  0.000  0.002
   37  0.001  0.000  0.000  0.000  0.000  0.000  0.000  0.000  0.000  0.000  0.000  0.000  0.000  0.000  0.000  0.000  0.004
   38  0.001  0.000  0.000  0.000  0.000  0.000  0.000  0.000  0.000  0.000  0.000  0.000  0.000  0.000  0.000  0.000  0.004
   39  0.000  0.006  0.000  0.001  0.018  0.002  0.000  0.001  0.002  0.000  0.000  0.002  0.000  0.000  0.000  0.000  0.035
   40  0.000  0.006  0.000  0.001  0.019  0.001  0.000  0.001  0.003  0.000  0.000  0.002  0.000  0.000  0.000  0.000  0.036
tot    0.005  0.450  0.153  0.081  0.039  0.005  0.002  0.003  0.005  0.001  0.001  0.005  0.000  0.001  0.001  0.001  0.753
```

The filled states of r²SCAN, per eV and atom, summed from VASP's projections with a Gaussian of standard deviation 0.15 eV, and the two spectra in barns per eV and atom, are below. Rows with next to no filled states are left out.

| Binding energy (eV) | O s | O p | O d | Cl s | Cl p | Rb s | Rb p | Rb d | Er s | Er p | Er d | Er f | At 1.5 keV | At 6 keV |
| --- | --- | --- | --- | --- | --- | --- | --- | --- | --- | --- | --- | --- | --- | --- |
| -0.4 | 0.000 | 0.001 | 0.000 | 0.000 | 0.000 | 0.000 | 0.000 | 0.000 | 0.000 | 0.000 | 0.000 | 0.000 | 2.55 | 0.0634 |
| -0.2 | 0.000 | 0.020 | 0.000 | 0.000 | 0.000 | 0.000 | 0.000 | 0.000 | 0.000 | 0.000 | 0.001 | 0.000 | 8.78 | 0.217 |
| 0.0 | 0.000 | 0.092 | 0.000 | 0.000 | 0.002 | 0.000 | 0.000 | 0.000 | 0.001 | 0.002 | 0.006 | 0.002 | 19 | 0.468 |
| 0.2 | 0.000 | 0.139 | 0.000 | 0.000 | 0.005 | 0.000 | 0.001 | 0.001 | 0.001 | 0.002 | 0.007 | 0.003 | 29.2 | 0.719 |
| 0.4 | 0.000 | 0.154 | 0.000 | 0.000 | 0.007 | 0.000 | 0.001 | 0.001 | 0.001 | 0.003 | 0.008 | 0.003 | 38 | 0.946 |
| 0.6 | 0.000 | 0.200 | 0.000 | 0.000 | 0.009 | 0.000 | 0.001 | 0.001 | 0.001 | 0.004 | 0.011 | 0.004 | 47.1 | 1.2 |
| 0.8 | 0.001 | 0.227 | 0.000 | 0.000 | 0.012 | 0.000 | 0.001 | 0.001 | 0.002 | 0.006 | 0.013 | 0.004 | 57.7 | 1.47 |
| 1.0 | 0.001 | 0.199 | 0.000 | 0.000 | 0.023 | 0.000 | 0.001 | 0.000 | 0.002 | 0.006 | 0.014 | 0.004 | 77.7 | 1.81 |
| 1.2 | 0.001 | 0.194 | 0.000 | 0.000 | 0.077 | 0.000 | 0.002 | 0.001 | 0.002 | 0.006 | 0.019 | 0.004 | 124 | 2.48 |
| 1.4 | 0.001 | 0.208 | 0.000 | 0.000 | 0.226 | 0.000 | 0.006 | 0.002 | 0.003 | 0.006 | 0.027 | 0.004 | 201 | 3.54 |
| 1.6 | 0.001 | 0.181 | 0.000 | 0.000 | 0.421 | 0.001 | 0.011 | 0.003 | 0.003 | 0.006 | 0.026 | 0.003 | 277 | 4.59 |
| 1.8 | 0.001 | 0.167 | 0.000 | 0.000 | 0.473 | 0.001 | 0.013 | 0.004 | 0.003 | 0.007 | 0.028 | 0.002 | 311 | 5.12 |
| 2.0 | 0.001 | 0.151 | 0.000 | 0.000 | 0.391 | 0.002 | 0.011 | 0.004 | 0.002 | 0.007 | 0.031 | 0.002 | 298 | 5.08 |
| 2.2 | 0.001 | 0.165 | 0.000 | 0.000 | 0.316 | 0.002 | 0.009 | 0.003 | 0.003 | 0.008 | 0.034 | 0.002 | 269 | 4.82 |
| 2.4 | 0.001 | 0.301 | 0.002 | 0.000 | 0.267 | 0.002 | 0.007 | 0.002 | 0.005 | 0.009 | 0.034 | 0.001 | 238 | 4.39 |
| 2.6 | 0.001 | 0.528 | 0.005 | 0.000 | 0.194 | 0.001 | 0.005 | 0.001 | 0.006 | 0.007 | 0.025 | 0.001 | 191 | 3.49 |
| 2.8 | 0.000 | 0.548 | 0.006 | 0.000 | 0.090 | 0.001 | 0.003 | 0.001 | 0.004 | 0.003 | 0.012 | 0.000 | 126 | 2.16 |
| 3.0 | 0.000 | 0.340 | 0.004 | 0.000 | 0.019 | 0.000 | 0.001 | 0.000 | 0.001 | 0.001 | 0.002 | 0.000 | 63.1 | 0.961 |
| 3.2 | 0.000 | 0.085 | 0.001 | 0.000 | 0.002 | 0.000 | 0.000 | 0.000 | 0.000 | 0.000 | 0.000 | 0.000 | 22.8 | 0.296 |
| 3.4 | 0.000 | 0.005 | 0.000 | 0.000 | 0.000 | 0.000 | 0.000 | 0.000 | 0.000 | 0.000 | 0.000 | 0.000 | 5.65 | 0.0619 |
| 3.8 | 0.000 | 0.001 | 0.000 | 0.000 | 0.000 | 0.000 | 0.000 | 0.000 | 0.000 | 0.000 | 0.000 | 0.000 | 1.59 | 0.0397 |
| 4.0 | 0.000 | 0.011 | 0.000 | 0.000 | 0.000 | 0.000 | 0.000 | 0.000 | 0.000 | 0.000 | 0.001 | 0.000 | 5.14 | 0.135 |
| 4.2 | 0.000 | 0.054 | 0.000 | 0.000 | 0.000 | 0.000 | 0.000 | 0.000 | 0.001 | 0.001 | 0.004 | 0.000 | 10.8 | 0.293 |
| 4.4 | 0.000 | 0.070 | 0.000 | 0.000 | 0.001 | 0.000 | 0.000 | 0.000 | 0.001 | 0.001 | 0.005 | 0.000 | 16.2 | 0.472 |
| 4.6 | 0.000 | 0.068 | 0.000 | 0.000 | 0.000 | 0.000 | 0.000 | 0.000 | 0.001 | 0.002 | 0.006 | 0.000 | 22.1 | 0.702 |
| 4.8 | 0.001 | 0.123 | 0.001 | 0.000 | 0.000 | 0.000 | 0.000 | 0.000 | 0.003 | 0.004 | 0.009 | 0.001 | 27.8 | 0.941 |
| 5.0 | 0.001 | 0.107 | 0.001 | 0.000 | 0.000 | 0.000 | 0.000 | 0.000 | 0.005 | 0.003 | 0.007 | 0.001 | 29.7 | 1.03 |
| 5.2 | 0.001 | 0.089 | 0.001 | 0.000 | 0.000 | 0.000 | 0.001 | 0.000 | 0.004 | 0.003 | 0.005 | 0.000 | 30 | 0.977 |
| 5.4 | 0.005 | 0.127 | 0.001 | 0.000 | 0.001 | 0.000 | 0.002 | 0.000 | 0.003 | 0.002 | 0.004 | 0.000 | 31.7 | 0.89 |
| 5.6 | 0.009 | 0.180 | 0.001 | 0.000 | 0.001 | 0.000 | 0.005 | 0.000 | 0.002 | 0.001 | 0.003 | 0.000 | 29.1 | 0.707 |
| 5.8 | 0.003 | 0.067 | 0.000 | 0.000 | 0.001 | 0.000 | 0.002 | 0.000 | 0.000 | 0.000 | 0.001 | 0.000 | 18.1 | 0.403 |
| 6.0 | 0.000 | 0.005 | 0.000 | 0.000 | 0.000 | 0.000 | 0.000 | 0.000 | 0.000 | 0.000 | 0.000 | 0.000 | 6.87 | 0.143 |
| 6.2 | 0.000 | 0.001 | 0.000 | 0.000 | 0.000 | 0.000 | 0.000 | 0.000 | 0.000 | 0.000 | 0.000 | 0.000 | 2.83 | 0.0369 |
| 6.4 | 0.000 | 0.026 | 0.001 | 0.000 | 0.000 | 0.000 | 0.000 | 0.000 | 0.000 | 0.000 | 0.000 | 0.000 | 5.68 | 0.0355 |
| 6.6 | 0.000 | 0.147 | 0.003 | 0.000 | 0.000 | 0.000 | 0.000 | 0.000 | 0.000 | 0.000 | 0.000 | 0.000 | 13.1 | 0.0799 |
| 6.8 | 0.001 | 0.277 | 0.006 | 0.000 | 0.000 | 0.000 | 0.000 | 0.000 | 0.000 | 0.000 | 0.000 | 0.000 | 21.1 | 0.137 |
| 7.0 | 0.001 | 0.300 | 0.007 | 0.000 | 0.000 | 0.000 | 0.001 | 0.000 | 0.000 | 0.000 | 0.000 | 0.000 | 25.7 | 0.183 |
| 7.2 | 0.002 | 0.301 | 0.007 | 0.000 | 0.000 | 0.000 | 0.001 | 0.000 | 0.000 | 0.000 | 0.000 | 0.000 | 25.5 | 0.196 |
| 7.4 | 0.002 | 0.231 | 0.005 | 0.000 | 0.000 | 0.000 | 0.001 | 0.000 | 0.000 | 0.000 | 0.000 | 0.000 | 20.2 | 0.163 |
| 7.6 | 0.001 | 0.098 | 0.002 | 0.000 | 0.000 | 0.000 | 0.001 | 0.000 | 0.000 | 0.000 | 0.000 | 0.000 | 12.9 | 0.115 |
| 7.8 | 0.001 | 0.020 | 0.000 | 0.000 | 0.000 | 0.000 | 0.000 | 0.000 | 0.000 | 0.000 | 0.000 | 0.000 | 11.4 | 0.139 |
| 8.0 | 0.008 | 0.068 | 0.001 | 0.000 | 0.000 | 0.000 | 0.000 | 0.000 | 0.000 | 0.000 | 0.000 | 0.000 | 20.8 | 0.305 |
| 8.2 | 0.023 | 0.192 | 0.003 | 0.000 | 0.000 | 0.000 | 0.002 | 0.000 | 0.000 | 0.000 | 0.000 | 0.000 | 34.9 | 0.532 |
| 8.4 | 0.024 | 0.209 | 0.003 | 0.000 | 0.000 | 0.000 | 0.004 | 0.000 | 0.000 | 0.000 | 0.000 | 0.000 | 41 | 0.646 |
| 8.6 | 0.016 | 0.147 | 0.002 | 0.000 | 0.000 | 0.000 | 0.005 | 0.000 | 0.000 | 0.000 | 0.000 | 0.000 | 40.4 | 0.701 |
| 8.8 | 0.008 | 0.088 | 0.001 | 0.000 | 0.000 | 0.000 | 0.003 | 0.000 | 0.000 | 0.000 | 0.000 | 0.000 | 65.9 | 1.47 |
| 9.0 | 0.012 | 0.194 | 0.003 | 0.000 | 0.000 | 0.000 | 0.027 | 0.000 | 0.000 | 0.000 | 0.000 | 0.000 | 192 | 4.98 |
| 9.2 | 0.025 | 0.474 | 0.008 | 0.001 | 0.000 | 0.000 | 0.226 | 0.000 | 0.000 | 0.000 | 0.000 | 0.000 | 471 | 12.9 |
| 9.4 | 0.018 | 0.490 | 0.008 | 0.003 | 0.001 | 0.000 | 0.584 | 0.000 | 0.000 | 0.000 | 0.000 | 0.000 | 818 | 23.1 |
| 9.6 | 0.009 | 0.380 | 0.006 | 0.004 | 0.002 | 0.000 | 0.766 | 0.000 | 0.000 | 0.000 | 0.000 | 0.000 | 1070 | 30.6 |
| 9.8 | 0.007 | 0.322 | 0.005 | 0.005 | 0.002 | 0.000 | 0.808 | 0.000 | 0.000 | 0.000 | 0.000 | 0.000 | 1140 | 32.9 |
| 10.0 | 0.006 | 0.239 | 0.004 | 0.005 | 0.002 | 0.000 | 0.775 | 0.000 | 0.000 | 0.000 | 0.000 | 0.000 | 1020 | 29.4 |
| 10.2 | 0.004 | 0.115 | 0.002 | 0.003 | 0.001 | 0.000 | 0.492 | 0.000 | 0.000 | 0.000 | 0.000 | 0.000 | 704 | 20.4 |
| 10.4 | 0.001 | 0.034 | 0.001 | 0.001 | 0.000 | 0.000 | 0.151 | 0.000 | 0.000 | 0.000 | 0.000 | 0.000 | 348 | 10.1 |
| 10.6 | 0.000 | 0.004 | 0.000 | 0.000 | 0.000 | 0.000 | 0.016 | 0.000 | 0.000 | 0.000 | 0.000 | 0.000 | 114 | 3.33 |
| 10.8 | 0.000 | 0.000 | 0.000 | 0.000 | 0.000 | 0.000 | 0.000 | 0.000 | 0.000 | 0.000 | 0.000 | 0.000 | 23.8 | 0.693 |
| 13.6 | 0.000 | 0.000 | 0.000 | 0.016 | 0.000 | 0.000 | 0.000 | 0.000 | 0.000 | 0.000 | 0.000 | 0.000 | 79.3 | 2.85 |
| 13.8 | 0.000 | 0.000 | 0.000 | 0.125 | 0.000 | 0.000 | 0.002 | 0.000 | 0.000 | 0.000 | 0.000 | 0.000 | 203 | 7.29 |
| 14.0 | 0.001 | 0.000 | 0.000 | 0.266 | 0.000 | 0.000 | 0.004 | 0.000 | 0.000 | 0.000 | 0.000 | 0.000 | 341 | 12.2 |
| 14.2 | 0.001 | 0.000 | 0.000 | 0.328 | 0.000 | 0.000 | 0.004 | 0.000 | 0.000 | 0.001 | 0.000 | 0.000 | 409 | 14.6 |
| 14.4 | 0.012 | 0.002 | 0.000 | 0.271 | 0.000 | 0.000 | 0.003 | 0.000 | 0.000 | 0.001 | 0.000 | 0.000 | 375 | 12.7 |
| 14.6 | 0.100 | 0.015 | 0.001 | 0.082 | 0.000 | 0.000 | 0.001 | 0.000 | 0.000 | 0.000 | 0.000 | 0.000 | 303 | 8.83 |
| 14.8 | 0.245 | 0.037 | 0.002 | 0.006 | 0.000 | 0.000 | 0.000 | 0.000 | 0.000 | 0.000 | 0.000 | 0.000 | 258 | 5.99 |
| 15.0 | 0.222 | 0.033 | 0.002 | 0.000 | 0.000 | 0.000 | 0.000 | 0.000 | 0.000 | 0.000 | 0.000 | 0.000 | 210 | 4.29 |
| 15.2 | 0.089 | 0.013 | 0.001 | 0.000 | 0.000 | 0.000 | 0.000 | 0.000 | 0.000 | 0.000 | 0.000 | 0.000 | 151 | 3.12 |
| 15.4 | 0.063 | 0.003 | 0.000 | 0.000 | 0.000 | 0.000 | 0.000 | 0.000 | 0.000 | 0.003 | 0.000 | 0.000 | 149 | 3.43 |
| 15.6 | 0.192 | 0.005 | 0.000 | 0.000 | 0.000 | 0.000 | 0.001 | 0.000 | 0.000 | 0.012 | 0.002 | 0.001 | 217 | 5.34 |
| 15.8 | 0.247 | 0.004 | 0.000 | 0.001 | 0.000 | 0.000 | 0.001 | 0.000 | 0.001 | 0.021 | 0.005 | 0.001 | 276 | 7.09 |
| 16.0 | 0.209 | 0.002 | 0.000 | 0.001 | 0.000 | 0.000 | 0.001 | 0.000 | 0.002 | 0.023 | 0.006 | 0.002 | 280 | 7.47 |
| 16.2 | 0.189 | 0.001 | 0.000 | 0.001 | 0.000 | 0.000 | 0.001 | 0.000 | 0.003 | 0.023 | 0.006 | 0.002 | 238 | 6.52 |
| 16.4 | 0.123 | 0.001 | 0.000 | 0.000 | 0.000 | 0.000 | 0.001 | 0.000 | 0.002 | 0.015 | 0.005 | 0.001 | 160 | 4.42 |
| 16.6 | 0.020 | 0.000 | 0.000 | 0.000 | 0.000 | 0.000 | 0.000 | 0.000 | 0.000 | 0.002 | 0.001 | 0.000 | 81.2 | 2.17 |
| 16.8 | 0.009 | 0.001 | 0.000 | 0.000 | 0.000 | 0.000 | 0.000 | 0.000 | 0.000 | 0.000 | 0.000 | 0.000 | 67.8 | 1.47 |
| 17.0 | 0.097 | 0.012 | 0.001 | 0.000 | 0.000 | 0.000 | 0.000 | 0.000 | 0.000 | 0.000 | 0.000 | 0.000 | 135 | 2.65 |
| 17.2 | 0.269 | 0.034 | 0.003 | 0.000 | 0.000 | 0.000 | 0.000 | 0.000 | 0.000 | 0.000 | 0.000 | 0.000 | 212 | 4.12 |
| 17.4 | 0.241 | 0.030 | 0.003 | 0.000 | 0.000 | 0.000 | 0.000 | 0.000 | 0.000 | 0.000 | 0.000 | 0.000 | 204 | 3.95 |
| 17.6 | 0.078 | 0.010 | 0.001 | 0.000 | 0.000 | 0.000 | 0.000 | 0.000 | 0.000 | 0.000 | 0.000 | 0.000 | 118 | 2.29 |
| 17.8 | 0.007 | 0.001 | 0.000 | 0.000 | 0.000 | 0.000 | 0.000 | 0.000 | 0.000 | 0.000 | 0.000 | 0.000 | 41.3 | 0.801 |
| 20.6 | 0.002 | 0.000 | 0.000 | 0.000 | 0.000 | 0.000 | 0.000 | 0.000 | 0.000 | 0.001 | 0.000 | 0.000 | 33.9 | 1.47 |
| 20.8 | 0.027 | 0.002 | 0.000 | 0.000 | 0.000 | 0.000 | 0.000 | 0.000 | 0.000 | 0.020 | 0.000 | 0.000 | 98 | 4.21 |
| 21.0 | 0.092 | 0.007 | 0.001 | 0.000 | 0.000 | 0.000 | 0.000 | 0.000 | 0.001 | 0.065 | 0.001 | 0.000 | 164 | 6.95 |
| 21.2 | 0.093 | 0.007 | 0.001 | 0.000 | 0.000 | 0.000 | 0.000 | 0.000 | 0.000 | 0.057 | 0.001 | 0.000 | 160 | 6.7 |
| 21.4 | 0.029 | 0.002 | 0.000 | 0.000 | 0.000 | 0.000 | 0.000 | 0.000 | 0.000 | 0.015 | 0.000 | 0.000 | 92.5 | 3.81 |
| 21.6 | 0.002 | 0.000 | 0.000 | 0.000 | 0.000 | 0.000 | 0.000 | 0.000 | 0.000 | 0.001 | 0.000 | 0.000 | 31.6 | 1.28 |
| 22.2 | 0.000 | 0.000 | 0.000 | 0.000 | 0.000 | 0.000 | 0.000 | 0.000 | 0.000 | 0.004 | 0.000 | 0.000 | 104 | 6.38 |
| 22.4 | 0.000 | 0.000 | 0.000 | 0.000 | 0.000 | 0.000 | 0.000 | 0.000 | 0.000 | 0.090 | 0.000 | 0.000 | 357 | 21.9 |
| 22.6 | 0.003 | 0.002 | 0.000 | 0.000 | 0.000 | 0.000 | 0.000 | 0.000 | 0.000 | 0.427 | 0.000 | 0.000 | 738 | 45.2 |
| 22.8 | 0.006 | 0.003 | 0.000 | 0.000 | 0.000 | 0.000 | 0.000 | 0.000 | 0.000 | 0.633 | 0.000 | 0.000 | 968 | 59.2 |
| 23.0 | 0.010 | 0.002 | 0.000 | 0.000 | 0.000 | 0.000 | 0.000 | 0.000 | 0.000 | 0.459 | 0.000 | 0.000 | 887 | 54 |
| 23.2 | 0.015 | 0.002 | 0.000 | 0.000 | 0.000 | 0.000 | 0.000 | 0.000 | 0.000 | 0.285 | 0.000 | 0.000 | 669 | 40.4 |
| 23.4 | 0.019 | 0.002 | 0.000 | 0.000 | 0.000 | 0.000 | 0.000 | 0.000 | 0.000 | 0.235 | 0.000 | 0.000 | 495 | 29.5 |
| 23.6 | 0.021 | 0.002 | 0.000 | 0.000 | 0.000 | 0.000 | 0.000 | 0.000 | 0.000 | 0.162 | 0.000 | 0.000 | 381 | 22.2 |
| 23.8 | 0.035 | 0.003 | 0.000 | 0.000 | 0.000 | 0.000 | 0.000 | 0.000 | 0.000 | 0.127 | 0.000 | 0.000 | 309 | 17.5 |
| 24.0 | 0.038 | 0.003 | 0.000 | 0.000 | 0.000 | 0.000 | 0.000 | 0.000 | 0.000 | 0.126 | 0.000 | 0.000 | 243 | 13.6 |
| 24.2 | 0.018 | 0.001 | 0.000 | 0.000 | 0.000 | 0.000 | 0.000 | 0.000 | 0.000 | 0.062 | 0.000 | 0.000 | 151 | 8.37 |
| 24.4 | 0.003 | 0.000 | 0.000 | 0.000 | 0.000 | 0.000 | 0.000 | 0.000 | 0.000 | 0.009 | 0.000 | 0.000 | 61.8 | 3.43 |
| 25.4 | 0.000 | 0.000 | 0.000 | 0.000 | 0.000 | 0.002 | 0.000 | 0.000 | 0.000 | 0.000 | 0.000 | 0.000 | 36.4 | 2.26 |
| 25.6 | 0.000 | 0.000 | 0.000 | 0.000 | 0.000 | 0.035 | 0.000 | 0.000 | 0.000 | 0.000 | 0.000 | 0.000 | 131 | 8.13 |
| 25.8 | 0.000 | 0.000 | 0.000 | 0.000 | 0.000 | 0.173 | 0.000 | 0.000 | 0.000 | 0.000 | 0.000 | 0.000 | 295 | 18.3 |
| 26.0 | 0.000 | 0.000 | 0.000 | 0.000 | 0.000 | 0.312 | 0.000 | 0.000 | 0.000 | 0.000 | 0.000 | 0.000 | 448 | 27.8 |
| 26.2 | 0.000 | 0.000 | 0.000 | 0.000 | 0.000 | 0.311 | 0.000 | 0.000 | 0.000 | 0.000 | 0.000 | 0.000 | 512 | 31.8 |
| 26.4 | 0.000 | 0.000 | 0.000 | 0.000 | 0.000 | 0.326 | 0.000 | 0.000 | 0.000 | 0.000 | 0.000 | 0.000 | 467 | 29 |
| 26.6 | 0.000 | 0.000 | 0.000 | 0.000 | 0.000 | 0.201 | 0.000 | 0.000 | 0.000 | 0.000 | 0.000 | 0.000 | 317 | 19.7 |
| 26.8 | 0.000 | 0.000 | 0.000 | 0.000 | 0.000 | 0.031 | 0.000 | 0.000 | 0.000 | 0.000 | 0.000 | 0.000 | 140 | 8.71 |
| 27.0 | 0.000 | 0.000 | 0.000 | 0.000 | 0.000 | 0.001 | 0.000 | 0.000 | 0.000 | 0.000 | 0.000 | 0.000 | 36.9 | 2.29 |
| 27.8 | 0.001 | 0.000 | 0.000 | 0.000 | 0.000 | 0.000 | 0.000 | 0.000 | 0.000 | 0.000 | 0.000 | 0.000 | 26.4 | 0.508 |
| 28.0 | 0.036 | 0.010 | 0.001 | 0.000 | 0.000 | 0.000 | 0.000 | 0.000 | 0.000 | 0.000 | 0.000 | 0.000 | 95.8 | 1.84 |
| 28.2 | 0.211 | 0.059 | 0.008 | 0.000 | 0.000 | 0.000 | 0.000 | 0.000 | 0.000 | 0.000 | 0.000 | 0.000 | 201 | 3.86 |
| 28.4 | 0.328 | 0.092 | 0.013 | 0.000 | 0.000 | 0.000 | 0.000 | 0.000 | 0.000 | 0.000 | 0.000 | 0.000 | 245 | 4.71 |
| 28.6 | 0.152 | 0.043 | 0.006 | 0.000 | 0.000 | 0.000 | 0.000 | 0.000 | 0.000 | 0.000 | 0.000 | 0.000 | 175 | 3.36 |
| 28.8 | 0.019 | 0.005 | 0.001 | 0.000 | 0.000 | 0.000 | 0.000 | 0.000 | 0.000 | 0.000 | 0.000 | 0.000 | 73.1 | 1.41 |
| 29.0 | 0.001 | 0.000 | 0.000 | 0.000 | 0.000 | 0.000 | 0.000 | 0.000 | 0.000 | 0.000 | 0.000 | 0.000 | 21.7 | 0.418 |
| 29.2 | 0.001 | 0.000 | 0.000 | 0.000 | 0.000 | 0.000 | 0.000 | 0.000 | 0.000 | 0.000 | 0.000 | 0.000 | 29 | 0.559 |
| 29.4 | 0.035 | 0.008 | 0.001 | 0.000 | 0.000 | 0.000 | 0.000 | 0.000 | 0.000 | 0.000 | 0.000 | 0.000 | 98.1 | 1.89 |
| 29.6 | 0.217 | 0.051 | 0.007 | 0.000 | 0.000 | 0.000 | 0.000 | 0.000 | 0.000 | 0.000 | 0.000 | 0.000 | 207 | 4 |
| 29.8 | 0.345 | 0.081 | 0.010 | 0.000 | 0.000 | 0.000 | 0.000 | 0.000 | 0.000 | 0.000 | 0.000 | 0.000 | 254 | 4.91 |
| 30.0 | 0.158 | 0.037 | 0.005 | 0.000 | 0.000 | 0.000 | 0.000 | 0.000 | 0.000 | 0.000 | 0.000 | 0.000 | 181 | 3.5 |
| 30.2 | 0.019 | 0.005 | 0.001 | 0.000 | 0.000 | 0.000 | 0.000 | 0.000 | 0.000 | 0.000 | 0.000 | 0.000 | 75.2 | 1.45 |
| 30.4 | 0.001 | 0.000 | 0.000 | 0.000 | 0.000 | 0.000 | 0.000 | 0.000 | 0.000 | 0.000 | 0.000 | 0.000 | 18 | 0.348 |

The peaks at 1.5 keV are below. A peak's place in LAK is the energy that has the same share of the electrons above it.

| Phase | Binding energy (eV) | In LAK (eV) | Height (b/eV per atom) | Made of |
| --- | --- | --- | --- | --- |
| S25 | 1.8 ± 0.1 | 1.9 | 311 | Cl p 70%, Er d 11% |
| S25 | 5.4 ± <0.1 | 5.4 | 31.7 | O p 32%, Er d 16%, O s 15%, Er p 14%, Rb p 11% |
| S25 | 9.8 ± 0.1 | 9.9 | 1140 | Rb p 96% |
| S25 | 14.2 ± 0.3 | 14.5 | 409 | Cl s 95% |
| S25 | 15.9 ± 0.5 | 16.4 | 285 | O s 82%, Er p 15% |
| S25 | 17.3 ± 0.5 | 17.8 | 221 | O s 99% |
| S25 | 21.1 ± 0.3 | 21.4 | 173 | Er p 54%, O s 45% |
| S25 | 22.8 ± <0.1 | 22.8 | 968 | Er p 99% |
| S25 | 26.2 ± 0.1 | 26.3 | 512 | Rb s 100% |
| S25 | 28.4 ± 0.4 | 28.8 | 245 | O s 98% |
| S25 | 29.8 ± 0.5 | 30.3 | 254 | O s 98% |

### O2, a competing phase

In r²SCAN, on a 8×7×3 mesh, the highest filled level is at -2.1304 eV. The settings and the last cycles are below, and then, as a sample of VASP's projections, those of the highest filled band of spin up at the first k-point. The atoms are 8 O, in that order.

```
ENCUT = 500
ISMEAR = 0
SIGMA = 0.03
ISPIN = 2
METAGGA = R2SCAN
LORBIT = 1
RWIGS = 0.85

       N       E                     dE             d eps       ncg     rms          rms(c)
DAV:  18    -0.482714605809E+02    0.90596E-05   -0.53140E-07  5632   0.965E-03    0.284E-03
DAV:  19    -0.482714602096E+02    0.37132E-06   -0.13976E-07  5548   0.465E-03
   1 F= -.48271460E+02 E0= -.48271460E+02  d E =-.260623E-20  mag=     8.0000

band    28 # energy   -2.13035812 # occ.  1.00000000
ion      s     py     pz     px    dxy    dyz    dz2    dxz  x2-y2    tot
    1  0.000  0.000  0.000  0.100  0.001  0.000  0.000  0.001  0.000  0.102
    2  0.000  0.000  0.000  0.098  0.001  0.000  0.000  0.001  0.000  0.099
    3  0.000  0.000  0.000  0.098  0.001  0.000  0.000  0.001  0.000  0.100
    4  0.000  0.000  0.000  0.101  0.001  0.000  0.000  0.001  0.000  0.103
    5  0.000  0.000  0.000  0.098  0.001  0.000  0.000  0.001  0.000  0.100
    6  0.000  0.000  0.000  0.101  0.001  0.000  0.000  0.001  0.000  0.103
    7  0.000  0.000  0.000  0.100  0.001  0.000  0.000  0.001  0.000  0.102
    8  0.000  0.000  0.000  0.098  0.001  0.000  0.000  0.001  0.000  0.099
tot    0.000  0.001  0.000  0.795  0.004  0.000  0.000  0.006  0.000  0.806
```

In LAK, on a 8×7×3 mesh, the highest filled level is at -2.2055 eV. The settings and the last cycles are below, and then, as a sample of VASP's projections, those of the highest filled band of spin up at the first k-point. The atoms are 8 O, in that order.

```
ENCUT = 500
ISMEAR = 0
SIGMA = 0.03
ISPIN = 2
METAGGA = LAK
LORBIT = 1
RWIGS = 0.85

       N       E                     dE             d eps       ncg     rms          rms(c)
DAV:  17    -0.385572684961E+02   -0.40351E-04   -0.29037E-06  6456   0.233E-02    0.376E-03
DAV:  18    -0.385572664244E+02    0.20716E-05   -0.16550E-06  5940   0.133E-02
   1 F= -.38557266E+02 E0= -.38557266E+02  d E =-.121067E-18  mag=     8.0000

band    28 # energy   -2.20546869 # occ.  1.00000000
ion      s     py     pz     px    dxy    dyz    dz2    dxz  x2-y2    tot
    1  0.000  0.000  0.000  0.100  0.001  0.000  0.000  0.001  0.000  0.102
    2  0.000  0.000  0.000  0.098  0.001  0.000  0.000  0.001  0.000  0.099
    3  0.000  0.000  0.000  0.098  0.001  0.000  0.000  0.001  0.000  0.100
    4  0.000  0.000  0.000  0.101  0.001  0.000  0.000  0.001  0.000  0.102
    5  0.000  0.000  0.000  0.098  0.001  0.000  0.000  0.001  0.000  0.100
    6  0.000  0.000  0.000  0.101  0.001  0.000  0.000  0.001  0.000  0.102
    7  0.000  0.000  0.000  0.100  0.001  0.000  0.000  0.001  0.000  0.102
    8  0.000  0.000  0.000  0.098  0.001  0.000  0.000  0.001  0.000  0.099
tot    0.000  0.001  0.000  0.795  0.004  0.000  0.000  0.006  0.000  0.805
```

The filled states of r²SCAN, per eV and atom, summed from VASP's projections with a Gaussian of standard deviation 0.15 eV, and the two spectra in barns per eV and atom, are below. Rows with next to no filled states are left out.

| Binding energy (eV) | O s | O p | O d | At 1.5 keV | At 6 keV |
| --- | --- | --- | --- | --- | --- |
| -0.4 | 0.000 | 0.002 | 0.000 | 4.23 | 0.0207 |
| -0.2 | 0.000 | 0.062 | 0.001 | 17.8 | 0.0873 |
| 0.0 | 0.000 | 0.502 | 0.006 | 44.5 | 0.219 |
| 0.2 | 0.000 | 1.110 | 0.014 | 69.9 | 0.346 |
| 0.4 | 0.001 | 1.047 | 0.014 | 73.7 | 0.366 |
| 0.6 | 0.001 | 0.729 | 0.010 | 55.8 | 0.279 |
| 0.8 | 0.000 | 0.299 | 0.004 | 30.7 | 0.154 |
| 1.0 | 0.000 | 0.048 | 0.001 | 11.6 | 0.0586 |
| 1.2 | 0.000 | 0.003 | 0.000 | 2.86 | 0.0145 |
| 3.8 | 0.000 | 0.004 | 0.000 | 4.28 | 0.0225 |
| 4.0 | 0.000 | 0.078 | 0.002 | 16.1 | 0.0856 |
| 4.2 | 0.001 | 0.441 | 0.010 | 36.9 | 0.201 |
| 4.4 | 0.003 | 0.832 | 0.020 | 54.5 | 0.306 |
| 4.6 | 0.004 | 0.695 | 0.016 | 57.3 | 0.342 |
| 4.8 | 0.005 | 0.495 | 0.011 | 51.5 | 0.336 |
| 5.0 | 0.008 | 0.533 | 0.012 | 44.2 | 0.311 |
| 5.2 | 0.005 | 0.347 | 0.008 | 34 | 0.266 |
| 5.4 | 0.003 | 0.096 | 0.002 | 30.9 | 0.331 |
| 5.6 | 0.020 | 0.168 | 0.003 | 49.9 | 0.664 |
| 5.8 | 0.057 | 0.486 | 0.007 | 78.5 | 1.08 |
| 6.0 | 0.057 | 0.506 | 0.008 | 86.3 | 1.18 |
| 6.2 | 0.035 | 0.334 | 0.005 | 72.9 | 0.976 |
| 6.4 | 0.022 | 0.233 | 0.004 | 69.3 | 0.865 |
| 6.6 | 0.033 | 0.503 | 0.009 | 97.4 | 1.11 |
| 6.8 | 0.066 | 1.281 | 0.023 | 134 | 1.41 |
| 7.0 | 0.046 | 1.323 | 0.024 | 134 | 1.31 |
| 7.2 | 0.017 | 0.815 | 0.015 | 101 | 0.894 |
| 7.4 | 0.010 | 0.613 | 0.011 | 73.2 | 0.585 |
| 7.6 | 0.011 | 0.683 | 0.012 | 56.3 | 0.432 |
| 7.8 | 0.007 | 0.363 | 0.007 | 36.1 | 0.277 |
| 8.0 | 0.001 | 0.049 | 0.001 | 15.3 | 0.118 |
| 8.2 | 0.000 | 0.001 | 0.000 | 3.83 | 0.0297 |
| 12.0 | 0.019 | 0.003 | 0.000 | 124 | 2.4 |
| 12.2 | 0.245 | 0.037 | 0.002 | 339 | 6.56 |
| 12.4 | 0.710 | 0.106 | 0.006 | 531 | 10.3 |
| 12.6 | 0.551 | 0.083 | 0.004 | 485 | 9.4 |
| 12.8 | 0.147 | 0.022 | 0.001 | 263 | 5.09 |
| 13.0 | 0.013 | 0.002 | 0.000 | 85.5 | 1.66 |
| 14.4 | 0.013 | 0.002 | 0.000 | 118 | 2.29 |
| 14.6 | 0.219 | 0.027 | 0.003 | 342 | 6.65 |
| 14.8 | 0.758 | 0.094 | 0.009 | 560 | 10.9 |
| 15.0 | 0.617 | 0.077 | 0.007 | 521 | 10.1 |
| 15.2 | 0.137 | 0.017 | 0.002 | 278 | 5.39 |
| 15.4 | 0.008 | 0.001 | 0.000 | 85.4 | 1.66 |
| 25.4 | 0.001 | 0.000 | 0.000 | 51.3 | 0.988 |
| 25.6 | 0.046 | 0.013 | 0.002 | 219 | 4.22 |
| 25.8 | 0.493 | 0.139 | 0.019 | 511 | 9.83 |
| 26.0 | 0.959 | 0.271 | 0.037 | 649 | 12.5 |
| 26.2 | 0.346 | 0.098 | 0.013 | 450 | 8.67 |
| 26.4 | 0.024 | 0.007 | 0.001 | 171 | 3.3 |
| 26.8 | 0.001 | 0.000 | 0.000 | 55.1 | 1.06 |
| 27.0 | 0.044 | 0.010 | 0.001 | 222 | 4.28 |
| 27.2 | 0.496 | 0.117 | 0.015 | 523 | 10.1 |
| 27.4 | 1.002 | 0.237 | 0.031 | 673 | 13 |
| 27.6 | 0.370 | 0.087 | 0.011 | 471 | 9.09 |
| 27.8 | 0.025 | 0.006 | 0.001 | 180 | 3.48 |

The peaks at 1.5 keV are below. A peak's place in LAK is the energy that has the same share of the electrons above it.

| Phase | Binding energy (eV) | In LAK (eV) | Height (b/eV per atom) | Made of |
| --- | --- | --- | --- | --- |
| O2 | 0.3 ± <0.1 | 0.3 | 75.1 | O p 99% |
| O2 | 4.5 ± <0.1 | 4.5 | 57.7 | O p 94% |
| O2 | 6.0 ± 0.1 | 5.9 | 86.3 | O s 60%, O p 40% |
| O2 | 6.9 ± 0.1 | 7.0 | 140 | O p 64%, O s 36% |
| O2 | 12.5 ± 0.3 | 12.8 | 542 | O s 99% |
| O2 | 14.9 ± 0.5 | 15.4 | 579 | O s 99% |
| O2 | 26.0 ± 0.3 | 26.3 | 649 | O s 98% |
| O2 | 27.4 ± 0.5 | 27.9 | 673 | O s 98% |

### RbCl, a competing phase

In r²SCAN, on a 7×7×7 mesh, the highest filled level is at -1.3487 eV. The settings and the last cycles are below, and then, as a sample of VASP's projections, those of the highest filled band at the first k-point. The atoms are 1 Cl, 1 Rb, in that order.

```
ENCUT = 500
ISMEAR = 0
SIGMA = 0.03
METAGGA = R2SCAN
LORBIT = 1
RWIGS = 1.1 1.45

       N       E                     dE             d eps       ncg     rms          rms(c)
DAV:   7    -0.266328167818E+02   -0.23506E-05   -0.15819E-06   896   0.734E-03    0.215E-02
DAV:   8    -0.266328182402E+02   -0.14585E-05   -0.77826E-07   880   0.620E-03
   1 F= -.26632818E+02 E0= -.26632818E+02  d E =-.390892E-20

band     8 # energy   -1.34869641 # occ.  2.00000000
ion      s     py     pz     px    dxy    dyz    dz2    dxz  x2-y2  fy3x2   fxyz   fyz2    fz3   fxz2   fzx2    fx3    tot
    1  0.000  0.203  0.203  0.202  0.000  0.000  0.000  0.000  0.000  0.000  0.000  0.000  0.000  0.000  0.000  0.000  0.609
    2 -0.000  0.004  0.004  0.004  0.000  0.000  0.000  0.000  0.000  0.000  0.000  0.000  0.001  0.000  0.000  0.000  0.014
tot   -0.000  0.207  0.207  0.206  0.000  0.000  0.000  0.000  0.000  0.000  0.000  0.000  0.001  0.000  0.000  0.000  0.623
```

In LAK, on a 7×7×7 mesh, the highest filled level is at -1.4435 eV. The settings and the last cycles are below, and then, as a sample of VASP's projections, those of the highest filled band at the first k-point. The atoms are 1 Cl, 1 Rb, in that order.

```
ENCUT = 500
ISMEAR = 0
SIGMA = 0.03
METAGGA = LAK
LORBIT = 1
RWIGS = 1.1 1.45

       N       E                     dE             d eps       ncg     rms          rms(c)
DAV:  11     0.136045474997E+02    0.25116E-05   -0.47993E-06   928   0.163E-02    0.237E-02
DAV:  12     0.136045481363E+02    0.63662E-06   -0.83658E-06  1008   0.154E-02
   1 F= 0.13604548E+02 E0= 0.13604548E+02  d E =-.310729E-14

band     8 # energy   -1.44352465 # occ.  2.00000000
ion      s     py     pz     px    dxy    dyz    dz2    dxz  x2-y2  fy3x2   fxyz   fyz2    fz3   fxz2   fzx2    fx3    tot
    1  0.000  0.407  0.103  0.100  0.000  0.000  0.000  0.000  0.000  0.000  0.000  0.000  0.000  0.000  0.000  0.000  0.610
    2  0.000  0.008  0.002  0.002  0.000  0.000  0.000  0.000  0.000  0.001  0.000  0.001  0.000  0.000  0.000  0.000  0.014
tot    0.000  0.414  0.105  0.102  0.000  0.000  0.000  0.000  0.000  0.001  0.000  0.001  0.000  0.000  0.000  0.000  0.624
```

The filled states of r²SCAN, per eV and atom, summed from VASP's projections with a Gaussian of standard deviation 0.15 eV, and the two spectra in barns per eV and atom, are below. Rows with next to no filled states are left out.

| Binding energy (eV) | Cl s | Cl p | Rb s | Rb p | Rb d | At 1.5 keV | At 6 keV |
| --- | --- | --- | --- | --- | --- | --- | --- |
| -0.4 | 0.000 | 0.004 | 0.000 | 0.000 | 0.000 | 75.1 | 0.949 |
| -0.2 | 0.000 | 0.144 | 0.000 | 0.004 | 0.001 | 323 | 4.1 |
| 0.0 | 0.000 | 1.221 | 0.000 | 0.039 | 0.008 | 819 | 10.4 |
| 0.2 | 0.000 | 2.917 | 0.002 | 0.093 | 0.028 | 1250 | 16 |
| 0.4 | 0.001 | 2.350 | 0.008 | 0.067 | 0.026 | 1210 | 15.6 |
| 0.6 | 0.001 | 1.240 | 0.014 | 0.026 | 0.012 | 807 | 10.5 |
| 0.8 | 0.000 | 0.499 | 0.008 | 0.007 | 0.004 | 395 | 5.24 |
| 1.0 | 0.000 | 0.077 | 0.002 | 0.001 | 0.001 | 140 | 1.88 |
| 1.2 | 0.000 | 0.003 | 0.000 | 0.000 | 0.000 | 33.2 | 0.448 |
| 7.6 | 0.000 | 0.000 | 0.000 | 0.006 | 0.000 | 455 | 13.4 |
| 7.8 | 0.004 | 0.001 | 0.000 | 0.332 | 0.000 | 1910 | 56.3 |
| 8.0 | 0.029 | 0.007 | 0.000 | 3.220 | 0.000 | 4460 | 131 |
| 8.2 | 0.042 | 0.019 | 0.000 | 6.299 | 0.000 | 5790 | 170 |
| 8.4 | 0.012 | 0.012 | 0.000 | 2.769 | 0.000 | 4220 | 124 |
| 8.6 | 0.001 | 0.002 | 0.000 | 0.305 | 0.000 | 1740 | 51.1 |
| 8.8 | 0.000 | 0.000 | 0.000 | 0.008 | 0.000 | 405 | 11.9 |
| 12.0 | 0.002 | 0.000 | 0.000 | 0.000 | 0.000 | 141 | 5.07 |
| 12.2 | 0.100 | 0.000 | 0.000 | 0.001 | 0.000 | 591 | 21.2 |
| 12.4 | 1.033 | 0.000 | 0.001 | 0.015 | 0.001 | 1340 | 48.4 |
| 12.6 | 1.880 | 0.000 | 0.002 | 0.029 | 0.001 | 1660 | 59.7 |
| 12.8 | 0.603 | 0.000 | 0.001 | 0.010 | 0.000 | 1110 | 40 |
| 13.0 | 0.034 | 0.000 | 0.000 | 0.001 | 0.000 | 405 | 14.6 |
| 24.2 | 0.000 | 0.000 | 0.034 | 0.000 | 0.000 | 568 | 35.3 |
| 24.4 | 0.000 | 0.000 | 0.696 | 0.000 | 0.000 | 1610 | 100 |
| 24.6 | 0.000 | 0.000 | 2.387 | 0.000 | 0.000 | 2470 | 154 |
| 24.8 | 0.000 | 0.000 | 1.385 | 0.000 | 0.000 | 2050 | 127 |
| 25.0 | 0.000 | 0.000 | 0.136 | 0.000 | 0.000 | 916 | 56.9 |
| 25.2 | 0.000 | 0.000 | 0.002 | 0.000 | 0.000 | 221 | 13.7 |

The peaks at 1.5 keV are below. A peak's place in LAK is the energy that has the same share of the electrons above it.

| Phase | Binding energy (eV) | In LAK (eV) | Height (b/eV per atom) | Made of |
| --- | --- | --- | --- | --- |
| RbCl | 0.3 ± <0.1 | 0.3 | 1300 | Cl p 87%, Rb p 11% |
| RbCl | 8.2 ± <0.1 | 8.2 | 5790 | Rb p 99% |
| RbCl | 12.6 ± 0.2 | 12.8 | 1660 | Cl s 98% |
| RbCl | 24.6 ± <0.1 | 24.6 | 2470 | Rb s 100% |

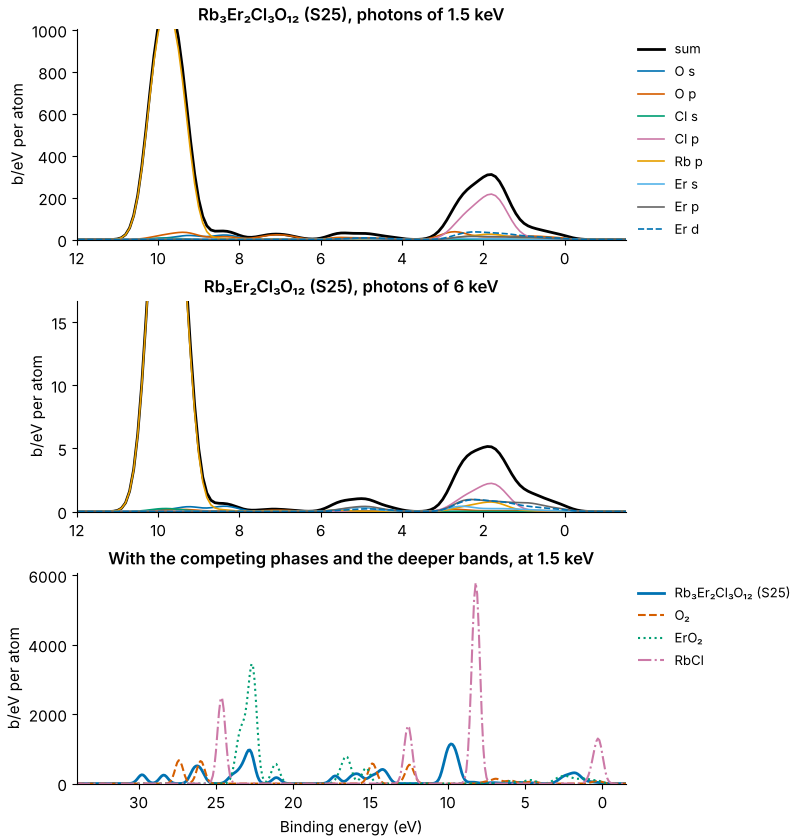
The valence photoemission of Rb3Er2Cl3O12 (S25) in r²SCAN without spin–orbit coupling, by orbital at two photon energies, and beside its competing phases. Each crystal's energies are counted from its own valence top, or Fermi level if it has no gap, and lines are drawn 0.6 eV wide. The first two panels are scaled to the upper band, so a deeper peak may run off them.

### Wall times

Each is the whole time from the start to the converged result. Like runs can differ several times over from one machine to another.

```
VASP, r²SCAN, valence states, Rb3Er2Cl3O12 (S25), 40 atoms, 500 eV, 5×4×2 k-points: 143.6 min on 16 virtual CPU cores (Intel(R) Xeon(R) Processor)
VASP, LAK, valence states, Rb3Er2Cl3O12 (S25), 40 atoms, 500 eV, 5×4×2 k-points: 47.4 min on 16 virtual CPU cores (AMD EPYC)
VASP, r²SCAN, valence states, O2, 8 atoms, 500 eV, 8×7×3 k-points: 1.4 min on 16 virtual CPU cores (AMD EPYC)
VASP, LAK, valence states, O2, 8 atoms, 500 eV, 8×7×3 k-points: 1.6 min on 16 virtual CPU cores (AMD EPYC)
VASP, r²SCAN, valence states, RbCl, 2 atoms, 500 eV, 7×7×7 k-points: 0.50 min on 16 virtual CPU cores (Intel(R) Xeon(R) Processor @ 2.80GHz)
VASP, LAK, valence states, RbCl, 2 atoms, 500 eV, 7×7×7 k-points: 0.40 min on 16 virtual CPU cores (AMD EPYC)
```

## X-ray absorption at the K edges of Rb3Er2Cl3O12, polymorph S25

At a K edge an X-ray lifts a 1s electron into the empty states that have p character at the same atom. The edge's place follows the atom's charge, and its shape the neighbours' arrangement, so it is a fingerprint of the site that needs no long-range order. An electron-loss spectrum at small angles has the same shape.

The hole pulls those states down, so it is put in. For each absorbing site a supercell is converged in r²SCAN at a cutoff of 450 eV, with the atoms held and one electron taken from that atom's 1s shell. With that density held, many more bands are found on a mesh at least as fine, and VASP sums the dipole transitions into the imaginary permittivity ε₂. It prints that multiplied by the factor CH_AMPLIFICATION, and the cross-section is σ = ωε₂V/c, with V the supercell's volume.

A transition's energy is the cost of making the hole, plus the empty level's own energy, which in a metal is counted from the Fermi level. That holds a constant of the absorber's PAW file, so only differences between crystals have meaning. The absorbing atom can have a fuller PAW file than the others, with its hole or without, so one supercell's energy and count of electrons can differ from one absorbing element to the next. The holes are made on sites that are picked to differ in the ground state's core levels and in neighbours, and each stands for the sites that are most like it in both. Quadrupole transitions, spin–orbit coupling, vibrations, multiplets and the hole's lifetime are left out.

Polymorph S25 has the space group P1 and 40 atoms in its cell. The 4f shell of Er is frozen in the core, without spin.

Spins in S25 are parallel (ferromagnetic), as relaxed, which need not be the lowest order; in O2 are parallel (ferromagnetic), as relaxed, which need not be the lowest order. No phase here has a Hubbard U.

They made up the lowest mixture of competing phases at 0 K in the learned potential of the structure search. DFT may favour another mixture, so a sample that split could hold other phases, with other spectra.

### Rb3Er2Cl3O12, polymorph S25

Within 0.02 Å its space group is P1, and its cell of 40 atoms has these vectors in Å, which fix x, y and z: a₁ = (6.3499, 0.0117, -0.0235); a₂ = (1.0257, 6.5234, 0.0217); a₃ = (2.4290, 1.0627, 20.1036). Each atom's number in VASP's tables for this cell (a supercell has its own), its site and its fractional coordinates are:

(This output is printed above, under “Field gradients and hyperfine fields at the nuclei of Rb3Er2Cl3O12, polymorph S25”.)

(This table is printed above, under “Field gradients and hyperfine fields at the nuclei of Rb3Er2Cl3O12, polymorph S25”.)

Its holes are made in a supercell of 120 atoms, in which a hole's images lie at least 9.9 Å away. The electron leaves the cell, whose charge a uniform background cancels.

With this electronic permittivity, from r²SCAN for independent particles, the images' energy is 0.476 eV.

```
  frequency dependent      REAL DIELECTRIC FUNCTION (independent particle, no local field effects) density-density
     E(ev)        X           Y           Z
  ------------------------------------------------
    0.000000    2.662568    2.692159    2.777385
```

Only the diagonal is shown and used.

A hole in O2's 1s shell, on a 3×2×1 mesh, with a net moment of 48 μB before it. The net moment is held, since making a hole flips no spin. The settings with the hole are below, and then the last cycles without it and with it.

(This output is printed above, under “Core-level photoemission of Rb3Er2Cl3O12, polymorph S25”.)

The transitions use 1860 bands on a 3×2×2 mesh, and are amplified 10000 times. These are VASP's rows round the strongest, with the energy in eV on its own scale and ε₂ along xx, yy and zz, cut of the off-diagonal columns, which aren't used:

```
    518.303500342867      0.001279303548      0.000005891572      0.000073772865
    518.325795862954      0.010072423836      0.000052702218      0.000607133861
    518.348091383041      0.054326051767      0.000327437096      0.003421794255
    518.370386903128      0.202184757292      0.001431179841      0.013287255969
    518.392682423215      0.525026500390      0.004483187487      0.035892607427
    518.414977943302      0.966459457686      0.010297167440      0.068433305813
    518.437273463388      1.285975854019      0.017729914118      0.093945454318
    518.459568983475      1.260298500403      0.023243657873      0.095097180793
    518.481864503562      0.920893333528      0.023480347056      0.072818625605
    518.504160023649      0.507857410884      0.019492553962      0.044137822284
    518.526455543736      0.235392997172      0.019492486908      0.026746817766
    518.548751063822      0.164706041128      0.038032012338      0.031188292719
    518.571046583909      0.244232652611      0.086244161271      0.059962924524
```

In the strongest row the mean of xx, yy and zz is 0.466, so before any further broadening σ = 518.4 eV × (0.466/10000) × 2498 Å³/(ħc = 1973.3 eV Å) = 3.06 Mb, as 1 Å² is 100 Mb. The table's scale differs from the bands' by a constant, and on theirs that row is at 3.73 eV.

With the PAW file's arbitrary constant, the hole changes the energy by (-1508.628) − (-1380.624) = -128.003 eV, and the lowest empty level is at -0.257 eV. So on the scale with that constant, which isn't the photon's energy, the transitions begin at -128.260 eV. This site stands for O2, O6, O14, O18.

A hole in O3's 1s shell, on a 3×2×1 mesh, with a net moment of 48 μB before it. The net moment is held, since making a hole flips no spin. The hole pulls an empty level down to the valence top or below it, and the gap, which is negative if an empty level of one spin lies under a filled one of the other, goes from 0.23 to 0.04 eV. Electrons flow into that level, and the charge may spread. The settings with the hole are below, and then the last cycles without it and with it.

(This output is printed above, under “Core-level photoemission of Rb3Er2Cl3O12, polymorph S25”.)

The transitions use 1860 bands on a 3×2×2 mesh, and are amplified 10000 times. These are VASP's rows round the strongest, with the energy in eV on its own scale and ε₂ along xx, yy and zz, cut of the off-diagonal columns, which aren't used:

```
    513.213509997845      0.002040516752      0.003446934031      0.013513826104
    513.235762867065      0.009540152597      0.022529818956      0.089594618358
    513.258015736286      0.046447103789      0.118384821088      0.460361659403
    513.280268605506      0.171328405348      0.443097993414      1.697597972353
    513.302521474727      0.438873323379      1.139174871928      4.333239395917
    513.324774343948      0.764648160148      1.987505726521      7.536247353527
    513.347027213168      0.900601696134      2.342522647418      8.870315073875
    513.369280082389      0.715463973078      1.861781711947      7.045850696897
    513.391532951609      0.383035179793      0.997055798226      3.772427764035
    513.413785820830      0.138141524568      0.359685593177      1.360771941922
    513.436038690051      0.033556671464      0.087395133909      0.330627153821
    513.458291559271      0.005490076943      0.014301921826      0.054106217673
    513.480544428492      0.000604946615      0.001576310290      0.005963506815
```

In the strongest row the mean of xx, yy and zz is 4.04, so before any further broadening σ = 513.3 eV × (4.04/10000) × 2498 Å³/(ħc = 1973.3 eV Å) = 26.2 Mb, as 1 Å² is 100 Mb. The table's scale differs from the bands' by a constant, and on theirs that row is at -1.36 eV.

With the PAW file's arbitrary constant, the hole changes the energy by (-1505.554) − (-1380.629) = -124.925 eV, and the lowest empty level is at -1.360 eV. So on the scale with that constant, which isn't the photon's energy, the transitions begin at -126.285 eV. This site stands for O1, O3, O13, O15.

A hole in O9's 1s shell, on a 3×2×1 mesh, with a net moment of 48 μB before it. The atom's own moment goes from 0.58 to 0.15 μB. The net moment is held, since making a hole flips no spin. The hole pulls an empty level down to the valence top or below it, and the gap, which is negative if an empty level of one spin lies under a filled one of the other, goes from 0.28 to 0.02 eV. Electrons flow into that level, and the charge may spread. The settings with the hole are below, and then the last cycles without it and with it.

(This output is printed above, under “Core-level photoemission of Rb3Er2Cl3O12, polymorph S25”.)

The transitions use 1860 bands on a 3×2×2 mesh, and are amplified 10000 times. These are VASP's rows round the strongest, with the energy in eV on its own scale and ε₂ along xx, yy and zz, cut of the off-diagonal columns, which aren't used:

```
    513.652179328266      0.000035441514      0.003925040291      0.003724934864
    513.674627508853      0.000313897034      0.034763058832      0.032990771351
    513.697075689441      0.001857741753      0.205738243842      0.195249278735
    513.719523870029      0.007346942629      0.813645541815      0.772164058705
    513.741972050616      0.019415613893      2.150198925649      2.040576585342
    513.764420231204      0.034286154037      3.797040219977      3.603457308471
    513.786868411791      0.040458481506      4.480587002108      4.252154385657
    513.809316592379      0.031902413663      3.533033758773      3.352909438608
    513.831764772967      0.016809726859      1.861589024793      1.766679514220
    513.854212953554      0.005918626271      0.655455145940      0.622037931428
    513.876661134142      0.001392529228      0.154214526509      0.146352149089
    513.899109314730      0.000218932813      0.024245476662      0.023009356609
    513.921557495317      0.000023000672      0.002547178017      0.002417313491
```

In the strongest row the mean of xx, yy and zz is 2.92, so before any further broadening σ = 513.8 eV × (2.92/10000) × 2498 Å³/(ħc = 1973.3 eV Å) = 19 Mb, as 1 Å² is 100 Mb. The table's scale differs from the bands' by a constant, and on theirs that row is at -0.92 eV.

With the PAW file's arbitrary constant, the hole changes the energy by (-1504.302) − (-1380.705) = -123.597 eV, and the lowest empty level is at -1.601 eV. So on the scale with that constant, which isn't the photon's energy, the transitions begin at -125.198 eV. This site stands for O4, O5, O7, O8, O9, O10, O11, O12, O16, O17, O19, O20, O21, O22, O23, O24.

A hole in Cl1's 1s shell, on a 3×2×1 mesh, with a net moment of 48 μB before it. The net moment is held, since making a hole flips no spin. The hole pulls an empty level down to the valence top or below it, and the gap, which is negative if an empty level of one spin lies under a filled one of the other, goes from 0.23 to 0.03 eV. Electrons flow into that level, and the charge may spread. The settings with the hole are below, and then the last cycles without it and with it.

```
ENCUT = 450
LREAL = Auto
NBANDS = 438
ISMEAR = 0
SIGMA = 0.03
ISPIN = 2
METAGGA = R2SCAN
ICORELEVEL = 2
CLNT = 2
CLN = 1
CLL = 0
CLZ = 1
NELECT = 792.0
NUPDOWN = 48

       N       E                     dE             d eps       ncg     rms          rms(c)
DAV:  23    -0.138063291507E+04    0.50488E-03   -0.15334E-03  9075   0.144E-01    0.720E-02
DAV:  24    -0.138063287511E+04    0.39960E-04   -0.71487E-04  6390   0.921E-02
   1 F= -.13806329E+04 E0= -.13806329E+04  d E =-.397320E-08  mag=    48.0000
the core state eigenenergies are
  73-  1s  -2777.1141  2s   -255.1455  2p   -194.0350

       N       E                     dE             d eps       ncg     rms          rms(c)
DAV:  35    -0.135372905243E+04   -0.33694E-02   -0.21454E-03  7290   0.106E-01    0.186E+00
DAV:  36    -0.135372901944E+04    0.32990E-04   -0.64132E-04  6255   0.801E-02
   1 F= -.13537290E+04 E0= -.13537236E+04  d E =-.107733E-01  mag=    48.0000
```

The transitions use 1860 bands on a 3×2×2 mesh, and are amplified 300000 times. These are VASP's rows round the strongest, with the energy in eV on its own scale and ε₂ along xx, yy and zz, cut of the off-diagonal columns, which aren't used:

```
   2755.664084186337      0.103281120801      0.139927475984      0.079097285847
   2755.687859047971      0.071152325961      0.095463009614      0.141005746287
   2755.711633909606      0.049586793958      0.073255489266      0.225644166848
   2755.735408771241      0.042415316704      0.068039757631      0.380322399020
   2755.759183632876      0.048571673497      0.070439906950      0.668329130557
   2755.782958494511      0.062923283131      0.079321752704      0.995510698060
   2755.806733356146      0.076385875588      0.090990584987      1.105942853644
   2755.830508217781      0.085330612791      0.096109899634      0.906503766142
   2755.854283079416      0.091483421698      0.087838525297      0.603066786110
   2755.878057941050      0.094510355418      0.069325507670      0.403711655280
   2755.901832802685      0.098029819927      0.055636194820      0.339784483823
   2755.925607664320      0.105459090205      0.063430174946      0.390434359434
   2755.949382525955      0.112848242439      0.094372497928      0.511554418864
```

In the strongest row the mean of xx, yy and zz is 0.424, so before any further broadening σ = 2755.8 eV × (0.424/300000) × 2498 Å³/(ħc = 1973.3 eV Å) = 0.494 Mb, as 1 Å² is 100 Mb. The table's scale differs from the bands' by a constant, and on theirs that row is at 4.59 eV.

With the PAW file's arbitrary constant, the hole changes the energy by (-1353.724) − (-1380.633) = 26.909 eV, and the lowest empty level is at -0.742 eV. So on the scale with that constant, which isn't the photon's energy, the transitions begin at 26.168 eV. This site stands for Cl1, Cl3.

A hole in Cl2's 1s shell, on a 3×2×1 mesh, with a net moment of 48 μB before it. The net moment is held, since making a hole flips no spin. The hole pulls an empty level down to the valence top or below it, and the gap, which is negative if an empty level of one spin lies under a filled one of the other, goes from 0.23 to 0.08 eV. Electrons flow into that level, and the charge may spread. The settings with the hole are below, and then the last cycles without it and with it.

```
ENCUT = 450
LREAL = Auto
NBANDS = 438
ISMEAR = 0
SIGMA = 0.03
ISPIN = 2
METAGGA = R2SCAN
ICORELEVEL = 2
CLNT = 2
CLN = 1
CLL = 0
CLZ = 1
NELECT = 792.0
NUPDOWN = 48

       N       E                     dE             d eps       ncg     rms          rms(c)
DAV:  23    -0.138063294650E+04    0.46508E-03   -0.14108E-03  8910   0.144E-01    0.663E-02
DAV:  24    -0.138063291428E+04    0.32217E-04   -0.75591E-04  6315   0.901E-02
   1 F= -.13806329E+04 E0= -.13806329E+04  d E =-.433133E-08  mag=    48.0000
the core state eigenenergies are
  73-  1s  -2777.3586  2s   -255.4036  2p   -194.2919

       N       E                     dE             d eps       ncg     rms          rms(c)
DAV:   4    -0.135352095210E+04    0.40323E-05   -0.11973E-04  5265   0.582E-02    0.406E-02
DAV:   5    -0.135352095695E+04   -0.48507E-05   -0.41089E-05  4410   0.373E-02
   1 F= -.13535210E+04 E0= -.13535196E+04  d E =-.278125E-02  mag=    48.0000
```

The transitions use 1860 bands on a 3×2×2 mesh, and are amplified 300000 times. These are VASP's rows round the strongest, with the energy in eV on its own scale and ε₂ along xx, yy and zz, cut of the off-diagonal columns, which aren't used:

```
   2755.712683744780      0.073085884649      0.085592360196      0.440171599037
   2755.736472854659      0.070824212341      0.102869171529      0.500128451319
   2755.760261964539      0.075357173114      0.120317587978      0.547384798192
   2755.784051074419      0.098217843712      0.134212141075      0.614251771431
   2755.807840184298      0.126936407991      0.162704300100      0.692904463397
   2755.831629294178      0.139674921405      0.221486558060      0.764673941157
   2755.855418404057      0.127831348642      0.280745817875      0.756794196673
   2755.879207513936      0.100130940267      0.292362289446      0.604578874593
   2755.902996623816      0.075534916889      0.260161429475      0.390527308765
   2755.926785733695      0.070026086623      0.234124935586      0.262208008300
   2755.950574843574      0.079740366750      0.226542252717      0.249043427252
   2755.974363953454      0.090208329547      0.213007690936      0.274889819566
   2755.998153063334      0.099981332583      0.202685980325      0.284046173718
```

In the strongest row the mean of xx, yy and zz is 0.388, so before any further broadening σ = 2755.9 eV × (0.388/300000) × 2498 Å³/(ħc = 1973.3 eV Å) = 0.452 Mb, as 1 Å² is 100 Mb. The table's scale differs from the bands' by a constant, and on theirs that row is at 4.64 eV.

With the PAW file's arbitrary constant, the hole changes the energy by (-1353.520) − (-1380.633) = 27.113 eV, and the lowest empty level is at -0.992 eV. So on the scale with that constant, which isn't the photon's energy, the transitions begin at 26.121 eV. This site stands for Cl2, Cl4, Cl5, Cl6.

A hole in Rb2's 1s shell, on a 3×2×1 mesh, with a net moment of 48 μB before it. The net moment is held, since making a hole flips no spin. The settings with the hole are below, and then the last cycles without it and with it.

```
ENCUT = 450
LREAL = Auto
NBANDS = 439
ISMEAR = 0
SIGMA = 0.03
ISPIN = 2
NELECT = 794.0
METAGGA = R2SCAN
ICORELEVEL = 2
CLNT = 3
CLN = 1
CLL = 0
CLZ = 1
NUPDOWN = 48

       N       E                     dE             d eps       ncg     rms          rms(c)
DAV:  23    -0.138293967795E+04    0.12652E-03   -0.18968E-03  9960   0.127E-01    0.957E-02
DAV:  24    -0.138293971570E+04   -0.37749E-04   -0.40911E-04  5535   0.795E-02
   1 F= -.13829397E+04 E0= -.13829397E+04  d E =-.282063E-08  mag=    47.9998
the core state eigenenergies are
  91-  1s -15108.6399  2s  -2030.7148  2p  -1804.4030  3s   -304.5949  3p   -230.7300
       3d   -108.1509

       N       E                     dE             d eps       ncg     rms          rms(c)
DAV:   5    -0.111157879738E+04    0.14561E-03   -0.30914E-05  4365   0.391E-02    0.164E+00
DAV:   6    -0.111157876492E+04    0.32466E-04   -0.25728E-05  4320   0.332E-02
   1 F= -.11115788E+04 E0= -.11115788E+04  d E =-.243173E-30  mag=    48.0000
```

The transitions use 1860 bands on a 3×2×2 mesh, and are amplified 9e+06 times. These are VASP's rows round the strongest, with the energy in eV on its own scale and ε₂ along xx, yy and zz, cut of the off-diagonal columns, which aren't used:

```
  15036.612788084170      0.005804352688      0.027363692935      0.015285267729
  15036.637558829123      0.011216730884      0.030964306703      0.029633707976
  15036.662329574077      0.019648921028      0.039342380985      0.051521186457
  15036.687100319032      0.033123686899      0.064116781103      0.084010768796
  15036.711871063984      0.055458359160      0.114814062782      0.137250780834
  15036.736641808939      0.078964017085      0.171097781253      0.194722888708
  15036.761412553891      0.080911058306      0.179125202479      0.200064739100
  15036.786183298846      0.054895259383      0.123380509433      0.135382710740
  15036.810954043800      0.024594072167      0.058136699641      0.058071700546
  15036.835724788752      0.009109525585      0.027583796614      0.016122406911
  15036.860495533707      0.005276113832      0.023423464089      0.005874250166
  15036.885266278659      0.004528518118      0.024987234326      0.011546973983
  15036.910037023614      0.004234208746      0.027653145918      0.026339188099
```

In the strongest row the mean of xx, yy and zz is 0.153, so before any further broadening σ = 15036.8 eV × (0.153/9e+06) × 2498 Å³/(ħc = 1973.3 eV Å) = 0.0324 Mb, as 1 Å² is 100 Mb. The table's scale differs from the bands' by a constant, and on theirs that row is at 3.48 eV.

With the PAW file's arbitrary constant, the hole changes the energy by (-1111.579) − (-1382.940) = 271.361 eV, and the lowest empty level is at -0.236 eV. So on the scale with that constant, which isn't the photon's energy, the transitions begin at 271.125 eV. This site stands for Rb1, Rb2, Rb4, Rb6.

A hole in Rb5's 1s shell, on a 3×2×1 mesh, with a net moment of 48 μB before it. The net moment is held, since making a hole flips no spin. The hole pulls an empty level down to the valence top or below it, and the gap, which is negative if an empty level of one spin lies under a filled one of the other, goes from 0.23 to 0.06 eV. Electrons flow into that level, and the charge may spread. The settings with the hole are below, and then the last cycles without it and with it.

```
ENCUT = 450
LREAL = Auto
NBANDS = 439
ISMEAR = 0
SIGMA = 0.03
ISPIN = 2
NELECT = 794.0
METAGGA = R2SCAN
ICORELEVEL = 2
CLNT = 3
CLN = 1
CLL = 0
CLZ = 1
NUPDOWN = 48

       N       E                     dE             d eps       ncg     rms          rms(c)
DAV:  23    -0.138294109630E+04    0.35729E-03   -0.94767E-04  7605   0.115E-01    0.112E-01
DAV:  24    -0.138294099864E+04    0.97661E-04   -0.73503E-04  7095   0.104E-01
   1 F= -.13829410E+04 E0= -.13829410E+04  d E =-.414384E-08  mag=    47.9998
the core state eigenenergies are
  91-  1s -15108.8552  2s  -2030.9286  2p  -1804.6170  3s   -304.8062  3p   -230.9413
       3d   -108.3621

       N       E                     dE             d eps       ncg     rms          rms(c)
DAV:  33    -0.111130221649E+04   -0.19499E-03   -0.13756E-04  4590   0.607E-02    0.238E-01
DAV:  34    -0.111130228871E+04   -0.72220E-04   -0.75832E-05  4515   0.539E-02
   1 F= -.11113023E+04 E0= -.11113000E+04  d E =-.458198E-02  mag=    48.0000
```

The transitions use 1860 bands on a 3×2×2 mesh, and are amplified 9e+06 times. These are VASP's rows round the strongest, with the energy in eV on its own scale and ε₂ along xx, yy and zz, cut of the off-diagonal columns, which aren't used:

```
  15037.112599225067      0.021279685360      0.019400590987      0.072617480883
  15037.137374928681      0.037810910880      0.032015201936      0.085891391846
  15037.162150632294      0.048128335003      0.049060263133      0.098823774884
  15037.186926335908      0.046564515618      0.077389271408      0.114961031932
  15037.211702039520      0.042976244582      0.121938448277      0.147043616095
  15037.236477743134      0.042296867092      0.165835630828      0.179496692297
  15037.261253446746      0.041289381081      0.187457853336      0.189170210237
  15037.286029150360      0.040992840947      0.176311990075      0.174453392672
  15037.310804853974      0.042317013370      0.134405905669      0.142463472055
  15037.335580557587      0.046596749268      0.086571638092      0.110821049186
  15037.360356261201      0.054860024264      0.058232365327      0.097233091941
  15037.385131964813      0.059258883988      0.053624968385      0.105558407851
  15037.409907668427      0.052787755605      0.067424057101      0.135506845731
```

In the strongest row the mean of xx, yy and zz is 0.139, so before any further broadening σ = 15037.3 eV × (0.139/9e+06) × 2498 Å³/(ħc = 1973.3 eV Å) = 0.0295 Mb, as 1 Å² is 100 Mb. The table's scale differs from the bands' by a constant, and on theirs that row is at 3.98 eV.

With the PAW file's arbitrary constant, the hole changes the energy by (-1111.300) − (-1382.941) = 271.641 eV, and the lowest empty level is at -0.994 eV. So on the scale with that constant, which isn't the photon's energy, the transitions begin at 270.647 eV. This site stands for Rb3, Rb5.

### O2, a competing phase

Within 0.02 Å its space group is Pna21, and its cell of 8 atoms has these vectors in Å, which fix x, y and z: a₁ = (-3.2694, 0.0000, 0.0031); a₂ = (-0.0024, 0.0000, -3.9400); a₃ = (0.0000, -10.2907, 0.0000). Each atom's number in VASP's tables for this cell (a supercell has its own), its site and its fractional coordinates are:

```
  1 O1    0.50385 0.51022 0.83629
  2 O1    0.50349 0.51182 0.33664
  3 O2    0.99639 0.23983 0.58485
  4 O2    0.99726 0.78320 0.08478
  5 O2    0.49639 0.73983 0.41515
  6 O2    0.49726 0.28320 0.91522
  7 O1    0.00385 0.01022 0.16371
  8 O1    0.00349 0.01182 0.66336
```

| Site | Atoms in the cell | Neighbours (within 1.2 times either atom's nearest, as they are or scaled by covalent radii, with no atom but hydrogen between; a cation among anions lists only those) |
| --- | --- | --- |
| O1 | 4 | 1 O at 1.21 Å |
| O2 | 4 | 1 O at 1.21 Å |

Its holes are made in a supercell of 48 atoms, in which a hole's images lie at least 8.5 Å away. The electron leaves the cell, whose charge a uniform background cancels.

With this electronic permittivity, from r²SCAN for independent particles, the images' energy is 1.128 eV.

```
  frequency dependent      REAL DIELECTRIC FUNCTION (independent particle, no local field effects) density-density
     E(ev)        X           Y           Z
  ------------------------------------------------
    0.000000    1.571969    2.101828    2.213835
```

Only the diagonal is shown and used.

A hole in O2's 1s shell, on a 3×2×2 mesh, with a net moment of 48 μB before it. The atom's own moment goes from 0.58 to 0.32 μB. The net moment is held, since making a hole flips no spin. The hole pulls an empty level down to the valence top or below it, and the gap, which is negative if an empty level of one spin lies under a filled one of the other, goes from 2.15 to -3.96 eV. Electrons flow into that level, and the charge may spread. The settings with the hole are below, and then the last cycles without it and with it.

(This output is printed above, under “Core-level photoemission of Rb3Er2Cl3O12, polymorph S25”.)

The transitions use 660 bands on a 4×3×3 mesh, and are amplified 10000 times. These are VASP's rows round the strongest, with the energy in eV on its own scale and ε₂ along xx, yy and zz, cut of the off-diagonal columns, which aren't used:

```
    508.000803815335      0.016270041778      0.002135070129      0.001789210364
    508.025253426524      0.028768273396      0.027835362863      0.022706965805
    508.049703037713      0.238606623097      0.264992261397      0.215690405280
    508.074152648902      1.639190481248      1.570948102239      1.276258678026
    508.098602260091      7.081706553278      5.783671363136      4.688210921361
    508.123051871280     19.053145513002     13.226856339464     10.692978208882
    508.147501482469     31.900567070495     18.796096428700     15.147068923373
    508.171951093658     33.223730992091     16.603764487130     13.330066143848
    508.196400704846     21.515672151777      9.121517191314      7.290650963455
    508.220850316035      8.661148434659      3.117938691220      2.479190480481
    508.245299927224      2.166635127452      0.663514906876      0.524404322863
    508.269749538413      0.336727225957      0.087959252506      0.069033958314
    508.294199149602      0.032505762783      0.007268485210      0.005659134069
```

In the strongest row the mean of xx, yy and zz is 21.9, so before any further broadening σ = 508.1 eV × (21.9/10000) × 795 Å³/(ħc = 1973.3 eV Å) = 45 Mb, as 1 Å² is 100 Mb. The table's scale differs from the bands' by a constant, and on theirs that row is at -6.56 eV.

With the PAW file's arbitrary constant, the hole changes the energy by (-405.016) − (-285.314) = -119.702 eV, and the lowest empty level is at -6.553 eV. So on the scale with that constant, which isn't the photon's energy, the transitions begin at -126.255 eV. This site stands for O1, O2.

### RbCl, a competing phase

Within 0.02 Å its space group is Fm-3m, and its cell of 2 atoms has these vectors in Å, which fix x, y and z: a₁ = (0.0000, 3.2767, 3.2767); a₂ = (3.2767, 0.0000, 3.2767); a₃ = (3.2767, 3.2767, 0.0000). Each atom's number in VASP's tables for this cell (a supercell has its own), its site and its fractional coordinates are:

```
  1 Cl1   0.50000 0.50000 0.50000
  2 Rb1   0.00000 0.00000 0.00000
```

| Site | Atoms in the cell | Neighbours (within 1.2 times either atom's nearest, as they are or scaled by covalent radii, with no atom but hydrogen between; a cation among anions lists only those) |
| --- | --- | --- |
| Cl1 | 1 | 6 Rb at 3.28 Å |
| Rb1 | 1 | 6 Cl at 3.28 Å; 12 Rb at 4.63 Å |

Its holes are made in a supercell of 26 atoms, in which a hole's images lie at least 10.4 Å away. The electron leaves the cell, whose charge a uniform background cancels.

With this electronic permittivity, from r²SCAN for independent particles, the images' energy is 0.850 eV.

(This output is printed above, under “Core-level photoemission of Rb3Er2Cl3O12, polymorph S25”.)

A hole in Cl1's 1s shell, on a 2×2×2 mesh. The settings with the hole are below, and then the last cycles without it and with it.

```
ENCUT = 450
LREAL = Auto
NBANDS = 99
ISMEAR = 0
SIGMA = 0.03
METAGGA = R2SCAN
ICORELEVEL = 2
CLNT = 1
CLN = 1
CLL = 0
CLZ = 1
NELECT = 182.0

       N       E                     dE             d eps       ncg     rms          rms(c)
DAV:   6    -0.316320039275E+03   -0.49561E-04   -0.22309E-05   500   0.177E-02    0.410E-03
DAV:   7    -0.316320043018E+03   -0.37429E-05   -0.57452E-06   472   0.796E-03
   1 F= -.31632004E+03 E0= -.31632004E+03  d E =-.397368E-12
the core state eigenenergies are
   1-  1s  -2778.5868  2s   -256.6234  2p   -195.5125

       N       E                     dE             d eps       ncg     rms          rms(c)
DAV:  12    -0.288257892640E+03    0.39935E-04   -0.42385E-04   800   0.497E-02    0.291E-02
DAV:  13    -0.288257889657E+03    0.29833E-05   -0.42824E-05   608   0.214E-02
   1 F= -.28825789E+03 E0= -.28825789E+03  d E =-.437825E-18
```

The transitions use 608 bands on a 3×3×3 mesh, and are amplified 300000 times. These are VASP's rows round the strongest, with the energy in eV on its own scale and ε₂ along xx, yy and zz, cut of the off-diagonal columns, which aren't used:

```
   2754.777698477228      0.756258582622      0.756258582622      0.756258582622
   2754.800728161737      0.879839521607      0.879839521607      0.879839521607
   2754.823757846248      1.042146208845      1.042146208845      1.042146208845
   2754.846787530757      1.199974236075      1.199974236075      1.199974236075
   2754.869817215268      1.320542284099      1.320542284099      1.320542284099
   2754.892846899777      1.370518616390      1.370518616390      1.370518616390
   2754.915876584288      1.392450075191      1.392450075191      1.392450075191
   2754.938906268797      1.388979432917      1.388979432917      1.388979432917
   2754.961935953308      1.232057856647      1.232057856647      1.232057856647
   2754.984965637817      0.873791784952      0.873791784952      0.873791784952
   2755.007995322328      0.485079450827      0.485079450827      0.485079450827
   2755.031025006837      0.287566287121      0.287566287121      0.287566287121
   2755.054054691348      0.345420945314      0.345420945314      0.345420945314
```

In the strongest row the mean of xx, yy and zz is 1.39, so before any further broadening σ = 2754.9 eV × (1.39/300000) × 915 Å³/(ħc = 1973.3 eV Å) = 0.593 Mb, as 1 Å² is 100 Mb. The table's scale differs from the bands' by a constant, and on theirs that row is at 3.70 eV.

With the PAW file's arbitrary constant, the hole changes the energy by (-288.258) − (-316.320) = 28.062 eV, and the lowest empty level is at 1.755 eV. So on the scale with that constant, which isn't the photon's energy, the transitions begin at 29.817 eV. This site stands for Cl1.

A hole in Rb1's 1s shell, on a 2×2×2 mesh. The settings with the hole are below, and then the last cycles without it and with it.

```
ENCUT = 450
LREAL = Auto
NBANDS = 100
ISMEAR = 0
SIGMA = 0.03
NELECT = 184.0
METAGGA = R2SCAN
ICORELEVEL = 2
CLNT = 2
CLN = 1
CLL = 0
CLZ = 1

       N       E                     dE             d eps       ncg     rms          rms(c)
DAV:   7    -0.318611132831E+03   -0.68540E-04   -0.20323E-04   744   0.534E-02    0.484E-02
DAV:   8    -0.318611129046E+03    0.37847E-05   -0.44220E-05   704   0.232E-02
   1 F= -.31861113E+03 E0= -.31861113E+03  d E =-.134793E-21
the core state eigenenergies are
  14-  1s -15109.9257  2s  -2031.9991  2p  -1805.6875  3s   -305.8744  3p   -232.0094
       3d   -109.4303

       N       E                     dE             d eps       ncg     rms          rms(c)
DAV:  16    -0.461523324534E+02   -0.90300E-03   -0.22779E-03  1048   0.120E-01    0.317E-01
DAV:  17    -0.461523318152E+02    0.63827E-06   -0.13680E-04   760   0.325E-02
   1 F= -.46152332E+02 E0= -.46152332E+02  d E =-.518653E-19
```

The transitions use 608 bands on a 3×3×3 mesh, and are amplified 9e+06 times. These are VASP's rows round the strongest, with the energy in eV on its own scale and ε₂ along xx, yy and zz, cut of the off-diagonal columns, which aren't used:

```
  15036.969919368385      0.241534605185      0.241534605185      0.241534605185
  15036.994667503215      0.278243764495      0.278243764495      0.278243764495
  15037.019415638044      0.380647674343      0.380647674343      0.380647674343
  15037.044163772875      0.532588666576      0.532588666576      0.532588666576
  15037.068911907705      0.748591773853      0.748591773853      0.748591773853
  15037.093660042534      1.015701950505      1.015701950505      1.015701950505
  15037.118408177364      1.142632976560      1.142632976560      1.142632976560
  15037.143156312195      0.973250507027      0.973250507027      0.973250507027
  15037.167904447026      0.620378568432      0.620378568432      0.620378568432
  15037.192652581854      0.309050552493      0.309050552493      0.309050552493
  15037.217400716685      0.174122942877      0.174122942877      0.174122942877
  15037.242148851516      0.255897064932      0.255897064932      0.255897064932
  15037.266896986344      0.520055506123      0.520055506123      0.520055506123
```

In the strongest row the mean of xx, yy and zz is 1.14, so before any further broadening σ = 15037.1 eV × (1.14/9e+06) × 915 Å³/(ħc = 1973.3 eV Å) = 0.0885 Mb, as 1 Å² is 100 Mb. The table's scale differs from the bands' by a constant, and on theirs that row is at 3.83 eV.

With the PAW file's arbitrary constant, the hole changes the energy by (-46.152) − (-318.611) = 272.459 eV, and the lowest empty level is at 1.831 eV. So on the scale with that constant, which isn't the photon's energy, the transitions begin at 274.289 eV. This site stands for Rb1.

### The spectra

Each is the mean over directions and sites, broadened by a Gaussian of 0.7 eV and a Lorentzian of 0.4 eV. Energies are counted from where the reference's curve first reaches half its greatest height. Two crystals' maxima need not be the same features. So the reference's whole curve is moved, in steps of 0.01 eV up to 4 either way, and scaled, until it fits the other best by least squares, leaving out the last 4 eV. The misfit is the root mean square of what is left, as a share of the curve's own, and the shift is given only where that is under 15%. Transitions are kept up to 20 eV above the lowest empty level, or until bands run out, so an edge with weak low states ends soon after its main peak. A charged cell's images would raise a tightly bound final state by their energy and lower a free one by as much, so they aren't corrected for. The error bar is the largest of the difference between two crystals' image energies, the fit's own uncertainty, taken as half the range of shifts whose misfit is within a tenth of the best, and the spectra's step of 0.05 eV. Er's edge in Rb3Er2Cl3O12 wasn't calculated. In S25 these sites' edges stand in for their element's other sites: O2, O3 and O9 (of 24 sites); Cl1 and Cl2 (of 6 sites); Rb2 and Rb5 (of 6 sites). A hole on O closes or all but closes the gap in Rb3Er2Cl3O12, O2, so its charge may spread there. A hole on Cl closes or all but closes the gap in Rb3Er2Cl3O12, so its charge may spread there. A hole on Rb closes or all but closes the gap in Rb3Er2Cl3O12, so its charge may spread there.

#### O

The curves' zero, the half height of O2's, lies at -126.68 eV on the scale with the file's constant. The cross-sections are in Mb per atom.

| Energy (eV) | Rb3Er2Cl3O12 (S25) | O2 |
| --- | --- | --- |
| -4.60 | 0.00169 | 0.0109 |
| -4.35 | 0.00198 | 0.0121 |
| -4.10 | 0.00225 | 0.0135 |
| -3.85 | 0.00277 | 0.0151 |
| -3.60 | 0.00471 | 0.0171 |
| -3.35 | 0.00568 | 0.0195 |
| -3.10 | 0.00662 | 0.0224 |
| -2.85 | 0.00763 | 0.026 |
| -2.60 | 0.00878 | 0.0306 |
| -2.35 | 0.0102 | 0.0365 |
| -2.10 | 0.0119 | 0.0444 |
| -1.85 | 0.0141 | 0.0552 |
| -1.60 | 0.017 | 0.0706 |
| -1.35 | 0.0211 | 0.0938 |
| -1.10 | 0.0272 | 0.131 |
| -0.85 | 0.0373 | 0.2 |
| -0.60 | 0.0573 | 0.348 |
| -0.35 | 0.103 | 0.715 |
| -0.10 | 0.198 | 1.55 |
| +0.15 | 0.336 | 2.81 |
| +0.40 | 0.439 | 3.58 |
| +0.65 | 0.469 | 3.04 |
| +0.90 | 0.493 | 1.78 |
| +1.15 | 0.522 | 0.835 |
| +1.40 | 0.538 | 0.397 |
| +1.65 | 0.652 | 0.226 |
| +1.90 | 0.922 | 0.15 |
| +2.15 | 1.12 | 0.109 |
| +2.40 | 0.992 | 0.0844 |
| +2.65 | 0.689 | 0.0688 |
| +2.90 | 0.447 | 0.0588 |
| +3.15 | 0.317 | 0.0572 |
| +3.40 | 0.251 | 0.0542 |
| +3.65 | 0.214 | 0.0526 |
| +3.90 | 0.19 | 0.0523 |
| +4.15 | 0.173 | 0.0537 |
| +4.40 | 0.16 | 0.0566 |
| +4.65 | 0.154 | 0.0615 |
| +4.90 | 0.16 | 0.0689 |
| +5.15 | 0.178 | 0.0797 |
| +5.40 | 0.206 | 0.0959 |
| +5.65 | 0.24 | 0.121 |
| +5.90 | 0.274 | 0.163 |
| +6.15 | 0.299 | 0.241 |
| +6.40 | 0.304 | 0.405 |
| +6.65 | 0.301 | 0.788 |
| +6.90 | 0.302 | 1.6 |
| +7.15 | 0.313 | 2.71 |
| +7.40 | 0.333 | 3.28 |
| +7.65 | 0.369 | 2.71 |
| +7.90 | 0.443 | 1.71 |
| +8.15 | 0.582 | 1.23 |
| +8.40 | 0.785 | 1.55 |
| +8.65 | 1.01 | 2.43 |
| +8.90 | 1.2 | 3.03 |
| +9.15 | 1.36 | 2.58 |
| +9.40 | 1.51 | 1.54 |
| +9.65 | 1.62 | 0.75 |
| +9.90 | 1.61 | 0.375 |
| +10.15 | 1.5 | 0.223 |
| +10.40 | 1.36 | 0.155 |
| +10.65 | 1.22 | 0.119 |
| +10.90 | 1.1 | 0.0998 |
| +11.15 | 0.996 | 0.0926 |
| +11.40 | 0.916 | 0.0967 |
| +11.65 | 0.861 | 0.11 |
| +11.90 | 0.808 | 0.129 |
| +12.15 | 0.758 | 0.166 |
| +12.40 | 0.722 | 0.229 |
| +12.65 | 0.702 | 0.299 |
| +12.90 | 0.686 | 0.353 |
| +13.15 | 0.666 | 0.392 |
| +13.40 | 0.634 | 0.43 |
| +13.65 | 0.597 | 0.468 |
| +13.90 | 0.568 | 0.498 |
| +14.15 | 0.556 | 0.507 |
| +14.40 | 0.556 | 0.499 |
| +14.65 | 0.554 | 0.488 |
| +14.90 | 0.549 | 0.485 |
| +15.15 | 0.544 | 0.488 |
| +15.40 | 0.538 | 0.501 |
| +15.65 | 0.528 | 0.513 |
| +15.90 | 0.509 | 0.519 |
| +16.15 | 0.484 | 0.519 |
| +16.40 | 0.457 | 0.518 |
| +16.65 | 0.431 | 0.516 |
| +16.90 | 0.412 | 0.51 |
| +17.15 | 0.401 | 0.497 |
| +17.40 |  | 0.484 |
| +17.65 |  | 0.474 |
| +17.90 |  | 0.466 |
| +18.15 |  | 0.458 |
| +18.40 |  | 0.449 |
| +18.65 |  | 0.436 |
| +18.90 |  | 0.411 |
| +19.15 |  | 0.376 |
| +19.40 |  |  |
| +19.65 |  |  |
| +19.90 |  |  |

#### Cl

The curves' zero, the half height of RbCl's, lies at 31.09 eV on the scale with the file's constant. The cross-sections are in Mb per atom.

| Energy (eV) | Rb3Er2Cl3O12 (S25) | RbCl |
| --- | --- | --- |
| -7.95 | 0 | 0 |
| -7.70 | 0 | 0 |
| -7.45 | 0 | 0 |
| -7.20 | 0 | 0 |
| -6.95 | 0 | 0 |
| -6.70 | 0 | 0 |
| -6.45 | 0 | 0 |
| -6.20 | 0 | 0 |
| -5.95 | 0 | 0 |
| -5.70 | 0.000304 | 0 |
| -5.45 | 0.000601 | 0 |
| -5.20 | 0.00109 | 0.000402 |
| -4.95 | 0.0015 | 0.000581 |
| -4.70 | 0.00159 | 0.000727 |
| -4.45 | 0.00147 | 0.000852 |
| -4.20 | 0.00138 | 0.000983 |
| -3.95 | 0.00138 | 0.00112 |
| -3.70 | 0.00146 | 0.00128 |
| -3.45 | 0.00162 | 0.00145 |
| -3.20 | 0.00186 | 0.00166 |
| -2.95 | 0.00218 | 0.00192 |
| -2.70 | 0.0026 | 0.00227 |
| -2.45 | 0.00317 | 0.00274 |
| -2.20 | 0.00397 | 0.00339 |
| -1.95 | 0.00529 | 0.00425 |
| -1.70 | 0.00758 | 0.00541 |
| -1.45 | 0.0111 | 0.00718 |
| -1.20 | 0.0152 | 0.01 |
| -0.95 | 0.0199 | 0.0146 |
| -0.70 | 0.0273 | 0.0229 |
| -0.45 | 0.0412 | 0.0402 |
| -0.20 | 0.0633 | 0.0736 |
| +0.05 | 0.0935 | 0.123 |
| +0.30 | 0.13 | 0.175 |
| +0.55 | 0.163 | 0.212 |
| +0.80 | 0.179 | 0.212 |
| +1.05 | 0.177 | 0.179 |
| +1.30 | 0.167 | 0.134 |
| +1.55 | 0.155 | 0.0984 |
| +1.80 | 0.142 | 0.0735 |
| +2.05 | 0.133 | 0.0565 |
| +2.30 | 0.131 | 0.0474 |
| +2.55 | 0.135 | 0.0495 |
| +2.80 | 0.139 | 0.0647 |
| +3.05 | 0.14 | 0.0932 |
| +3.30 | 0.137 | 0.13 |
| +3.55 | 0.133 | 0.161 |
| +3.80 | 0.126 | 0.17 |
| +4.05 | 0.118 | 0.159 |
| +4.30 | 0.111 | 0.138 |
| +4.55 | 0.105 | 0.118 |
| +4.80 | 0.0979 | 0.101 |
| +5.05 | 0.0918 | 0.0938 |
| +5.30 | 0.0862 | 0.0968 |
| +5.55 | 0.0802 | 0.101 |
| +5.80 | 0.074 | 0.098 |
| +6.05 | 0.0687 | 0.0891 |
| +6.30 | 0.0653 | 0.0801 |
| +6.55 | 0.0641 | 0.0735 |
| +6.80 | 0.0654 | 0.0697 |
| +7.05 | 0.0686 | 0.0684 |
| +7.30 | 0.0723 | 0.0669 |
| +7.55 | 0.0751 | 0.061 |
| +7.80 | 0.0764 | 0.0503 |
| +8.05 | 0.0765 | 0.0402 |
| +8.30 | 0.0764 | 0.0366 |
| +8.55 | 0.0767 | 0.0416 |
| +8.80 | 0.0779 | 0.0555 |
| +9.05 | 0.0802 | 0.0778 |
| +9.30 | 0.083 | 0.102 |
| +9.55 | 0.0853 | 0.119 |
| +9.80 | 0.086 | 0.123 |
| +10.05 | 0.0848 | 0.119 |
| +10.30 | 0.082 | 0.109 |
| +10.55 | 0.0781 | 0.0996 |
| +10.80 | 0.0742 | 0.0928 |
| +11.05 | 0.071 | 0.0888 |
| +11.30 | 0.068 | 0.0847 |
| +11.55 | 0.0651 | 0.0796 |
| +11.80 | 0.063 | 0.0766 |
| +12.05 | 0.0623 | 0.0794 |
| +12.30 | 0.063 | 0.087 |
| +12.55 | 0.0651 | 0.0911 |
| +12.80 | 0.0682 | 0.0862 |
| +13.05 | 0.0719 | 0.0776 |
| +13.30 | 0.0753 | 0.0736 |
| +13.55 | 0.078 | 0.0752 |
| +13.80 | 0.0795 | 0.0793 |
| +14.05 |  | 0.0841 |
| +14.30 |  | 0.0892 |
| +14.55 |  | 0.094 |
| +14.80 |  | 0.0971 |
| +15.05 |  | 0.0976 |
| +15.30 |  | 0.0961 |
| +15.55 |  | 0.0925 |
| +15.80 |  | 0.0862 |
| +16.05 |  | 0.0796 |
| +16.30 |  | 0.0779 |
| +16.55 |  | 0.0846 |
| +16.80 |  | 0.0977 |
| +17.05 |  | 0.108 |
| +17.30 |  | 0.112 |
| +17.55 |  | 0.112 |

#### Rb

The curves' zero, the half height of RbCl's, lies at 275.82 eV on the scale with the file's constant. The cross-sections are in Mb per atom.

| Energy (eV) | Rb3Er2Cl3O12 (S25) | RbCl |
| --- | --- | --- |
| -8.15 | 0 | 0 |
| -7.90 | 0 | 0 |
| -7.65 | 0 | 0 |
| -7.40 | 0 | 0 |
| -7.15 | 0 | 0 |
| -6.90 | 0 | 0 |
| -6.65 | 0 | 0 |
| -6.40 | 0.0000293 | 0 |
| -6.15 | 0.0000447 | 0 |
| -5.90 | 0.0000715 | 0 |
| -5.65 | 0.00012 | 0 |
| -5.40 | 0.000189 | 0.0000345 |
| -5.15 | 0.000242 | 0.0000592 |
| -4.90 | 0.000243 | 0.0000776 |
| -4.65 | 0.000211 | 0.0000941 |
| -4.40 | 0.00019 | 0.00011 |
| -4.15 | 0.000194 | 0.000125 |
| -3.90 | 0.000219 | 0.000142 |
| -3.65 | 0.00026 | 0.000161 |
| -3.40 | 0.000325 | 0.000184 |
| -3.15 | 0.000438 | 0.000213 |
| -2.90 | 0.000666 | 0.000249 |
| -2.65 | 0.0011 | 0.000298 |
| -2.40 | 0.00172 | 0.000368 |
| -2.15 | 0.00221 | 0.000463 |
| -1.90 | 0.00245 | 0.000593 |
| -1.65 | 0.0029 | 0.00078 |
| -1.40 | 0.004 | 0.00105 |
| -1.15 | 0.00563 | 0.00147 |
| -0.90 | 0.00727 | 0.00217 |
| -0.65 | 0.00879 | 0.00364 |
| -0.40 | 0.0103 | 0.00661 |
| -0.15 | 0.0117 | 0.0115 |
| +0.10 | 0.0127 | 0.0177 |
| +0.35 | 0.0134 | 0.0237 |
| +0.60 | 0.0138 | 0.0264 |
| +0.85 | 0.0138 | 0.0241 |
| +1.10 | 0.014 | 0.0188 |
| +1.35 | 0.0148 | 0.0136 |
| +1.60 | 0.0157 | 0.00991 |
| +1.85 | 0.0164 | 0.00772 |
| +2.10 | 0.0169 | 0.00669 |
| +2.35 | 0.0173 | 0.00675 |
| +2.60 | 0.0177 | 0.00814 |
| +2.85 | 0.0182 | 0.0114 |
| +3.10 | 0.0186 | 0.0167 |
| +3.35 | 0.0189 | 0.0232 |
| +3.60 | 0.0191 | 0.0282 |
| +3.85 | 0.0191 | 0.0298 |
| +4.10 | 0.0192 | 0.0279 |
| +4.35 | 0.0195 | 0.0237 |
| +4.60 | 0.02 | 0.0191 |
| +4.85 | 0.0208 | 0.0158 |
| +5.10 | 0.0217 | 0.0148 |
| +5.35 | 0.0224 | 0.0162 |
| +5.60 | 0.0225 | 0.0193 |
| +5.85 | 0.022 | 0.0234 |
| +6.10 | 0.0211 | 0.0266 |
| +6.35 | 0.02 | 0.0274 |
| +6.60 | 0.019 | 0.026 |
| +6.85 | 0.0181 | 0.0234 |
| +7.10 | 0.0174 | 0.0202 |
| +7.35 | 0.017 | 0.0169 |
| +7.60 | 0.0164 | 0.0143 |
| +7.85 | 0.0156 | 0.0128 |
| +8.10 | 0.0148 | 0.0126 |
| +8.35 | 0.0141 | 0.0132 |
| +8.60 | 0.0136 | 0.0136 |
| +8.85 | 0.0133 | 0.0131 |
| +9.10 | 0.0131 | 0.0121 |
| +9.35 | 0.0129 | 0.0116 |
| +9.60 | 0.0127 | 0.0113 |
| +9.85 | 0.0125 | 0.0109 |
| +10.10 | 0.0122 | 0.0104 |
| +10.35 | 0.0119 | 0.00986 |
| +10.60 | 0.0116 | 0.00936 |
| +10.85 | 0.0114 | 0.00882 |
| +11.10 | 0.0114 | 0.00816 |
| +11.35 | 0.0114 | 0.00766 |
| +11.60 | 0.0116 | 0.0078 |
| +11.85 | 0.0117 | 0.00869 |
| +12.10 | 0.0118 | 0.01 |
| +12.35 | 0.012 | 0.011 |
| +12.60 | 0.0121 | 0.0111 |
| +12.85 | 0.0121 | 0.0104 |
| +13.10 | 0.0121 | 0.01 |
| +13.35 | 0.0123 | 0.0101 |
| +13.60 | 0.0128 | 0.00999 |
| +13.85 |  | 0.00978 |
| +14.10 |  | 0.00989 |
| +14.35 |  | 0.0105 |
| +14.60 |  | 0.0116 |
| +14.85 |  | 0.0129 |
| +15.10 |  | 0.0142 |
| +15.35 |  | 0.0152 |
| +15.60 |  | 0.016 |
| +15.85 |  | 0.0166 |
| +16.10 |  | 0.0175 |
| +16.35 |  | 0.0195 |
| +16.60 |  | 0.0223 |
| +16.85 |  | 0.0239 |
| +17.10 |  | 0.0239 |
| +17.35 |  | 0.0234 |

| Element | Phase | Reference | Up to five most prominent maxima, in eV (height in Mb) | Misfit to the reference (%) | Shift that aligns them (eV) |
| --- | --- | --- | --- | --- | --- |
| O | Rb3Er2Cl3O12 (S25) | O2 | +2.2 (1.12), +9.7 (1.63) | 54.5 | shapes differ |
| O | O2 | O2 | +0.4 (3.58), +7.4 (3.28), +8.9 (3.03), +16.0 (0.519) | the reference |  |
| Cl | Rb3Er2Cl3O12 (S25) | RbCl | +0.9 (0.18), +2.9 (0.14), +9.7 (0.086) | 31.8 | shapes differ |
| Cl | RbCl | RbCl | +0.7 (0.217), +3.7 (0.17), +9.8 (0.123), +12.5 (0.0911), +15.0 (0.0977) | the reference |  |
| Rb | Rb3Er2Cl3O12 (S25) | RbCl | +5.5 (0.0226) | 31.4 | shapes differ |
| Rb | RbCl | RbCl | +0.6 (0.0264), +3.8 (0.0298), +6.3 (0.0274), +8.6 (0.0136), +12.5 (0.0112) | the reference |  |

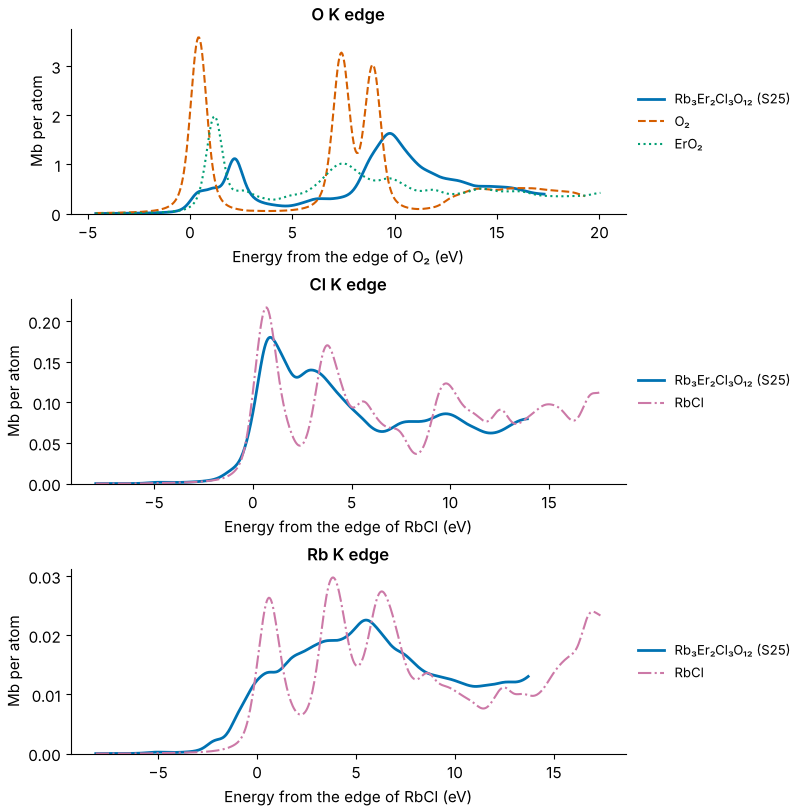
The K edges of a powder of Rb3Er2Cl3O12 (S25) and of its competing phases, with a whole core hole, in r²SCAN. Lines are broadened by a Gaussian of 0.7 eV and a Lorentzian of 0.4 eV. The hole's lifetime isn't included, and would blur a heavy element's edge much more.

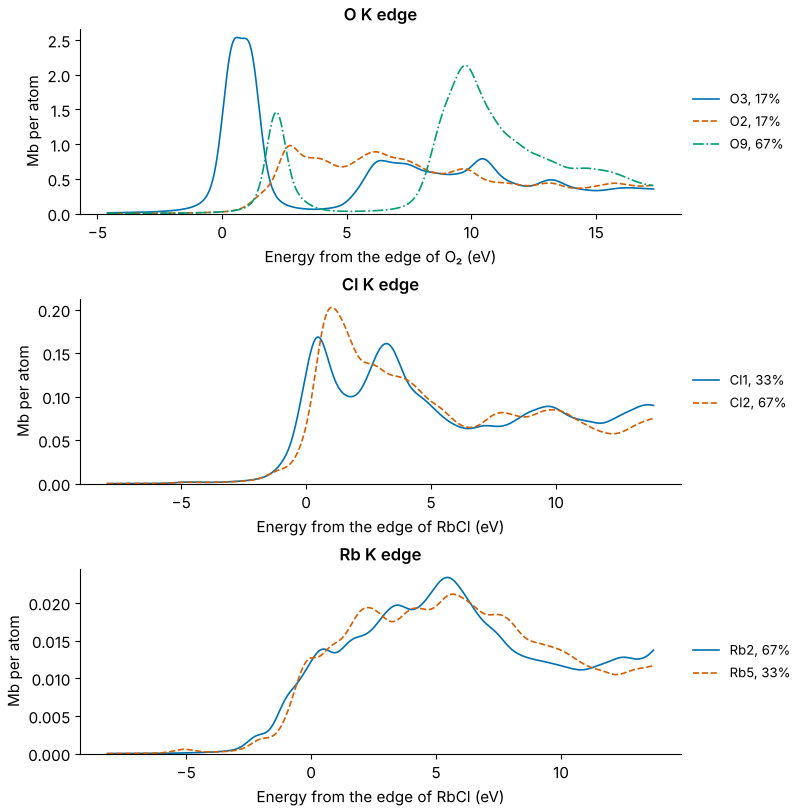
The K edges of single sites of Rb3Er2Cl3O12 (S25), each with the share of the element's atoms that it stands for.

### Wall times

Each is the whole time from the start to the converged result. Like runs can differ several times over from one machine to another.

```
VASP, r²SCAN, ground state, a hole in O2's 1s and its K edge, Rb3Er2Cl3O12 (S25), 120 atoms, 450 eV, 3×2×1 k-points, then 1860 bands on 3×2×2: 161.4 min on 60 virtual CPU cores (AMD EPYC)
VASP, r²SCAN, ground state, a hole in O3's 1s and its K edge, Rb3Er2Cl3O12 (S25), 120 atoms, 450 eV, 3×2×1 k-points, then 1860 bands on 3×2×2: 212.2 min on 60 virtual CPU cores (Intel(R) Xeon(R) Processor)
VASP, r²SCAN, ground state, a hole in O9's 1s and its K edge, Rb3Er2Cl3O12 (S25), 120 atoms, 450 eV, 3×2×1 k-points, then 1860 bands on 3×2×2: 218.2 min on 60 virtual CPU cores (AMD EPYC)
VASP, r²SCAN, ground state, a hole in Cl1's 1s and its K edge, Rb3Er2Cl3O12 (S25), 120 atoms, 450 eV, 3×2×1 k-points, then 1860 bands on 3×2×2: 112.0 min on 60 virtual CPU cores (AMD EPYC)
VASP, r²SCAN, ground state, a hole in Cl2's 1s and its K edge, Rb3Er2Cl3O12 (S25), 120 atoms, 450 eV, 3×2×1 k-points, then 1860 bands on 3×2×2: 330.7 min on 60 virtual CPU cores (AMD EPYC)
VASP, r²SCAN, ground state, a hole in Rb2's 1s and its K edge, Rb3Er2Cl3O12 (S25), 120 atoms, 450 eV, 3×2×1 k-points, then 1860 bands on 3×2×2: 148.7 min on 60 virtual CPU cores (Intel(R) Xeon(R) Processor)
VASP, r²SCAN, ground state, a hole in Rb5's 1s and its K edge, Rb3Er2Cl3O12 (S25), 120 atoms, 450 eV, 3×2×1 k-points, then 1860 bands on 3×2×2: 169.3 min on 60 virtual CPU cores (Intel(R) Xeon(R) Processor)
VASP, r²SCAN, ground state, a hole in O2's 1s and its K edge, O2, 48 atoms, 450 eV, 3×2×2 k-points, then 660 bands on 4×3×3: 29.9 min on 60 virtual CPU cores (AMD EPYC)
VASP, r²SCAN, ground state, a hole in Cl1's 1s and its K edge, RbCl, 26 atoms, 450 eV, 2×2×2 k-points, then 608 bands on 3×3×3: 6.2 min on 16 virtual CPU cores (Intel(R) Xeon(R) Processor @ 2.80GHz)
VASP, r²SCAN, ground state, a hole in Rb1's 1s and its K edge, RbCl, 26 atoms, 450 eV, 2×2×2 k-points, then 608 bands on 3×3×3: 10.6 min on 16 virtual CPU cores (AMD EPYC)
```

Further known sources of error: forms, sites, paths or phases that the search missed.

